# Simulated properties of Zn5SbSe4SCl3, polymorph F2

The nominal charges in Zn5SbSe4SCl3 are Zn +2, Sb +3, Se -2, S -2 and Cl -1. A structure search gave the polymorphs and their orderings their names. “The learned potential” is the interatomic potential of that search. Our DFT code, like VASP, is a plane-wave DFT code. These logs supplement a report on the compound, whose other calculations supply the inputs that aren't derived here.

F2-1, one ordering of polymorph F2, as relaxed in r²SCAN+rVV10 with no U, in fractional coordinates:
P1; a 5.547, b 11.159, c 21.519, α 86.5, β 86.6, γ 89.7
Zn 0.911 0.705 0.645
Zn 0.965 0.732 0.378
Zn 0.378 0.195 0.767
Zn 0.337 0.666 0.988
Zn 0.436 0.215 0.515
Zn 0.414 0.454 0.645
Zn 0.462 0.480 0.379
Zn 0.892 0.934 0.767
Zn 0.333 0.393 0.986
Zn 0.951 0.975 0.515
Zn 0.930 0.205 0.642
Zn 0.961 0.231 0.379
Zn 0.388 0.690 0.764
Zn 0.835 0.166 0.984
Zn 0.445 0.721 0.512
Zn 0.397 0.955 0.642
Zn 0.465 0.981 0.379
Zn 0.885 0.443 0.764
Zn 0.337 0.939 0.985
Zn 0.942 0.470 0.512
Sb 0.127 0.563 0.211
Sb 0.626 0.313 0.212
Sb 0.126 0.062 0.213
Sb 0.625 0.812 0.212
Se 0.068 0.784 0.162
Se 0.285 0.142 0.316
Se 0.203 0.348 0.447
Se 0.571 0.034 0.164
Se 0.785 0.892 0.315
Se 0.679 0.839 0.578
Se 0.703 0.600 0.445
Se 0.072 0.284 0.164
Se 0.285 0.641 0.315
Se 0.178 0.588 0.579
Se 0.202 0.852 0.447
Se 0.575 0.535 0.163
Se 0.785 0.392 0.315
Se 0.650 0.072 0.705
Se 0.678 0.336 0.579
Se 0.703 0.100 0.447
S 0.148 0.324 0.705
S 0.178 0.088 0.578
S 0.648 0.573 0.705
S 0.151 0.821 0.705
Cl 0.119 0.561 0.822
Cl 0.119 0.806 0.933
Cl 0.094 0.525 0.041
Cl 0.619 0.315 0.823
Cl 0.604 0.056 0.925
Cl 0.573 0.274 0.045
Cl 0.124 0.058 0.824
Cl 0.091 0.292 0.926
Cl 0.068 0.044 0.045
Cl 0.629 0.802 0.824
Cl 0.575 0.537 0.934
Cl 0.552 0.797 0.041
Zn has 4 Se/S/Cl at 2.26–2.48 Å; Sb has 3 Se at 2.63–2.66 Å.
By those neighbours, the Zn polyhedra share corners and edges with one another and form sheets; the Sb polyhedra share corners with one another and form chains. All the bonds between cations and anions together form sheets.

F2-207, an ordering of polymorph F2, as relaxed in r²SCAN+rVV10 with no U, in fractional coordinates:
P1; a 5.551, b 11.166, c 21.592, α 86.6, β 86.6, γ 89.7
Zn 0.903 0.711 0.637
Zn 0.977 0.736 0.380
Zn 0.395 0.185 0.765
Zn 0.336 0.665 0.989
Zn 0.440 0.220 0.509
Zn 0.412 0.457 0.639
Zn 0.478 0.479 0.376
Zn 0.879 0.945 0.765
Zn 0.335 0.393 0.987
Zn 0.945 0.963 0.509
Zn 0.906 0.200 0.641
Zn 0.954 0.234 0.376
Zn 0.379 0.693 0.770
Zn 0.836 0.167 0.987
Zn 0.445 0.730 0.509
Zn 0.433 0.955 0.638
Zn 0.452 0.976 0.381
Zn 0.887 0.442 0.769
Zn 0.339 0.939 0.988
Zn 0.946 0.472 0.509
Sb 0.125 0.562 0.214
Sb 0.627 0.312 0.218
Sb 0.125 0.061 0.214
Sb 0.625 0.811 0.214
Se 0.067 0.781 0.164
Se 0.279 0.138 0.317
Se 0.149 0.321 0.704
Se 0.178 0.084 0.575
Se 0.204 0.351 0.442
Se 0.569 0.032 0.165
Se 0.781 0.891 0.317
Se 0.648 0.576 0.705
Se 0.705 0.605 0.444
Se 0.068 0.284 0.168
Se 0.288 0.641 0.316
Se 0.151 0.826 0.702
Se 0.179 0.593 0.574
Se 0.572 0.532 0.167
Se 0.679 0.337 0.574
Se 0.704 0.097 0.444
S 0.679 0.840 0.573
S 0.204 0.850 0.446
S 0.778 0.387 0.317
S 0.650 0.071 0.703
Cl 0.114 0.563 0.828
Cl 0.121 0.808 0.936
Cl 0.097 0.523 0.043
Cl 0.622 0.307 0.824
Cl 0.606 0.055 0.929
Cl 0.575 0.275 0.048
Cl 0.124 0.058 0.823
Cl 0.094 0.290 0.928
Cl 0.070 0.044 0.048
Cl 0.624 0.813 0.825
Cl 0.576 0.537 0.935
Cl 0.552 0.794 0.044
Zn has 4 Se/S/Cl at 2.26–2.49 Å; Sb has 3 Se/S at 2.51–2.65 Å.
By those neighbours, the Zn polyhedra share corners and edges with one another and form sheets; the Sb polyhedra share corners with one another and form chains. All the bonds between cations and anions together form sheets.

A calculation below may use another cell or other axes, or relax the structure again.

## Charges and bonding of Zn5SbSe4SCl3 in polymorph F2

Values are weighted means over 2 orderings of this polymorph, ordering F2-1 (P1) (65%) and ordering F2-207 (P1) (35%), which together stand for 99% of its weight at 300 K. Each one's share includes the orderings that it stands for, which have no DFT of their own.

Bader's analysis divides space at the surfaces across which the electron density has no gradient, so that each nucleus has a basin. The basins were found in the density of all electrons, rebuilt from the projector-augmented waves, with the weights of Yu and Trinkle in critic2. The smooth valence density was then added up in them, since a grid can't resolve the cusps at the nuclei.

### Ordering F2-1 (P1)

The cell has 56 atoms, and these vectors in Å, which fix the axes x, y and z and all fractional coordinates: a₁ = (5.5474, -0.0121, -0.0091); a₂ = (0.0838, 11.1584, -0.0116); a₃ = (1.3057, 1.3142, 21.4392). The density is that of r²SCAN+rVV10 in VASP at 600 eV, on a 3×2×1 mesh of k-points, and is tabulated on a grid of 96×192×360 points.

```
       N       E                     dE             d eps       ncg     rms          rms(c)
DAV:   1    -0.648525265196E+03   -0.64853E+03   -0.12549E+01  4136   0.385E+01    0.386E+00
DAV:   2    -0.648226811448E+03    0.29845E+00   -0.32520E+00  3344   0.362E+01    0.181E+00
DAV:   3    -0.648346094657E+03   -0.11928E+00   -0.17021E+00  4032   0.172E+01    0.180E+00
DAV:   4    -0.648406574564E+03   -0.60480E-01   -0.76146E-01  4480   0.748E+00    0.165E+00
DAV:   5    -0.648408889406E+03   -0.23148E-02   -0.79343E-02  3792   0.358E+00    0.121E+00
DAV:   6    -0.648399471063E+03    0.94183E-02   -0.36986E-02  4272   0.448E+00    0.205E-01
DAV:   7    -0.648403844339E+03   -0.43733E-02   -0.48528E-02  4112   0.188E+00    0.214E-01
DAV:   8    -0.648406555774E+03   -0.27114E-02   -0.27160E-02  4648   0.945E-01    0.206E-01
DAV:   9    -0.648406681219E+03   -0.12544E-03   -0.20495E-03  4344   0.301E-01    0.207E-01
DAV:  10    -0.648406719632E+03   -0.38413E-04   -0.32824E-04  3224   0.113E-01    0.208E-01
DAV:  11    -0.648406715992E+03    0.36400E-05   -0.42351E-05  2216   0.189E-01
   1 F= -.64840672E+03 E0= -.64840672E+03  d E =-.463783E-23
```

This is critic2's table, with the atoms in order of atomic number. Volumes are in bohr³, each of 0.14818 Å³. The last column has the valence electrons in each basin, and the columns cp, ncp and mult, which label the sites, aren't used. Nor are Pop and Lap, the sums of the whole density and its Laplacian, which the cusps spoil.

```
* Integrated atomic properties
# Integrable properties 1 to 4
# Id   cp   ncp   Name  Z   mult     Volume            Pop             Lap          electrons
  1    1    1      S    16  --   1.78801132E+02  1.72486546E+01  4.87941841E-01  6.92323346E+00
  2    2    2      S    16  --   1.78066553E+02  1.71858132E+01  1.34748443E-01  6.93158814E+00
  3    3    3      S    16  --   1.77591530E+02  1.74187169E+01  1.21931647E-01  6.92217145E+00
  4    4    4      S    16  --   1.78595313E+02  1.67387706E+01 -7.59536600E-02  6.92325768E+00
  5    5    5      Cl   17  --   2.05426432E+02  1.74438453E+01  1.49992227E-01  7.60610931E+00
  6    6    6      Cl   17  --   2.08974167E+02  1.75198921E+01 -4.99110624E-02  7.57591275E+00
  7    7    7      Cl   17  --   2.07563220E+02  1.79361796E+01  9.90125259E-01  7.59740507E+00
  8    8    8      Cl   17  --   1.97733308E+02  1.72345152E+01  1.59475942E-01  7.60949221E+00
  9    9    9      Cl   17  --   1.95937994E+02  1.80365674E+01  2.71231459E-02  7.57424985E+00
  10   10   10     Cl   17  --   1.96074141E+02  1.74805015E+01 -4.50478006E-01  7.59876422E+00
  11   11   11     Cl   17  --   1.98093822E+02  1.76179202E+01  7.48086876E-02  7.61205613E+00
  12   12   12     Cl   17  --   1.95975190E+02  1.78278817E+01 -6.02398082E-01  7.57540871E+00
  13   13   13     Cl   17  --   1.96172002E+02  1.73671036E+01 -7.02328178E-02  7.59875196E+00
  14   14   14     Cl   17  --   2.05032401E+02  1.76609902E+01  1.05772533E-01  7.60398391E+00
  15   15   15     Cl   17  --   2.08473235E+02  1.80419375E+01 -2.44949726E-01  7.57296611E+00
  16   16   16     Cl   17  --   2.07575674E+02  1.79450718E+01  3.02104739E-01  7.59644917E+00
  17   17   17     Zn   30  --   9.39567516E+01  2.78258529E+01 -9.47728506E-03  1.11265216E+01
  18   18   18     Zn   30  --   9.94042697E+01  2.79985768E+01 -9.70526461E-03  1.11984944E+01
  19   19   19     Zn   30  --   9.06403972E+01  2.80672730E+01  1.23662133E-02  1.09778741E+01
  20   20   20     Zn   30  --   8.59374447E+01  2.78954846E+01  4.84953773E-02  1.08485518E+01
  21   21   21     Zn   30  --   9.60105545E+01  2.87887752E+01 -2.94852701E-03  1.11580214E+01
  22   22   22     Zn   30  --   9.39604961E+01  2.83431956E+01 -7.89378747E-02  1.11266090E+01
  23   23   23     Zn   30  --   9.95333059E+01  2.85142298E+01  1.67035290E-02  1.11984311E+01
  24   24   24     Zn   30  --   9.10589038E+01  2.80464511E+01 -1.32063399E-02  1.09771308E+01
  25   25   25     Zn   30  --   8.53748372E+01  2.82184300E+01 -2.27139652E-02  1.08409348E+01
  26   26   26     Zn   30  --   9.60764111E+01  2.84271777E+01  3.31840376E-02  1.11579135E+01
  27   27   27     Zn   30  --   9.42569522E+01  2.90882671E+01 -4.18651933E-02  1.11229322E+01
  28   28   28     Zn   30  --   9.93648249E+01  2.79923166E+01 -3.36284529E-02  1.11999446E+01
  29   29   29     Zn   30  --   8.96806904E+01  2.81653398E+01  3.47241152E-03  1.09446131E+01
  30   30   30     Zn   30  --   8.46627617E+01  3.07276108E+01 -1.45732025E-02  1.08358737E+01
  31   31   31     Zn   30  --   9.74248341E+01  2.81567366E+01  3.37810501E-03  1.11937872E+01
  32   32   32     Zn   30  --   9.41071859E+01  2.95453640E+01  2.87628342E-03  1.11233235E+01
  33   33   33     Zn   30  --   9.93276269E+01  2.80550368E+01 -7.11375101E-02  1.12000887E+01
  34   34   34     Zn   30  --   8.92626487E+01  3.74841479E+01 -3.53887453E-02  1.09463670E+01
  35   35   35     Zn   30  --   8.50499270E+01  2.75071902E+01  6.23506507E-02  1.08397710E+01
  36   36   36     Zn   30  --   9.74072301E+01  2.79115785E+01 -1.75717391E-03  1.11940800E+01
  37   37   37     Se   34  --   2.17099693E+02  3.31168771E+01  1.75536078E-01  6.63373589E+00
  38   38   38     Se   34  --   2.07355305E+02  3.36719839E+01 -4.71488110E-02  6.73914250E+00
  39   39   39     Se   34  --   2.00703982E+02  3.40975556E+01  1.76038869E-01  6.80416071E+00
  40   40   40     Se   34  --   2.11088140E+02  3.38156635E+01  1.15385444E-01  6.64030800E+00
  41   41   41     Se   34  --   2.07160346E+02  3.35900220E+01 -7.51369236E-02  6.73881758E+00
  42   42   42     Se   34  --   2.01462425E+02  3.56152434E+01  6.93455392E-02  6.81261525E+00
  43   43   43     Se   34  --   2.00290152E+02  3.34090710E+01  1.54667201E-01  6.80138272E+00
  44   44   44     Se   34  --   2.11228485E+02  3.46827447E+01  8.13031296E-01  6.63989117E+00
  45   45   45     Se   34  --   2.07881539E+02  3.36627143E+01 -2.22637209E-02  6.73903869E+00
  46   46   46     Se   34  --   2.01778753E+02  3.40825567E+01 -1.17755118E-01  6.81237435E+00
  47   47   47     Se   34  --   2.00931093E+02  3.35057252E+01 -1.63649948E-01  6.80407443E+00
  48   48   48     Se   34  --   2.17961640E+02  3.35694148E+01  3.53361431E-01  6.63652048E+00
  49   49   49     Se   34  --   2.06919750E+02  3.34019107E+01 -2.06354533E-01  6.73606552E+00
  50   50   50     Se   34  --   2.02737995E+02  3.47418837E+01  2.46179810E-03  6.80425782E+00
  51   51   51     Se   34  --   2.01637711E+02  3.37361540E+01 -1.37782668E-01  6.81289167E+00
  52   52   52     Se   34  --   2.00624294E+02  3.40609518E+01 -3.04048951E-02  6.80461959E+00
  53   53   53     Sb   51  --   1.65495969E+02  5.67328226E+01 -1.42492430E+00  1.40013207E+01
  54   54   54     Sb   51  --   1.65230696E+02  4.97286846E+01  2.54133254E-01  1.40022460E+01
  55   55   55     Sb   51  --   1.65207440E+02  4.85482078E+01  1.84759066E-02  1.40012680E+01
  56   56   56     Sb   51  --   1.65850293E+02  5.35125621E+01 -8.14604087E-01  1.40022020E+01
------------------------------------------------------------------------------------------------
  Sum                            8.95722987E+03  1.60874615E+03 -1.35629286E-11  5.03999997E+02
```

critic2 took 26.5 s, reading the grids included, with 16 threads (AMD EPYC).

The basins hold 504.000 of the cell's 504 valence electrons, and fill 1327.32 of its 1327.32 Å³. An atom's charge is the valence count that the calculation gives it, less the electrons N in its basin. Its radius is that of a sphere of the basin's volume.

| Site | Atoms | Fractional position | Valence | N | Charge (e) | Volume (Å³) | Radius (Å) |
| --- | --- | --- | --- | --- | --- | --- | --- |
| Zn1 | 1 | 0.911 0.705 0.645 | 12 | 11.127 | +0.873 | 13.92 | 1.49 |
| Zn2 | 1 | 0.965 0.732 0.378 | 12 | 11.198 | +0.802 | 14.73 | 1.52 |
| Zn3 | 1 | 0.378 0.195 0.767 | 12 | 10.978 | +1.022 | 13.43 | 1.47 |
| Zn4 | 1 | 0.337 0.666 0.988 | 12 | 10.849 | +1.151 | 12.73 | 1.45 |
| Zn5 | 1 | 0.436 0.215 0.515 | 12 | 11.158 | +0.842 | 14.23 | 1.50 |
| Zn6 | 1 | 0.414 0.454 0.645 | 12 | 11.127 | +0.873 | 13.92 | 1.49 |
| Zn7 | 1 | 0.462 0.480 0.379 | 12 | 11.198 | +0.802 | 14.75 | 1.52 |
| Zn8 | 1 | 0.892 0.934 0.767 | 12 | 10.977 | +1.023 | 13.49 | 1.48 |
| Zn9 | 1 | 0.333 0.393 0.986 | 12 | 10.841 | +1.159 | 12.65 | 1.45 |
| Zn10 | 1 | 0.951 0.975 0.515 | 12 | 11.158 | +0.842 | 14.24 | 1.50 |
| Zn11 | 1 | 0.930 0.205 0.642 | 12 | 11.123 | +0.877 | 13.97 | 1.49 |
| Zn12 | 1 | 0.961 0.231 0.379 | 12 | 11.200 | +0.800 | 14.72 | 1.52 |
| Zn13 | 1 | 0.388 0.690 0.764 | 12 | 10.945 | +1.055 | 13.29 | 1.47 |
| Zn14 | 1 | 0.835 0.166 0.984 | 12 | 10.836 | +1.164 | 12.55 | 1.44 |
| Zn15 | 1 | 0.445 0.721 0.512 | 12 | 11.194 | +0.806 | 14.44 | 1.51 |
| Zn16 | 1 | 0.397 0.955 0.642 | 12 | 11.123 | +0.877 | 13.95 | 1.49 |
| Zn17 | 1 | 0.465 0.981 0.379 | 12 | 11.200 | +0.800 | 14.72 | 1.52 |
| Zn18 | 1 | 0.885 0.443 0.764 | 12 | 10.946 | +1.054 | 13.23 | 1.47 |
| Zn19 | 1 | 0.337 0.939 0.985 | 12 | 10.840 | +1.160 | 12.60 | 1.44 |
| Zn20 | 1 | 0.942 0.470 0.512 | 12 | 11.194 | +0.806 | 14.43 | 1.51 |
| Sb1 | 1 | 0.127 0.563 0.211 | 15 | 14.001 | +0.999 | 24.52 | 1.80 |
| Sb2 | 1 | 0.626 0.313 0.212 | 15 | 14.002 | +0.998 | 24.48 | 1.80 |
| Sb3 | 1 | 0.126 0.062 0.213 | 15 | 14.001 | +0.999 | 24.48 | 1.80 |
| Sb4 | 1 | 0.625 0.812 0.212 | 15 | 14.002 | +0.998 | 24.58 | 1.80 |
| Se1 | 1 | 0.068 0.784 0.162 | 6 | 6.634 | -0.634 | 32.17 | 1.97 |
| Se2 | 1 | 0.285 0.142 0.316 | 6 | 6.739 | -0.739 | 30.73 | 1.94 |
| Se3 | 1 | 0.203 0.348 0.447 | 6 | 6.804 | -0.804 | 29.74 | 1.92 |
| Se4 | 1 | 0.571 0.034 0.164 | 6 | 6.640 | -0.640 | 31.28 | 1.95 |
| Se5 | 1 | 0.785 0.892 0.315 | 6 | 6.739 | -0.739 | 30.70 | 1.94 |
| Se6 | 1 | 0.679 0.839 0.578 | 6 | 6.813 | -0.813 | 29.85 | 1.92 |
| Se7 | 1 | 0.703 0.600 0.445 | 6 | 6.801 | -0.801 | 29.68 | 1.92 |
| Se8 | 1 | 0.072 0.284 0.164 | 6 | 6.640 | -0.640 | 31.30 | 1.96 |
| Se9 | 1 | 0.285 0.641 0.315 | 6 | 6.739 | -0.739 | 30.80 | 1.94 |
| Se10 | 1 | 0.178 0.588 0.579 | 6 | 6.812 | -0.812 | 29.90 | 1.93 |
| Se11 | 1 | 0.202 0.852 0.447 | 6 | 6.804 | -0.804 | 29.77 | 1.92 |
| Se12 | 1 | 0.575 0.535 0.163 | 6 | 6.636 | -0.636 | 32.30 | 1.98 |
| Se13 | 1 | 0.785 0.392 0.315 | 6 | 6.736 | -0.736 | 30.66 | 1.94 |
| Se14 | 1 | 0.650 0.072 0.705 | 6 | 6.804 | -0.804 | 30.04 | 1.93 |
| Se15 | 1 | 0.678 0.336 0.579 | 6 | 6.813 | -0.813 | 29.88 | 1.92 |
| Se16 | 1 | 0.703 0.100 0.447 | 6 | 6.805 | -0.805 | 29.73 | 1.92 |
| S1 | 1 | 0.148 0.324 0.705 | 6 | 6.923 | -0.923 | 26.50 | 1.85 |
| S2 | 1 | 0.178 0.088 0.578 | 6 | 6.932 | -0.932 | 26.39 | 1.85 |
| S3 | 1 | 0.648 0.573 0.705 | 6 | 6.922 | -0.922 | 26.32 | 1.85 |
| S4 | 1 | 0.151 0.821 0.705 | 6 | 6.923 | -0.923 | 26.47 | 1.85 |
| Cl1 | 1 | 0.119 0.561 0.822 | 7 | 7.606 | -0.606 | 30.44 | 1.94 |
| Cl2 | 1 | 0.119 0.806 0.933 | 7 | 7.576 | -0.576 | 30.97 | 1.95 |
| Cl3 | 1 | 0.094 0.524 0.041 | 7 | 7.597 | -0.597 | 30.76 | 1.94 |
| Cl4 | 1 | 0.619 0.315 0.823 | 7 | 7.609 | -0.609 | 29.30 | 1.91 |
| Cl5 | 1 | 0.604 0.056 0.925 | 7 | 7.574 | -0.574 | 29.04 | 1.91 |
| Cl6 | 1 | 0.573 0.274 0.045 | 7 | 7.599 | -0.599 | 29.06 | 1.91 |
| Cl7 | 1 | 0.124 0.058 0.824 | 7 | 7.612 | -0.612 | 29.35 | 1.91 |
| Cl8 | 1 | 0.091 0.292 0.926 | 7 | 7.575 | -0.575 | 29.04 | 1.91 |
| Cl9 | 1 | 0.068 0.044 0.045 | 7 | 7.599 | -0.599 | 29.07 | 1.91 |
| Cl10 | 1 | 0.629 0.802 0.824 | 7 | 7.604 | -0.604 | 30.38 | 1.94 |
| Cl11 | 1 | 0.575 0.537 0.934 | 7 | 7.573 | -0.573 | 30.89 | 1.95 |
| Cl12 | 1 | 0.552 0.797 0.041 | 7 | 7.596 | -0.596 | 30.76 | 1.94 |

For an error bar the charges were found again in r²SCAN with lighter settings: 500 eV, a 2×1×1 mesh, a grid of 80×160×300 points and no rVV10.

```
* Integrated atomic properties
# Integrable properties 1 to 4
# Id   cp   ncp   Name  Z   mult     Volume            Pop             Lap          electrons
  1    1    1      S    16  --   1.78885855E+02  1.67994590E+01  9.96402856E-02  6.92586911E+00
  2    2    2      S    16  --   1.78238541E+02  1.66945454E+01  1.31203898E-01  6.93553521E+00
  3    3    3      S    16  --   1.77674311E+02  1.65610005E+01  5.52971911E-02  6.92485853E+00
  4    4    4      S    16  --   1.78686814E+02  1.65906662E+01 -1.44369265E-01  6.92594705E+00
  5    5    5      Cl   17  --   2.05565787E+02  1.70013892E+01 -3.26804981E-01  7.60705988E+00
  6    6    6      Cl   17  --   2.08974918E+02  1.76821928E+01 -5.00232287E-02  7.57370885E+00
  7    7    7      Cl   17  --   2.07662768E+02  1.71404193E+01  5.59133510E-01  7.59769646E+00
  8    8    8      Cl   17  --   1.97850856E+02  1.72014263E+01  5.68018996E-02  7.61095164E+00
  9    9    9      Cl   17  --   1.95921783E+02  1.71974430E+01  1.02464195E-01  7.57193273E+00
  10   10   10     Cl   17  --   1.96136443E+02  1.73695407E+01 -1.40514894E-01  7.59858316E+00
  11   11   11     Cl   17  --   1.98205870E+02  1.81547263E+01 -4.61447693E-02  7.61376183E+00
  12   12   12     Cl   17  --   1.95963511E+02  1.72295431E+01  6.75961394E-02  7.57320676E+00
  13   13   13     Cl   17  --   1.96210693E+02  1.71555461E+01  9.93535205E-01  7.59859755E+00
  14   14   14     Cl   17  --   2.05170062E+02  1.70949781E+01  1.03680702E-01  7.60516535E+00
  15   15   15     Cl   17  --   2.08461922E+02  2.00532670E+01 -1.82702762E-01  7.57066044E+00
  16   16   16     Cl   17  --   2.07685409E+02  1.72405124E+01 -1.05631240E-01  7.59683645E+00
  17   17   17     Zn   30  --   9.38188525E+01  2.82920359E+01 -9.79035158E-03  1.11214538E+01
  18   18   18     Zn   30  --   9.91650872E+01  2.82864974E+01  2.95001869E-02  1.11918182E+01
  19   19   19     Zn   30  --   9.05234660E+01  2.89906129E+01  2.63844966E-02  1.09761325E+01
  20   20   20     Zn   30  --   8.59434908E+01  2.76641145E+01  1.56002047E-02  1.08491505E+01
  21   21   21     Zn   30  --   9.58161095E+01  2.78174431E+01  1.87989482E-02  1.11534842E+01
  22   22   22     Zn   30  --   9.38343968E+01  2.80763197E+01 -2.83715427E-02  1.11215847E+01
  23   23   23     Zn   30  --   9.93342778E+01  2.81160472E+01  2.89279362E-02  1.11915191E+01
  24   24   24     Zn   30  --   9.09446685E+01  2.76365790E+01  4.15631910E-02  1.09758246E+01
  25   25   25     Zn   30  --   8.53614907E+01  2.76962497E+01  4.15425801E-02  1.08418587E+01
  26   26   26     Zn   30  --   9.58945409E+01  2.90581895E+01 -2.07895552E-01  1.11526722E+01
  27   27   27     Zn   30  --   9.40721065E+01  2.76875474E+01 -8.24310633E-02  1.11198892E+01
  28   28   28     Zn   30  --   9.91526626E+01  2.94463258E+01  6.44932185E-02  1.11930277E+01
  29   29   29     Zn   30  --   8.95670689E+01  2.77300117E+01 -2.27170855E-02  1.09444186E+01
  30   30   30     Zn   30  --   8.46329673E+01  2.78270736E+01  4.66314312E-02  1.08366252E+01
  31   31   31     Zn   30  --   9.71801693E+01  2.77307126E+01 -1.06436804E-01  1.11890554E+01
  32   32   32     Zn   30  --   9.39475060E+01  2.78824785E+01  3.77936507E-02  1.11196982E+01
  33   33   33     Zn   30  --   9.91128333E+01  2.87359346E+01  1.14796484E-01  1.11934063E+01
  34   34   34     Zn   30  --   8.91461619E+01  3.24961156E+01 -6.82326637E-03  1.09458772E+01
  35   35   35     Zn   30  --   8.50546330E+01  2.77685536E+01 -3.71021217E-02  1.08405605E+01
  36   36   36     Zn   30  --   9.71833146E+01  2.78234893E+01 -6.84990950E-02  1.11891363E+01
  37   37   37     Se   34  --   2.17159525E+02  3.30302862E+01 -2.65918521E-01  6.63227739E+00
  38   38   38     Se   34  --   2.07698667E+02  3.33448892E+01 -6.22661790E-02  6.74968947E+00
  39   39   39     Se   34  --   2.00814641E+02  3.50371686E+01 -1.07007615E-02  6.80961133E+00
  40   40   40     Se   34  --   2.11209261E+02  3.33004961E+01 -6.21779145E-01  6.63940016E+00
  41   41   41     Se   34  --   2.07499682E+02  3.32730883E+01  1.69694230E-01  6.74902860E+00
  42   42   42     Se   34  --   2.01716971E+02  3.33089014E+01  7.90063979E-02  6.81996693E+00
  43   43   43     Se   34  --   2.00416036E+02  3.39952696E+01 -1.28172827E-01  6.80643975E+00
  44   44   44     Se   34  --   2.11342351E+02  3.33303586E+01 -3.64980127E-01  6.63842244E+00
  45   45   45     Se   34  --   2.08243939E+02  3.31631189E+01 -1.97051396E-02  6.75021930E+00
  46   46   46     Se   34  --   2.02027866E+02  3.44612563E+01  1.94991853E-01  6.82028078E+00
  47   47   47     Se   34  --   2.01057046E+02  3.53715187E+01 -1.20476089E-01  6.80949959E+00
  48   48   48     Se   34  --   2.18025167E+02  3.38488660E+01 -2.09408808E-02  6.63536443E+00
  49   49   49     Se   34  --   2.07264568E+02  3.32428868E+01 -1.48789391E-03  6.74711762E+00
  50   50   50     Se   34  --   2.02897556E+02  3.33469633E+01 -1.38501287E-01  6.80905364E+00
  51   51   51     Se   34  --   2.01893474E+02  3.34265905E+01 -9.29249840E-02  6.81993953E+00
  52   52   52     Se   34  --   2.00730276E+02  3.73330605E+01 -3.70426553E-02  6.81033058E+00
  53   53   53     Sb   51  --   1.65115879E+02  4.89363448E+01  7.21629391E-02  1.39934767E+01
  54   54   54     Sb   51  --   1.64832928E+02  4.86719169E+01  4.26368038E-01  1.39941792E+01
  55   55   55     Sb   51  --   1.64822264E+02  5.29026887E+01 -5.43654633E-01  1.39933161E+01
  56   56   56     Sb   51  --   1.65480424E+02  4.85959940E+01  4.17200334E-01  1.39947999E+01
------------------------------------------------------------------------------------------------
  Sum                            8.95722987E+03  1.58585065E+03 -9.05481246E-12  5.03999978E+02
```

critic2 took 10.9 s, reading the grids included, with 16 threads (Intel(R) Xeon(R) Processor).

Then they were found with those settings in the hybrid HSE06.

```
       N       E                     dE             d eps       ncg     rms          rms(c)
DAV:   1    -0.215720632498E+03   -0.21572E+03   -0.73447E+00  2216   0.465E+01    0.265E+00
DAV:   2    -0.216005541757E+03   -0.28491E+00   -0.28672E+00  2240   0.747E+00    0.247E+00
DAV:   3    -0.215995662640E+03    0.98791E-02   -0.17216E-01  1928   0.464E+00    0.197E+00
DAV:   4    -0.215992680761E+03    0.29819E-02   -0.53482E-02  1536   0.184E+00    0.147E+00
DAV:   5    -0.215993199216E+03   -0.51846E-03   -0.25903E-02  1984   0.842E-01    0.109E+00
DAV:   6    -0.215992943259E+03    0.25596E-03   -0.14038E-03   728   0.517E-01    0.828E-01
DAV:   7    -0.215992679097E+03    0.26416E-03   -0.93451E-04   680   0.413E-01    0.629E-01
DAV:   8    -0.215992567073E+03    0.11202E-03   -0.90586E-04   680   0.388E-01    0.478E-01
DAV:   9    -0.215992549404E+03    0.17669E-04   -0.90137E-04   680   0.405E-01    0.365E-01
DAV:  10    -0.215992586349E+03   -0.36945E-04   -0.91105E-04   680   0.383E-01    0.279E-01
DAV:  11    -0.215992650251E+03   -0.63902E-04   -0.87668E-04   680   0.402E-01    0.215E-01
DAV:  12    -0.215992725742E+03   -0.75491E-04   -0.84231E-04   656   0.368E-01    0.166E-01
DAV:  13    -0.215992800946E+03   -0.75204E-04   -0.76635E-04   656   0.382E-01    0.130E-01
DAV:  14    -0.215992872634E+03   -0.71688E-04   -0.70759E-04   632   0.341E-01
   1 F= -.21599287E+03 E0= -.21599287E+03  d E =-.244904E-21
```

```
* Integrated atomic properties
# Integrable properties 1 to 4
# Id   cp   ncp   Name  Z   mult     Volume            Pop             Lap          electrons
  1    1    1      S    16  --   1.79657165E+02  1.68110933E+01  7.54907190E-02  6.93748290E+00
  2    2    2      S    16  --   1.78924274E+02  1.67060083E+01  1.45584486E-01  6.94705116E+00
  3    3    3      S    16  --   1.78435062E+02  1.65723748E+01  3.82422394E-02  6.93618695E+00
  4    4    4      S    16  --   1.79462128E+02  1.66022699E+01 -1.25295103E-01  6.93751662E+00
  5    5    5      Cl   17  --   2.06053644E+02  1.70069238E+01 -3.47151392E-01  7.61271848E+00
  6    6    6      Cl   17  --   2.09471671E+02  1.76871218E+01 -6.54501776E-02  7.57863407E+00
  7    7    7      Cl   17  --   2.08007633E+02  1.71461672E+01  5.40634544E-01  7.60332295E+00
  8    8    8      Cl   17  --   1.98313374E+02  1.72070753E+01  3.71412465E-02  7.61674716E+00
  9    9    9      Cl   17  --   1.96395273E+02  1.72020581E+01  1.00881197E-01  7.57663914E+00
  10   10   10     Cl   17  --   1.96424885E+02  1.73745681E+01 -1.21100777E-01  7.60359302E+00
  11   11   11     Cl   17  --   1.98666383E+02  1.81606006E+01 -5.54557497E-02  7.61981959E+00
  12   12   12     Cl   17  --   1.96439027E+02  1.72340423E+01  7.39545910E-02  7.57781137E+00
  13   13   13     Cl   17  --   1.96498108E+02  1.71605515E+01  1.10913717E+00  7.60356413E+00
  14   14   14     Cl   17  --   2.05642353E+02  1.71004803E+01  9.50614176E-02  7.61083837E+00
  15   15   15     Cl   17  --   2.08952591E+02  2.00581539E+01 -2.12858383E-01  7.57557380E+00
  16   16   16     Cl   17  --   2.08040572E+02  1.72462327E+01 -1.14022451E-01  7.60242950E+00
  17   17   17     Zn   30  --   9.28976707E+01  2.82791251E+01 -8.20898972E-03  1.11087838E+01
  18   18   18     Zn   30  --   9.79723827E+01  2.82712644E+01  3.19033110E-02  1.11768861E+01
  19   19   19     Zn   30  --   8.95378001E+01  2.89780710E+01  1.88609932E-02  1.09637405E+01
  20   20   20     Zn   30  --   8.48537521E+01  2.76543745E+01  1.74134146E-02  1.08393412E+01
  21   21   21     Zn   30  --   9.47991425E+01  2.78032944E+01  1.34603631E-02  1.11395988E+01
  22   22   22     Zn   30  --   9.29047920E+01  2.80634049E+01 -2.07668342E-02  1.11089169E+01
  23   23   23     Zn   30  --   9.81087817E+01  2.81003833E+01  2.88516877E-02  1.11762375E+01
  24   24   24     Zn   30  --   8.99399096E+01  2.76242216E+01  4.48983614E-02  1.09636114E+01
  25   25   25     Zn   30  --   8.43747766E+01  2.76866554E+01  5.40186531E-02  1.08321404E+01
  26   26   26     Zn   30  --   9.48755492E+01  2.90442873E+01 -1.70683594E-01  1.11391110E+01
  27   27   27     Zn   30  --   9.31239671E+01  2.76744445E+01 -6.13133986E-02  1.11070583E+01
  28   28   28     Zn   30  --   9.79423297E+01  2.94309119E+01  6.17245539E-02  1.11780132E+01
  29   29   29     Zn   30  --   8.86062097E+01  2.77182371E+01 -3.25232391E-02  1.09326928E+01
  30   30   30     Zn   30  --   8.37242341E+01  2.78180703E+01  2.14739004E-02  1.08276069E+01
  31   31   31     Zn   30  --   9.61323962E+01  2.77164636E+01 -1.23813961E-01  1.11751092E+01
  32   32   32     Zn   30  --   9.30080911E+01  2.78695687E+01  1.88944526E-02  1.11070670E+01
  33   33   33     Zn   30  --   9.79123346E+01  2.87204511E+01  1.19963043E-01  1.11783109E+01
  34   34   34     Zn   30  --   8.82001411E+01  3.24844769E+01 -6.56221877E-03  1.09343615E+01
  35   35   35     Zn   30  --   8.40620887E+01  2.77588477E+01 -3.31188424E-02  1.08308164E+01
  36   36   36     Zn   30  --   9.61370229E+01  2.78091259E+01 -5.94091553E-02  1.11750955E+01
  37   37   37     Se   34  --   2.18236191E+02  3.30516670E+01 -2.93130731E-01  6.65325154E+00
  38   38   38     Se   34  --   2.08825922E+02  3.33640170E+01 -7.11501064E-02  6.76835563E+00
  39   39   39     Se   34  --   2.01950158E+02  3.50527272E+01 -2.22360964E-02  6.82481547E+00
  40   40   40     Se   34  --   2.12289863E+02  3.33221789E+01 -5.79931648E-01  6.66065382E+00
  41   41   41     Se   34  --   2.08641950E+02  3.32925781E+01  1.68591450E-01  6.76804838E+00
  42   42   42     Se   34  --   2.02839505E+02  3.33229263E+01  9.55811363E-02  6.83365770E+00
  43   43   43     Se   34  --   2.01520136E+02  3.40104387E+01 -1.36283475E-01  6.82128477E+00
  44   44   44     Se   34  --   2.12429558E+02  3.33521849E+01 -3.07883441E-01  6.65982509E+00
  45   45   45     Se   34  --   2.09390075E+02  3.31826962E+01 -3.02691112E-02  6.76932565E+00
  46   46   46     Se   34  --   2.03142398E+02  3.44754203E+01  1.96494355E-01  6.83410131E+00
  47   47   47     Se   34  --   2.02187181E+02  3.53869756E+01 -1.24760749E-01  6.82461649E+00
  48   48   48     Se   34  --   2.19118255E+02  3.38705090E+01  3.38192576E-02  6.65657795E+00
  49   49   49     Se   34  --   2.08395385E+02  3.32620088E+01  9.38074499E-03  6.76577033E+00
  50   50   50     Se   34  --   2.04123912E+02  3.33613216E+01 -1.57163521E-01  6.82301725E+00
  51   51   51     Se   34  --   2.03021164E+02  3.34407910E+01 -4.86674339E-02  6.83379123E+00
  52   52   52     Se   34  --   2.01872019E+02  3.73484638E+01 -3.20173389E-02  6.82538670E+00
  53   53   53     Sb   51  --   1.63734106E+02  4.89024462E+01  1.84329191E-02  1.39601454E+01
  54   54   54     Sb   51  --   1.63470786E+02  4.86384611E+01  3.82669588E-01  1.39612765E+01
  55   55   55     Sb   51  --   1.63452097E+02  5.28690992E+01 -6.12461798E-01  1.39601618E+01
  56   56   56     Sb   51  --   1.64091689E+02  4.85620839E+01  4.21129920E-01  1.39614862E+01
------------------------------------------------------------------------------------------------
  Sum                            8.95722987E+03  1.58585040E+03 -2.35200748E-11  5.03999978E+02
```

The error bar is the root of the sum of the squares of the two changes in each element's mean. It covers the settings and the choice between these two functionals, and not the choice of how to divide space.

| Element | First run (e) | Lighter settings (e) | HSE06 (e) | ± |
| --- | --- | --- | --- | --- |
| Zn | +0.939 | +0.943 | +0.955 | 0.013 |
| Sb | +0.998 | +1.006 | +1.039 | 0.034 |
| Se | -0.747 | -0.753 | -0.770 | 0.018 |
| S | -0.925 | -0.928 | -0.940 | 0.012 |
| Cl | -0.593 | -0.593 | -0.598 | 0.005 |

Hirshfeld's rule divides space otherwise. It shares the density at each point among the atoms in proportion to their free, neutral densities, and usually gives smaller charges. Here it was applied to the smooth valence density of the first run.

```
* Integrated atomic properties
# Integrable properties 1 to 4
# Id   cp   ncp   Name  Z   mult     Volume            Pop             Lap          electrons
  1    1    1      S    16  --   1.38683859E+02  1.65490029E+01 -1.55682261E-01  6.22615065E+00
  2    2    2      S    16  --   1.37377402E+02  1.64794359E+01 -2.01671457E-01  6.22765237E+00
  3    3    3      S    16  --   1.38022188E+02  1.67197811E+01 -1.41771006E-01  6.22599737E+00
  4    4    4      S    16  --   1.38533595E+02  1.60390308E+01 -1.70880753E-01  6.22607068E+00
  5    5    5      Cl   17  --   1.72185857E+02  1.70278153E+01 -5.79478064E-01  7.18994006E+00
  6    6    6      Cl   17  --   1.78744456E+02  1.71088164E+01 -4.97550261E-01  7.16456502E+00
  7    7    7      Cl   17  --   1.73551665E+02  1.74971371E+01 -6.20476553E-01  7.15859984E+00
  8    8    8      Cl   17  --   1.65083295E+02  1.68155566E+01 -5.92985308E-01  7.19057033E+00
  9    9    9      Cl   17  --   1.64965986E+02  1.76148186E+01 -5.17891839E-01  7.15225794E+00
  10   10   10     Cl   17  --   1.61320287E+02  1.70305352E+01 -6.41047860E-01  7.14908575E+00
  11   11   11     Cl   17  --   1.65086945E+02  1.71985339E+01 -6.18225357E-01  7.19277146E+00
  12   12   12     Cl   17  --   1.64875787E+02  1.74061925E+01 -5.17987932E-01  7.15345560E+00
  13   13   13     Cl   17  --   1.61451753E+02  1.69173968E+01 -6.39365437E-01  7.14941200E+00
  14   14   14     Cl   17  --   1.71806801E+02  1.72442017E+01 -5.92968919E-01  7.18709258E+00
  15   15   15     Cl   17  --   1.78828202E+02  1.76320890E+01 -4.92074987E-01  7.16283701E+00
  16   16   16     Cl   17  --   1.73625844E+02  1.75063306E+01 -6.17959560E-01  7.15797210E+00
  17   17   17     Zn   30  --   1.32415674E+02  2.84791257E+01  1.77174921E-01  1.17662217E+01
  18   18   18     Zn   30  --   1.36028597E+02  2.85948662E+01  1.13695164E-01  1.17709995E+01
  19   19   19     Zn   30  --   1.41094111E+02  2.88058971E+01  6.29001884E-01  1.17093181E+01
  20   20   20     Zn   30  --   1.49985349E+02  2.87226239E+01  9.87453318E-01  1.16752522E+01
  21   21   21     Zn   30  --   1.33673541E+02  2.94154425E+01  1.40568102E-01  1.17660926E+01
  22   22   22     Zn   30  --   1.32468775E+02  2.89965806E+01  1.71912996E-01  1.17663855E+01
  23   23   23     Zn   30  --   1.36008486E+02  2.91103088E+01  1.12175638E-01  1.17706668E+01
  24   24   24     Zn   30  --   1.42393037E+02  2.87848501E+01  6.24604011E-01  1.17085526E+01
  25   25   25     Zn   30  --   1.46482233E+02  2.90460027E+01  1.01411894E+00  1.16681581E+01
  26   26   26     Zn   30  --   1.33669606E+02  2.90538628E+01  1.44915695E-01  1.17660501E+01
  27   27   27     Zn   30  --   1.32883606E+02  2.97418063E+01  1.65849165E-01  1.17635175E+01
  28   28   28     Zn   30  --   1.35714780E+02  2.85886778E+01  1.13831626E-01  1.17724406E+01
  29   29   29     Zn   30  --   1.41875084E+02  2.89275132E+01  6.38901272E-01  1.17053953E+01
  30   30   30     Zn   30  --   1.45585112E+02  3.15585130E+01  1.00265972E+00  1.16661962E+01
  31   31   31     Zn   30  --   1.33663521E+02  2.87575260E+01  1.16744655E-01  1.17706289E+01
  32   32   32     Zn   30  --   1.32786454E+02  3.01996654E+01  1.61988949E-01  1.17645286E+01
  33   33   33     Zn   30  --   1.35760368E+02  2.86514652E+01  1.12599919E-01  1.17726501E+01
  34   34   34     Zn   30  --   1.41190214E+02  3.82466039E+01  5.66953405E-01  1.17073590E+01
  35   35   35     Zn   30  --   1.46267943E+02  2.83363888E+01  1.01863285E+00  1.16684569E+01
  36   36   36     Zn   30  --   1.33679281E+02  2.85126214E+01  1.17409476E-01  1.17710500E+01
  37   37   37     Se   34  --   1.90490718E+02  3.26573205E+01 -5.60314557E-01  6.19051063E+00
  38   38   38     Se   34  --   1.73295493E+02  3.31271553E+01 -3.87435512E-01  6.21469795E+00
  39   39   39     Se   34  --   1.65046469E+02  3.35008179E+01 -1.21914173E-01  6.23107404E+00
  40   40   40     Se   34  --   1.85175338E+02  3.33553400E+01 -5.61086024E-01  6.19633006E+00
  41   41   41     Se   34  --   1.73108542E+02  3.30447692E+01 -3.82017151E-01  6.21413157E+00
  42   42   42     Se   34  --   1.65067073E+02  3.50135635E+01 -1.20038208E-01  6.23520246E+00
  43   43   43     Se   34  --   1.64873717E+02  3.28136296E+01 -1.11591088E-01  6.22973652E+00
  44   44   44     Se   34  --   1.85300544E+02  3.42215455E+01 -5.69040694E-01  6.19509033E+00
  45   45   45     Se   34  --   1.73629189E+02  3.31181432E+01 -3.84773804E-01  6.21483065E+00
  46   46   46     Se   34  --   1.65260410E+02  3.34806281E+01 -1.21400748E-01  6.23471899E+00
  47   47   47     Se   34  --   1.65244609E+02  3.29094508E+01 -1.20998795E-01  6.23133679E+00
  48   48   48     Se   34  --   1.91599941E+02  3.31066452E+01 -5.73762028E-01  6.19002573E+00
  49   49   49     Se   34  --   1.73127390E+02  3.28581623E+01 -3.78067178E-01  6.21292621E+00
  50   50   50     Se   34  --   1.67351023E+02  3.41485049E+01 -7.19446812E-02  6.23497538E+00
  51   51   51     Se   34  --   1.65175950E+02  3.31343853E+01 -1.11774021E-01  6.23539428E+00
  52   52   52     Se   34  --   1.64987380E+02  3.34641809E+01 -1.19083917E-01  6.23156865E+00
  53   53   53     Sb   51  --   2.10402525E+02  5.74695579E+01  1.03468997E+00  1.47140600E+01
  54   54   54     Sb   51  --   2.09848512E+02  5.04675863E+01  1.04435297E+00  1.47169292E+01
  55   55   55     Sb   51  --   2.09557376E+02  4.92874898E+01  1.04838766E+00  1.47164105E+01
  56   56   56     Sb   51  --   2.10917972E+02  5.42502537E+01  1.03463782E+00  1.47156960E+01
------------------------------------------------------------------------------------------------
  Sum                            8.95722987E+03  1.60874615E+03  1.48243084E-09  5.03999997E+02
```

critic2 took 31.9 s, reading the grids included, with 16 threads (AMD EPYC).

| Element | Valence | Mean N | Hirshfeld charge (e) | Bader charge (e) |
| --- | --- | --- | --- | --- |
| Zn | 12 | 11.737 | +0.263 | +0.939 |
| Sb | 15 | 14.716 | +0.284 | +0.998 |
| Se | 6 | 6.218 | -0.218 | -0.747 |
| S | 6 | 6.226 | -0.226 | -0.925 |
| Cl | 7 | 7.167 | -0.167 | -0.593 |

The nominal charges are oxidation states that were assumed with the composition, and not calculated, so they need not be this structure's. Against them the mean Bader charges are Zn +0.94 for +2 (47%), Sb +1.00 for +3 (33%), Se -0.75 for -2 (37%), S -0.93 for -2 (46%) and Cl -0.59 for -1 (59%).

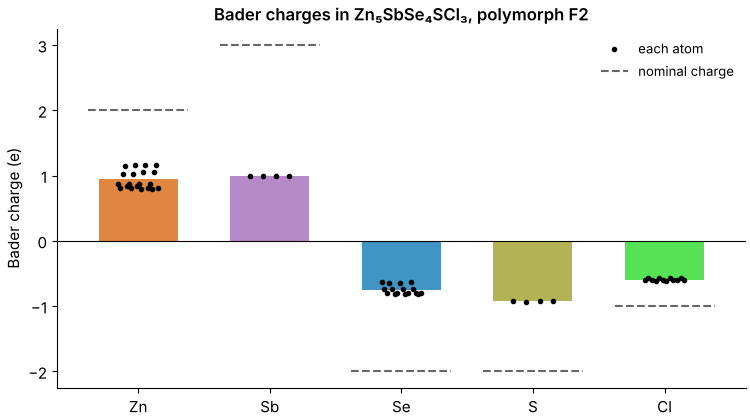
Ordering F2-1 (P1). The Bader charge of each atom (dots) and each element's mean (bars), with the assumed nominal charges (dashed).

Neighbours are pairs with no third atom in the sphere that they span, and within 1.2 times either atom's nearest distance, with each distance scaled by the two covalent radii. A contact with under a fifth of the density of the densest one between the same elements is left out, as is one whose line dips twice. Along each pair's straight line the density of all electrons was interpolated, and its least value found. That lies close to the bond critical point of an unbent bond. It is low where closed shells touch, and higher where electrons are shared. Its place divides the distance into two radii.

| Pair | Distance (Å) | In the cell | Least density (e/Å³) | First radius (Å) | Second radius (Å) |
| --- | --- | --- | --- | --- | --- |
| Zn8–S4 | 2.319 | 1 | 0.497 | 1.04 | 1.28 |
| Zn18–S3 | 2.319 | 1 | 0.498 | 1.04 | 1.28 |
| Zn3–S1 | 2.320 | 1 | 0.496 | 1.04 | 1.28 |
| Zn13–S3 | 2.322 | 1 | 0.494 | 1.04 | 1.28 |
| Zn18–S1 | 2.327 | 1 | 0.489 | 1.05 | 1.28 |
| Zn13–S4 | 2.330 | 1 | 0.487 | 1.05 | 1.28 |
| Zn16–S2 | 2.332 | 1 | 0.483 | 1.05 | 1.28 |
| Zn11–S2 | 2.333 | 1 | 0.483 | 1.05 | 1.28 |
| Zn10–S2 | 2.341 | 1 | 0.474 | 1.05 | 1.29 |
| Zn6–S3 | 2.346 | 1 | 0.470 | 1.06 | 1.29 |
| Zn1–S3 | 2.347 | 1 | 0.469 | 1.06 | 1.29 |
| Zn5–S2 | 2.347 | 1 | 0.469 | 1.06 | 1.29 |
| Zn6–S1 | 2.351 | 1 | 0.465 | 1.06 | 1.29 |
| Zn1–S4 | 2.352 | 1 | 0.465 | 1.06 | 1.29 |
| Zn16–S4 | 2.352 | 1 | 0.465 | 1.06 | 1.29 |
| Zn11–S1 | 2.355 | 1 | 0.462 | 1.06 | 1.30 |
| Zn19–Cl5 | 2.262 | 1 | 0.508 | 1.02 | 1.24 |
| Zn9–Cl8 | 2.264 | 1 | 0.505 | 1.02 | 1.25 |
| Zn14–Cl5 | 2.274 | 1 | 0.496 | 1.02 | 1.25 |
| Zn14–Cl8 | 2.275 | 1 | 0.494 | 1.02 | 1.25 |
| Zn4–Cl11 | 2.276 | 1 | 0.496 | 1.02 | 1.25 |
| Zn9–Cl6 | 2.276 | 1 | 0.491 | 1.02 | 1.25 |
| Zn19–Cl9 | 2.276 | 1 | 0.491 | 1.02 | 1.25 |
| Zn4–Cl2 | 2.281 | 1 | 0.491 | 1.03 | 1.25 |
| Zn14–Cl9 | 2.285 | 1 | 0.483 | 1.03 | 1.26 |
| Zn14–Cl6 | 2.286 | 1 | 0.482 | 1.03 | 1.26 |
| Zn4–Cl12 | 2.289 | 1 | 0.482 | 1.03 | 1.26 |
| Zn4–Cl3 | 2.291 | 1 | 0.480 | 1.03 | 1.26 |
| Zn9–Cl11 | 2.292 | 1 | 0.481 | 1.03 | 1.26 |
| Zn19–Cl2 | 2.294 | 1 | 0.479 | 1.03 | 1.26 |
| Zn9–Cl3 | 2.310 | 1 | 0.461 | 1.04 | 1.27 |
| Zn19–Cl12 | 2.311 | 1 | 0.461 | 1.04 | 1.27 |
| Zn8–Cl10 | 2.322 | 1 | 0.446 | 1.04 | 1.28 |
| Zn18–Cl1 | 2.326 | 1 | 0.442 | 1.05 | 1.28 |
| Zn3–Cl4 | 2.328 | 1 | 0.440 | 1.05 | 1.28 |
| Zn13–Cl10 | 2.330 | 1 | 0.438 | 1.05 | 1.28 |
| Zn18–Cl4 | 2.331 | 1 | 0.436 | 1.05 | 1.28 |
| Zn13–Cl1 | 2.332 | 1 | 0.436 | 1.05 | 1.28 |
| Zn3–Cl7 | 2.336 | 1 | 0.432 | 1.05 | 1.28 |
| Zn8–Cl7 | 2.336 | 1 | 0.432 | 1.05 | 1.28 |
| Sb2–Se13 | 2.635 | 1 | 0.465 | 1.26 | 1.37 |
| Sb3–Se2 | 2.637 | 1 | 0.464 | 1.27 | 1.37 |
| Sb4–Se5 | 2.641 | 1 | 0.461 | 1.27 | 1.37 |
| Sb1–Se9 | 2.644 | 1 | 0.458 | 1.27 | 1.37 |
| Sb4–Se1 | 2.647 | 1 | 0.458 | 1.27 | 1.38 |
| Sb2–Se8 | 2.649 | 1 | 0.456 | 1.27 | 1.38 |
| Sb4–Se4 | 2.650 | 1 | 0.456 | 1.27 | 1.38 |
| Sb3–Se4 | 2.651 | 1 | 0.454 | 1.27 | 1.38 |
| Sb1–Se1 | 2.652 | 1 | 0.454 | 1.27 | 1.38 |
| Sb2–Se12 | 2.652 | 1 | 0.454 | 1.27 | 1.38 |
| Sb3–Se8 | 2.654 | 1 | 0.453 | 1.27 | 1.38 |
| Sb1–Se12 | 2.659 | 1 | 0.450 | 1.28 | 1.38 |
| Zn17–Se11 | 2.419 | 1 | 0.456 | 1.09 | 1.33 |
| Zn2–Se7 | 2.421 | 1 | 0.454 | 1.09 | 1.33 |
| Zn3–Se14 | 2.422 | 1 | 0.453 | 1.09 | 1.33 |
| Zn12–Se16 | 2.422 | 1 | 0.452 | 1.09 | 1.33 |
| Zn15–Se7 | 2.423 | 1 | 0.451 | 1.09 | 1.33 |
| Zn7–Se3 | 2.424 | 1 | 0.451 | 1.09 | 1.33 |
| Zn20–Se7 | 2.424 | 1 | 0.450 | 1.09 | 1.33 |
| Zn8–Se14 | 2.426 | 1 | 0.449 | 1.07 | 1.36 |
| Zn20–Se3 | 2.426 | 1 | 0.448 | 1.09 | 1.33 |
| Zn2–Se5 | 2.427 | 1 | 0.446 | 1.09 | 1.33 |
| Zn15–Se11 | 2.427 | 1 | 0.448 | 1.09 | 1.33 |
| Zn12–Se13 | 2.428 | 1 | 0.445 | 1.09 | 1.34 |
| Zn17–Se5 | 2.428 | 1 | 0.444 | 1.09 | 1.34 |
| Zn7–Se13 | 2.429 | 1 | 0.444 | 1.09 | 1.34 |
| Zn11–Se15 | 2.429 | 1 | 0.447 | 1.07 | 1.36 |
| Zn16–Se6 | 2.429 | 1 | 0.446 | 1.07 | 1.36 |
| Zn5–Se16 | 2.430 | 1 | 0.445 | 1.09 | 1.34 |
| Zn2–Se9 | 2.431 | 1 | 0.442 | 1.09 | 1.34 |
| Zn10–Se16 | 2.431 | 1 | 0.445 | 1.07 | 1.36 |
| Zn6–Se15 | 2.432 | 1 | 0.443 | 1.07 | 1.36 |
| Zn1–Se6 | 2.433 | 1 | 0.443 | 1.07 | 1.36 |
| Zn1–Se10 | 2.433 | 1 | 0.442 | 1.07 | 1.36 |
| Zn6–Se10 | 2.433 | 1 | 0.442 | 1.07 | 1.36 |
| Zn7–Se9 | 2.433 | 1 | 0.440 | 1.09 | 1.34 |
| Zn17–Se2 | 2.433 | 1 | 0.441 | 1.09 | 1.34 |
| Zn12–Se2 | 2.434 | 1 | 0.440 | 1.10 | 1.34 |
| Zn5–Se3 | 2.437 | 1 | 0.439 | 1.07 | 1.36 |
| Zn15–Se6 | 2.437 | 1 | 0.439 | 1.07 | 1.36 |
| Zn10–Se11 | 2.438 | 1 | 0.439 | 1.07 | 1.37 |
| Zn20–Se10 | 2.440 | 1 | 0.435 | 1.07 | 1.37 |
| Zn20–Se15 | 2.443 | 1 | 0.433 | 1.07 | 1.37 |
| Zn5–Se15 | 2.445 | 1 | 0.432 | 1.08 | 1.37 |
| Zn15–Se10 | 2.448 | 1 | 0.429 | 1.08 | 1.37 |
| Zn10–Se6 | 2.451 | 1 | 0.427 | 1.08 | 1.37 |
| Zn11–Se14 | 2.453 | 1 | 0.426 | 1.08 | 1.37 |
| Zn16–Se14 | 2.454 | 1 | 0.425 | 1.08 | 1.37 |
| Zn12–Se3 | 2.478 | 1 | 0.404 | 1.09 | 1.39 |
| Zn7–Se7 | 2.479 | 1 | 0.402 | 1.09 | 1.39 |
| Zn17–Se16 | 2.481 | 1 | 0.401 | 1.09 | 1.39 |
| Zn2–Se11 | 2.485 | 1 | 0.398 | 1.09 | 1.39 |

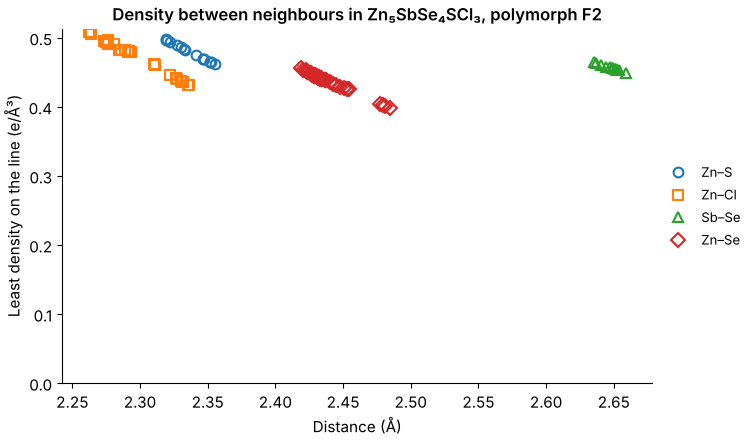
Ordering F2-1 (P1). The least electron density on the straight line between each pair of neighbours, against their distance.

This is the density in e/Å³ along the densest contact of each pair of elements, against the share of the way from the first atom to the second.

| Share | Zn–S, 2.32 Å | Zn–Cl, 2.26 Å | Sb–Se, 2.63 Å | Zn–Se, 2.42 Å |
| --- | --- | --- | --- | --- |
| 0.15 | 29.4 | 31.4 | 24.3 | 26 |
| 0.20 | 10.8 | 12 | 10.2 | 9.01 |
| 0.25 | 3.89 | 4.39 | 3.66 | 3.15 |
| 0.30 | 1.58 | 1.78 | 1.47 | 1.29 |
| 0.35 | 0.806 | 0.876 | 0.778 | 0.684 |
| 0.40 | 0.552 | 0.574 | 0.539 | 0.493 |
| 0.45 | 0.498 | 0.508 | 0.474 | 0.456 |
| 0.50 | 0.538 | 0.558 | 0.471 | 0.496 |
| 0.55 | 0.647 | 0.698 | 0.52 | 0.593 |
| 0.60 | 0.811 | 0.924 | 0.622 | 0.746 |
| 0.65 | 1.02 | 1.24 | 0.789 | 0.966 |
| 0.70 | 1.24 | 1.62 | 1.06 | 1.33 |
| 0.75 | 1.49 | 1.99 | 1.69 | 2.35 |
| 0.80 | 2.38 | 2.74 | 4.28 | 6.58 |
| 0.85 | 8.62 | 8.48 | 17.6 | 25.4 |

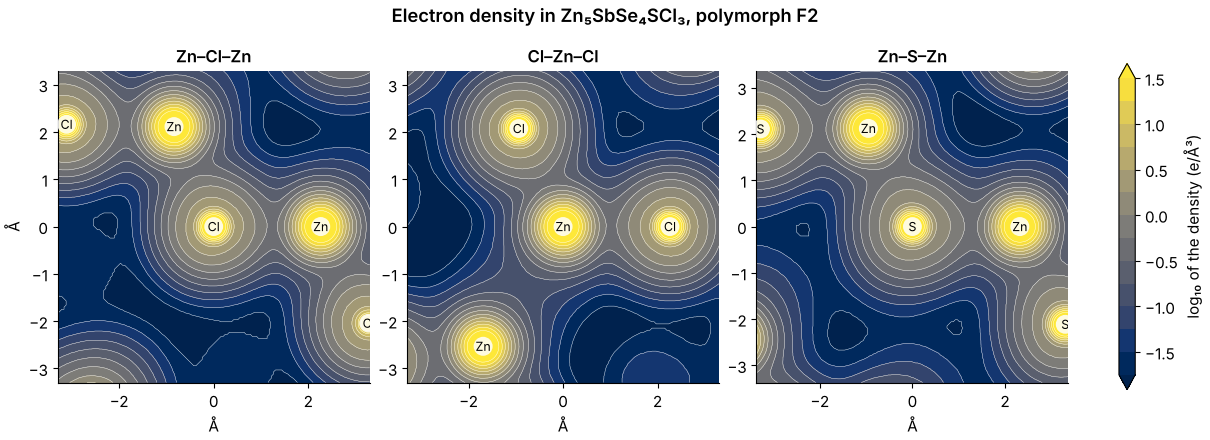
Ordering F2-1 (P1). The density of all electrons in planes through Zn–Cl–Zn, Cl–Zn–Cl and Zn–S–Zn, with contours a quarter of a decade apart. Atoms within 0.35 Å of a plane are labelled.

The electron localisation function, ELF, is near 1 where electrons pair, 0.5 in a uniform gas, and near 0 between closed shells. It was found from the smooth valence orbitals on a grid of 36×70×140 points, so it is only qualitative near a nucleus, and means nothing inside the cores. These are its values along the same lines.

| Share | Zn–S | Zn–Cl | Sb–Se | Zn–Se |
| --- | --- | --- | --- | --- |
| 0.25 | 0.09 | 0.07 | 0.21 | 0.10 |
| 0.30 | 0.16 | 0.14 | 0.34 | 0.17 |
| 0.35 | 0.20 | 0.17 | 0.40 | 0.20 |
| 0.40 | 0.21 | 0.18 | 0.43 | 0.23 |
| 0.45 | 0.33 | 0.25 | 0.52 | 0.38 |
| 0.50 | 0.59 | 0.49 | 0.67 | 0.65 |
| 0.55 | 0.80 | 0.73 | 0.77 | 0.82 |
| 0.60 | 0.88 | 0.84 | 0.82 | 0.88 |
| 0.65 | 0.90 | 0.87 | 0.84 | 0.89 |
| 0.70 | 0.89 | 0.86 | 0.83 | 0.88 |
| 0.75 | 0.83 | 0.81 | 0.80 | 0.83 |

| Pair | Mean ELF where the density is least |
| --- | --- |
| Zn–S | 0.32 |
| Zn–Cl | 0.24 |
| Sb–Se | 0.60 |
| Zn–Se | 0.34 |

Its maxima above 0.6 that lie over 0.45 Å from every nucleus mark bonding pairs, lone pairs, or the closed outer shell of an anion or a cation. One this close to a heavy atom can lie inside its core. In a void with almost no density the function is unreliable. Those over 0.5 Å beyond the nearest atom's covalent radius aren't listed. This is the highest beside each site.

| Nearest site | ELF | Fractional position | Distance (Å) | Next nearest | Its distance (Å) |
| --- | --- | --- | --- | --- | --- |
| Se12 | 0.93 | 0.556 0.529 0.121 | 0.91 | Sb1 | 3.01 |
| Se1 | 0.93 | 0.056 0.771 0.121 | 0.90 | Sb1 | 2.97 |
| Se4 | 0.93 | 0.556 0.029 0.121 | 0.92 | Sb3 | 3.03 |
| Se8 | 0.93 | 0.056 0.271 0.121 | 0.94 | Sb3 | 2.99 |
| Se13 | 0.92 | 0.889 0.443 0.300 | 0.85 | Sb1 | 2.57 |
| Se5 | 0.92 | 0.889 0.943 0.300 | 0.85 | Sb3 | 2.55 |
| Se2 | 0.92 | 0.389 0.200 0.307 | 0.88 | Sb2 | 2.63 |
| Se9 | 0.92 | 0.389 0.686 0.300 | 0.81 | Sb4 | 2.59 |
| Cl5 | 0.91 | 0.694 0.014 0.907 | 0.78 | Zn14 | 2.59 |
| Cl8 | 0.91 | 0.167 0.257 0.900 | 0.79 | Zn14 | 2.66 |
| Cl3 | 0.91 | 0.972 0.529 0.029 | 0.75 | Zn4 | 2.62 |
| Cl12 | 0.91 | 0.694 0.800 0.029 | 0.82 | Zn19 | 2.69 |
| Cl11 | 0.91 | 0.556 0.543 0.900 | 0.74 | Zn4 | 2.64 |
| Cl9 | 0.91 | 0.139 0.086 0.064 | 0.77 | Zn14 | 2.60 |
| Cl2 | 0.91 | 0.167 0.800 0.900 | 0.76 | Zn4 | 2.56 |
| Cl1 | 0.91 | 0.194 0.514 0.843 | 0.80 | Zn18 | 2.65 |
| Cl6 | 0.91 | 0.639 0.314 0.064 | 0.74 | Zn9 | 2.58 |
| Cl4 | 0.91 | 0.694 0.271 0.843 | 0.77 | Zn3 | 2.64 |
| Cl10 | 0.91 | 0.528 0.843 0.843 | 0.82 | Zn13 | 2.62 |
| Cl7 | 0.91 | 0.028 0.100 0.843 | 0.82 | Zn3 | 2.65 |
| S2 | 0.90 | 0.278 0.129 0.557 | 0.82 | Zn5 | 1.53 |
| S1 | 0.90 | 0.083 0.286 0.679 | 0.84 | Zn11 | 1.53 |
| S3 | 0.90 | 0.722 0.529 0.729 | 0.81 | Zn18 | 1.51 |
| S4 | 0.90 | 0.056 0.786 0.686 | 0.81 | Zn1 | 1.55 |
| Se16 | 0.90 | 0.611 0.057 0.429 | 0.84 | Zn17 | 1.66 |
| Se7 | 0.90 | 0.611 0.557 0.429 | 0.82 | Zn7 | 1.68 |
| Se3 | 0.90 | 0.111 0.300 0.429 | 0.87 | Zn12 | 1.62 |
| Se11 | 0.89 | 0.111 0.814 0.429 | 0.79 | Zn2 | 1.70 |
| Se6 | 0.89 | 0.778 0.886 0.557 | 0.85 | Zn10 | 1.60 |
| Se14 | 0.89 | 0.556 0.029 0.686 | 0.86 | Zn16 | 1.60 |
| Se10 | 0.89 | 0.278 0.629 0.557 | 0.83 | Zn15 | 1.63 |
| Se15 | 0.89 | 0.583 0.300 0.557 | 0.84 | Zn5 | 1.61 |
| Sb2 | 0.64 | 0.472 0.243 0.193 | 1.26 | Se8 | 2.38 |
| Sb3 | 0.64 | 0.972 0.986 0.200 | 1.26 | Se4 | 2.45 |
| Sb4 | 0.64 | 0.472 0.743 0.193 | 1.25 | Se1 | 2.41 |
| Sb1 | 0.64 | 0.972 0.486 0.200 | 1.26 | Se12 | 2.44 |

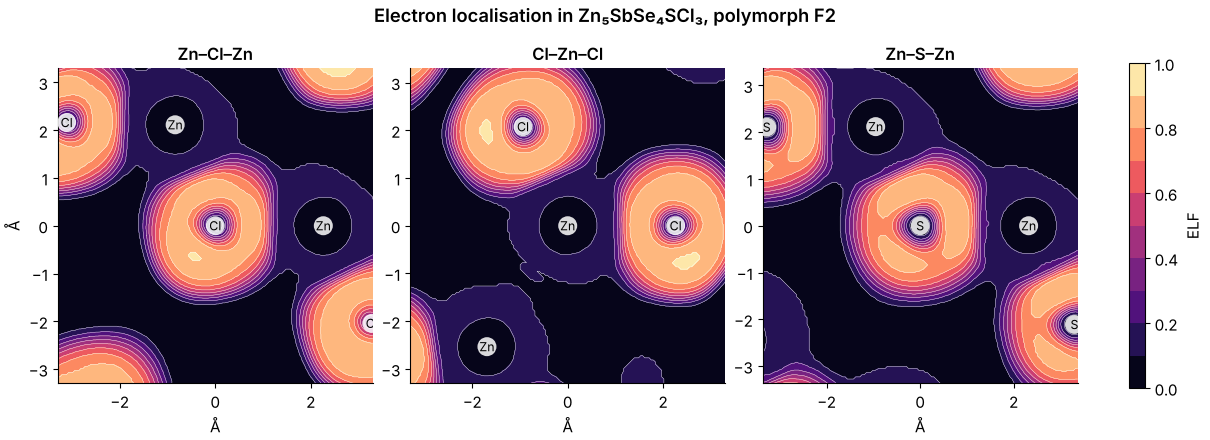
Ordering F2-1 (P1). The electron localisation function of the valence electrons in planes through Zn–Cl–Zn, Cl–Zn–Cl and Zn–S–Zn. Atoms within 0.35 Å of a plane are labelled, and values inside their cores mean nothing. Any specks or ragged edges where the density is low are numerical noise.

VASP averages an electron's electrostatic energy in the smooth density over a small sphere round each nucleus. Between atoms of one element, a lower energy tends to bind the core electrons more tightly. It isn't a core level, which also feels exchange and correlation, and the true shape of the atom's own shells inside its sphere. So calculated core levels can split by more or less. These are VASP's values in eV, with the atoms in order of atomic number.

```
 average (electrostatic) potential at core
       1-141.6703       2-141.6027       3-141.6431       4-141.6582       5-150.8960
       6-151.0830       7-151.1404       8-150.9422       9-151.3695      10-151.4001
      11-150.9276      12-151.3646      13-151.3950      14-150.9165      15-151.0804
      16-151.1472      17 -70.8658      18 -70.7234      19 -70.9944      20 -71.0761
      21 -70.8068      22 -70.8697      23 -70.7182      24 -70.9812      25 -71.2296
      26 -70.8009      27 -70.9136      28 -70.7171      29 -71.0095      30 -71.3465
      31 -70.7730      32 -70.8955      33 -70.7165      34 -71.0127      35 -71.2287
      36 -70.7685      37 -59.2600      38 -59.2125      39 -59.2226      40 -59.2572
      41 -59.2144      42 -59.2824      43 -59.2204      44 -59.2677      45 -59.2116
      46 -59.2792      47 -59.2196      48 -59.2591      49 -59.2184      50 -59.3481
      51 -59.2855      52 -59.2227      53 -89.8166      54 -89.8111      55 -89.8101
      56 -89.7978
```

| Site | Energy at the core (eV) | Below the element's mean (eV) | Madelung potential of the Bader charges (V) | Of the nominal charges (V) |
| --- | --- | --- | --- | --- |
| Zn1 | -70.866 | -0.06 | -7.59 | -18.98 |
| Zn2 | -70.723 | -0.20 | -7.02 | -18.55 |
| Zn3 | -70.994 | +0.07 | -9.65 | -19.12 |
| Zn4 | -71.076 | +0.15 | -10.64 | -18.52 |
| Zn5 | -70.807 | -0.12 | -7.42 | -19.12 |
| Zn6 | -70.870 | -0.05 | -7.59 | -18.98 |
| Zn7 | -70.718 | -0.20 | -7.02 | -18.57 |
| Zn8 | -70.981 | +0.06 | -9.68 | -19.18 |
| Zn9 | -71.230 | +0.31 | -10.72 | -18.55 |
| Zn10 | -70.801 | -0.12 | -7.42 | -19.11 |
| Zn11 | -70.914 | -0.01 | -7.63 | -19.00 |
| Zn12 | -70.717 | -0.21 | -7.01 | -18.54 |
| Zn13 | -71.010 | +0.09 | -9.98 | -19.07 |
| Zn14 | -71.347 | +0.42 | -10.88 | -18.78 |
| Zn15 | -70.773 | -0.15 | -7.00 | -19.08 |
| Zn16 | -70.895 | -0.03 | -7.62 | -19.00 |
| Zn17 | -70.716 | -0.21 | -7.01 | -18.51 |
| Zn18 | -71.013 | +0.09 | -10.05 | -19.18 |
| Zn19 | -71.229 | +0.31 | -10.72 | -18.55 |
| Zn20 | -70.769 | -0.15 | -7.00 | -19.09 |
| Sb1 | -89.817 | +0.01 | -7.37 | -21.13 |
| Sb2 | -89.811 | 0.00 | -7.41 | -21.20 |
| Sb3 | -89.810 | 0.00 | -7.41 | -21.18 |
| Sb4 | -89.798 | -0.01 | -7.41 | -21.22 |
| Se1 | -59.260 | +0.01 | +5.25 | +17.89 |
| Se2 | -59.212 | -0.04 | +7.67 | +20.67 |
| Se3 | -59.223 | -0.03 | +8.46 | +19.59 |
| Se4 | -59.257 | +0.01 | +5.29 | +17.93 |
| Se5 | -59.214 | -0.03 | +7.70 | +20.75 |
| Se6 | -59.282 | +0.03 | +8.87 | +19.72 |
| Se7 | -59.220 | -0.03 | +8.44 | +19.63 |
| Se8 | -59.268 | +0.02 | +5.32 | +18.03 |
| Se9 | -59.212 | -0.04 | +7.70 | +20.69 |
| Se10 | -59.279 | +0.03 | +8.84 | +19.72 |
| Se11 | -59.220 | -0.03 | +8.46 | +19.61 |
| Se12 | -59.259 | +0.01 | +5.28 | +17.94 |
| Se13 | -59.218 | -0.03 | +7.66 | +20.67 |
| Se14 | -59.348 | +0.10 | +8.84 | +19.59 |
| Se15 | -59.285 | +0.04 | +8.87 | +19.73 |
| Se16 | -59.223 | -0.03 | +8.48 | +19.61 |
| S1 | -141.670 | +0.03 | +10.24 | +21.04 |
| S2 | -141.603 | -0.04 | +10.21 | +21.15 |
| S3 | -141.643 | 0.00 | +10.27 | +21.10 |
| S4 | -141.658 | +0.01 | +10.26 | +21.04 |
| Cl1 | -150.896 | -0.24 | +4.42 | +7.96 |
| Cl2 | -151.083 | -0.06 | +4.34 | +7.79 |
| Cl3 | -151.140 | 0.00 | +4.88 | +7.87 |
| Cl4 | -150.942 | -0.20 | +4.52 | +8.10 |
| Cl5 | -151.369 | +0.23 | +4.78 | +8.57 |
| Cl6 | -151.400 | +0.26 | +5.31 | +8.58 |
| Cl7 | -150.928 | -0.21 | +4.54 | +8.09 |
| Cl8 | -151.365 | +0.23 | +4.75 | +8.54 |
| Cl9 | -151.395 | +0.26 | +5.31 | +8.54 |
| Cl10 | -150.917 | -0.22 | +4.42 | +7.98 |
| Cl11 | -151.080 | -0.06 | +4.28 | +7.73 |
| Cl12 | -151.147 | +0.01 | +4.86 | +7.82 |

The Madelung potentials are Ewald sums over point charges at the other nuclei. A higher one binds electrons more tightly, but it leaves out the atom's own charge and the shapes of its neighbours, so it need not follow small shifts. Their energy, E = ½ Σ qV, is -3.18 eV per atom with the Bader charges and -16.95 with the nominal ones.

### Ordering F2-207 (P1)

The cell has 56 atoms, and these vectors in Å, which fix the axes x, y and z and all fractional coordinates: a₁ = (5.5508, -0.0001, 0.0000); a₂ = (0.0674, 11.1661, -0.0018); a₃ = (1.2789, 1.2611, 21.5168). The density is that of r²SCAN+rVV10 in VASP at 600 eV, on a 3×2×1 mesh of k-points, and is tabulated on a grid of 96×192×360 points.

```
       N       E                     dE             d eps       ncg     rms          rms(c)
DAV:   1    -0.648325922720E+03   -0.64833E+03   -0.11530E+01  3920   0.362E+01    0.369E+00
DAV:   2    -0.648074370823E+03    0.25155E+00   -0.33859E+00  3360   0.362E+01    0.167E+00
DAV:   3    -0.648211360999E+03   -0.13699E+00   -0.17802E+00  4032   0.159E+01    0.177E+00
DAV:   4    -0.648287420401E+03   -0.76059E-01   -0.87326E-01  4624   0.749E+00    0.174E+00
DAV:   5    -0.648294107677E+03   -0.66873E-02   -0.73506E-02  4736   0.174E+00    0.180E+00
DAV:   6    -0.648300683223E+03   -0.65755E-02   -0.23778E-02  3248   0.479E+00    0.181E+00
DAV:   7    -0.648368260695E+03   -0.67577E-01   -0.19798E-01  3664   0.957E+00    0.247E+00
DAV:   8    -0.648527977430E+03   -0.15972E+00   -0.37161E-01  3792   0.834E+00    0.388E+00
DAV:   9    -0.648566462584E+03   -0.38485E-01   -0.23572E-01  4432   0.319E+00    0.420E+00
DAV:  10    -0.648554197445E+03    0.12265E-01   -0.61170E-02  4160   0.218E+00    0.410E+00
DAV:  11    -0.648559625069E+03   -0.54276E-02   -0.12843E-02  4352   0.581E-01    0.414E+00
DAV:  12    -0.648560629017E+03   -0.10039E-02   -0.10186E-03  2984   0.849E-01    0.410E+00
DAV:  13    -0.648491527019E+03    0.69102E-01   -0.96462E-02  3984   0.600E+00    0.346E+00
DAV:  14    -0.648538799981E+03   -0.47273E-01   -0.35883E-02  3992   0.323E+00    0.379E+00
DAV:  15    -0.648539002205E+03   -0.20222E-03   -0.70862E-03  4008   0.107E+00    0.383E+00
DAV:  16    -0.648527931152E+03    0.11071E-01   -0.24089E-03  3368   0.109E+00    0.384E+00
DAV:  17    -0.648515003172E+03    0.12928E-01   -0.85183E-03  3712   0.244E+00    0.388E+00
DAV:  18    -0.648491018216E+03    0.23985E-01   -0.54369E-03  3136   0.178E+00    0.377E+00
DAV:  19    -0.648487216102E+03    0.38021E-02   -0.80087E-03  4536   0.416E-01    0.372E+00
DAV:  20    -0.648487565143E+03   -0.34904E-03   -0.54689E-04  2792   0.387E-01    0.372E+00
DAV:  21    -0.648489455595E+03   -0.18905E-02   -0.15742E-04  2384   0.241E-01    0.372E+00
DAV:  22    -0.648475102896E+03    0.14353E-01   -0.12343E-03  3392   0.798E-01    0.362E+00
DAV:  23    -0.648450462213E+03    0.24641E-01   -0.38016E-03  3376   0.143E+00    0.344E+00
DAV:  24    -0.648426254838E+03    0.24207E-01   -0.51664E-03  3296   0.160E+00    0.325E+00
DAV:  25    -0.648425422985E+03    0.83185E-03   -0.51510E-03  4080   0.507E-01    0.324E+00
DAV:  26    -0.648425165392E+03    0.25759E-03   -0.15062E-03  3536   0.359E-01    0.322E+00
DAV:  27    -0.648424513319E+03    0.65207E-03   -0.32314E-04  2784   0.127E-01    0.321E+00
DAV:  28    -0.648418947759E+03    0.55656E-02   -0.37503E-04  2384   0.473E-01    0.318E+00
DAV:  29    -0.648417245456E+03    0.17023E-02   -0.87317E-05  2352   0.260E-01    0.315E+00
DAV:  30    -0.648419581329E+03   -0.23359E-02   -0.62868E-05  2088   0.225E-01    0.316E+00
DAV:  31    -0.648412403450E+03    0.71779E-02   -0.63692E-04  2920   0.597E-01    0.311E+00
DAV:  32    -0.648412366487E+03    0.36964E-04   -0.21507E-04  3088   0.965E-02    0.311E+00
DAV:  33    -0.648411922819E+03    0.44367E-03   -0.17499E-05  1552   0.567E-02    0.310E+00
DAV:  34    -0.648407838095E+03    0.40847E-02   -0.12134E-04  2168   0.260E-01    0.307E+00
DAV:  35    -0.648385203347E+03    0.22635E-01   -0.52297E-03  3680   0.157E+00    0.290E+00
DAV:  36    -0.648384117181E+03    0.10862E-02   -0.24139E-03  4144   0.323E-01    0.287E+00
DAV:  37    -0.648383637188E+03    0.47999E-03   -0.58342E-04  3216   0.156E-01    0.286E+00
DAV:  38    -0.648381768980E+03    0.18682E-02   -0.31702E-05  1864   0.102E-01    0.284E+00
DAV:  39    -0.648379696651E+03    0.20723E-02   -0.43848E-04  3464   0.242E-01    0.280E+00
DAV:  40    -0.648377611716E+03    0.20849E-02   -0.17258E-04  2520   0.239E-01    0.278E+00
DAV:  41    -0.648374249981E+03    0.33617E-02   -0.25640E-04  2808   0.376E-01    0.274E+00
DAV:  42    -0.648353599907E+03    0.20650E-01   -0.54784E-03  3504   0.196E+00    0.251E+00
DAV:  43    -0.648349435748E+03    0.41642E-02   -0.46166E-03  4120   0.743E-01    0.242E+00
DAV:  44    -0.648347024094E+03    0.24117E-02   -0.17480E-03  3200   0.476E-01    0.236E+00
DAV:  45    -0.648338741980E+03    0.82821E-02   -0.14782E-03  3392   0.892E-01    0.221E+00
DAV:  46    -0.648336857892E+03    0.18841E-02   -0.10184E-03  3232   0.860E-01    0.208E+00
DAV:  47    -0.648274087170E+03    0.62771E-01   -0.28221E-01  3544   0.152E+01    0.308E-01
DAV:  48    -0.648288758318E+03   -0.14671E-01   -0.13416E-01  4232   0.280E+00    0.406E-01
DAV:  49    -0.648290132462E+03   -0.13741E-02   -0.28011E-02  4736   0.987E-01    0.419E-01
DAV:  50    -0.648290858476E+03   -0.72601E-03   -0.17612E-03  3224   0.726E-01    0.438E-01
DAV:  51    -0.648287892115E+03    0.29664E-02   -0.16164E-03  3504   0.167E+00    0.329E-01
DAV:  52    -0.648285971566E+03    0.19205E-02   -0.33851E-03  3856   0.158E+00    0.236E-01
DAV:  53    -0.648285531841E+03    0.43973E-03   -0.31348E-03  3584   0.769E-01    0.178E-01
DAV:  54    -0.648285493629E+03    0.38212E-04   -0.26193E-03  3664   0.335E-01    0.131E-01
DAV:  55    -0.648285502694E+03   -0.90648E-05   -0.34977E-04  2672   0.206E-01    0.125E-01
DAV:  56    -0.648285400338E+03    0.10236E-03   -0.77199E-05  2008   0.215E-01    0.113E-01
DAV:  57    -0.648285070675E+03    0.32966E-03   -0.14466E-03  3368   0.118E+00    0.634E-02
DAV:  58    -0.648285174215E+03   -0.10354E-03   -0.13507E-03  4216   0.247E-01    0.715E-02
DAV:  59    -0.648285213851E+03   -0.39636E-04   -0.17423E-04  2272   0.117E-01    0.789E-02
DAV:  60    -0.648285185424E+03    0.28427E-04   -0.24165E-05  1664   0.114E-01    0.712E-02
DAV:  61    -0.648285146562E+03    0.38862E-04   -0.98547E-05  2312   0.151E-01    0.602E-02
DAV:  62    -0.648285156161E+03   -0.95985E-05   -0.64862E-04  3328   0.516E-01    0.467E-02
DAV:  63    -0.648285161326E+03   -0.51653E-05   -0.25380E-04  3344   0.154E-01    0.400E-02
DAV:  64    -0.648285164979E+03   -0.36535E-05   -0.35018E-05  1616   0.124E-01
   1 F= -.64828516E+03 E0= -.64828516E+03  d E =-.367927E-29
```

This is critic2's table, with the atoms in order of atomic number. Volumes are in bohr³, each of 0.14818 Å³. The last column has the valence electrons in each basin, and the columns cp, ncp and mult, which label the sites, aren't used. Nor are Pop and Lap, the sums of the whole density and its Laplacian, which the cusps spoil.

```
* Integrated atomic properties
# Integrable properties 1 to 4
# Id   cp   ncp   Name  Z   mult     Volume            Pop             Lap          electrons
  1    1    1      S    16  --   1.78641510E+02  1.67624311E+01  3.56297503E-02  6.93307071E+00
  2    2    2      S    16  --   1.77081812E+02  1.65975515E+01  7.69330140E-02  6.92821430E+00
  3    3    3      S    16  --   1.86972369E+02  1.69607046E+01 -5.65475907E-02  6.88509567E+00
  4    4    4      S    16  --   1.78205295E+02  1.67696769E+01 -7.75954337E-02  6.92212674E+00
  5    5    5      Cl   17  --   2.07082658E+02  1.95745736E+01  1.86306125E-01  7.60339764E+00
  6    6    6      Cl   17  --   2.10729617E+02  1.76767716E+01 -2.05505187E-01  7.57245738E+00
  7    7    7      Cl   17  --   2.09708908E+02  1.71836758E+01  2.83781592E+00  7.59610685E+00
  8    8    8      Cl   17  --   2.00743578E+02  1.74697609E+01  9.14613242E-02  7.61183601E+00
  9    9    9      Cl   17  --   1.97583580E+02  1.72520807E+01  1.21986230E-01  7.57349136E+00
  10   10   10     Cl   17  --   1.98190945E+02  1.79871972E+01  2.21377882E-01  7.59602188E+00
  11   11   11     Cl   17  --   2.00265463E+02  1.75920456E+01  4.05777251E-02  7.60932864E+00
  12   12   12     Cl   17  --   1.97667989E+02  1.77431747E+01  7.52188536E-02  7.57213393E+00
  13   13   13     Cl   17  --   1.96342355E+02  1.73495367E+01 -2.90834804E-01  7.59860734E+00
  14   14   14     Cl   17  --   2.07571589E+02  1.97562332E+01 -2.17304210E-01  7.60680799E+00
  15   15   15     Cl   17  --   2.10667354E+02  1.75570279E+01  4.43673979E-01  7.57352966E+00
  16   16   16     Cl   17  --   2.08496498E+02  1.73683867E+01  1.93971199E-01  7.59530659E+00
  17   17   17     Zn   30  --   9.56850712E+01  2.84278633E+01  1.55948929E-01  1.11565287E+01
  18   18   18     Zn   30  --   9.79159784E+01  2.95009014E+01  1.14300024E-01  1.11685663E+01
  19   19   19     Zn   30  --   9.10483647E+01  2.78160374E+01 -1.87953616E-01  1.09785877E+01
  20   20   20     Zn   30  --   8.62374362E+01  2.93308339E+01 -4.90401559E-01  1.08482614E+01
  21   21   21     Zn   30  --   9.73640187E+01  2.97889310E+01 -8.02402352E-02  1.11955403E+01
  22   22   22     Zn   30  --   9.72921523E+01  2.84309759E+01 -7.76522925E-02  1.11921045E+01
  23   23   23     Zn   30  --   9.78238113E+01  2.88240229E+01  1.33803882E+00  1.11590637E+01
  24   24   24     Zn   30  --   9.10562731E+01  2.76217654E+01 -2.51806481E-02  1.09816319E+01
  25   25   25     Zn   30  --   8.56894076E+01  2.78198326E+01 -3.27356870E-02  1.08414940E+01
  26   26   26     Zn   30  --   9.44096847E+01  2.95255092E+01  4.98958021E-02  1.11242811E+01
  27   27   27     Zn   30  --   9.57694936E+01  2.86055525E+01  9.95059100E-02  1.11566157E+01
  28   28   28     Zn   30  --   9.77400980E+01  2.80567378E+01 -2.89083403E-02  1.11598088E+01
  29   29   29     Zn   30  --   9.34564292E+01  2.95461376E+01  5.31999411E-02  1.10079830E+01
  30   30   30     Zn   30  --   8.50374461E+01  2.80539555E+01 -2.65366709E-02  1.08361336E+01
  31   31   31     Zn   30  --   9.45666450E+01  2.90575408E+01  6.99740749E-02  1.11224087E+01
  32   32   32     Zn   30  --   9.42868915E+01  2.78745250E+01 -1.78021880E-01  1.11223721E+01
  33   33   33     Zn   30  --   9.77416747E+01  2.82928277E+01  6.16926161E-02  1.11620141E+01
  34   34   34     Zn   30  --   9.33386770E+01  3.01579088E+01 -1.35031721E-02  1.10092827E+01
  35   35   35     Zn   30  --   8.54644180E+01  2.80756932E+01  4.61120764E-03  1.08396336E+01
  36   36   36     Zn   30  --   9.74681594E+01  2.89752719E+01 -2.24045433E-02  1.11941151E+01
  37   37   37     Se   34  --   2.17802606E+02  3.46525127E+01  6.06644229E-01  6.63443986E+00
  38   38   38     Se   34  --   2.06164949E+02  3.39752442E+01 -2.45505900E-01  6.73885528E+00
  39   39   39     Se   34  --   2.02471833E+02  3.33554955E+01  2.33556203E-01  6.79802134E+00
  40   40   40     Se   34  --   2.01904203E+02  4.09946209E+01  1.20491389E-01  6.81376040E+00
  41   41   41     Se   34  --   2.01406709E+02  3.34609033E+01  1.06169646E-01  6.80378933E+00
  42   42   42     Se   34  --   2.12415990E+02  3.33766936E+01 -7.63451450E-02  6.64504287E+00
  43   43   43     Se   34  --   2.07901175E+02  4.97249580E+01  7.17509361E-03  6.74567970E+00
  44   44   44     Se   34  --   2.02879148E+02  3.34979722E+01 -8.08884580E-02  6.79935529E+00
  45   45   45     Se   34  --   2.01782408E+02  3.49893009E+01 -1.34076452E+00  6.80631964E+00
  46   46   46     Se   34  --   2.13438802E+02  3.31001317E+01  1.60194285E+00  6.64218905E+00
  47   47   47     Se   34  --   2.08587011E+02  3.39922444E+01 -6.18401259E-02  6.73895888E+00
  48   48   48     Se   34  --   2.01957723E+02  3.34397037E+01  1.48315998E-01  6.80312633E+00
  49   49   49     Se   34  --   2.01548159E+02  3.36736534E+01 -2.77179719E-02  6.81026480E+00
  50   50   50     Se   34  --   2.19198309E+02  4.47367494E+01  1.29305083E+00  6.63597292E+00
  51   51   51     Se   34  --   2.02290144E+02  3.46509614E+01 -1.70984324E-01  6.81029547E+00
  52   52   52     Se   34  --   2.00616686E+02  3.38505786E+01 -1.90319855E-01  6.80832527E+00
  53   53   53     Sb   51  --   1.67200792E+02  8.34343658E+01 -6.50498836E+00  1.39967937E+01
  54   54   54     Sb   51  --   1.64162594E+02  4.86896039E+01  1.26902258E-01  1.39322337E+01
  55   55   55     Sb   51  --   1.65009208E+02  4.96862214E+01  3.71181615E-01  1.40023611E+01
  56   56   56     Sb   51  --   1.65748485E+02  4.96665192E+01 -1.76868910E-01  1.40002550E+01
------------------------------------------------------------------------------------------------
  Sum                            8.99983058E+03  1.66233209E+03 -8.43351500E-11  5.04000000E+02
```

critic2 took 24.4 s, reading the grids included, with 16 threads (AMD EPYC).

The basins hold 504.000 of the cell's 504 valence electrons, and fill 1333.64 of its 1333.64 Å³. An atom's charge is the valence count that the calculation gives it, less the electrons N in its basin. Its radius is that of a sphere of the basin's volume.

| Site | Atoms | Fractional position | Valence | N | Charge (e) | Volume (Å³) | Radius (Å) |
| --- | --- | --- | --- | --- | --- | --- | --- |
| Zn1 | 1 | 0.903 0.711 0.637 | 12 | 11.156 | +0.844 | 14.18 | 1.50 |
| Zn2 | 1 | 0.977 0.736 0.380 | 12 | 11.169 | +0.831 | 14.51 | 1.51 |
| Zn3 | 1 | 0.395 0.185 0.765 | 12 | 10.979 | +1.021 | 13.49 | 1.48 |
| Zn4 | 1 | 0.336 0.665 0.989 | 12 | 10.848 | +1.152 | 12.78 | 1.45 |
| Zn5 | 1 | 0.440 0.220 0.509 | 12 | 11.195 | +0.805 | 14.43 | 1.51 |
| Zn6 | 1 | 0.412 0.457 0.639 | 12 | 11.192 | +0.808 | 14.42 | 1.51 |
| Zn7 | 1 | 0.478 0.479 0.376 | 12 | 11.159 | +0.841 | 14.50 | 1.51 |
| Zn8 | 1 | 0.879 0.945 0.765 | 12 | 10.982 | +1.018 | 13.49 | 1.48 |
| Zn9 | 1 | 0.335 0.393 0.987 | 12 | 10.841 | +1.159 | 12.70 | 1.45 |
| Zn10 | 1 | 0.945 0.963 0.509 | 12 | 11.124 | +0.876 | 13.99 | 1.49 |
| Zn11 | 1 | 0.906 0.200 0.641 | 12 | 11.157 | +0.843 | 14.19 | 1.50 |
| Zn12 | 1 | 0.954 0.234 0.376 | 12 | 11.160 | +0.840 | 14.48 | 1.51 |
| Zn13 | 1 | 0.379 0.693 0.770 | 12 | 11.008 | +0.992 | 13.85 | 1.49 |
| Zn14 | 1 | 0.836 0.167 0.987 | 12 | 10.836 | +1.164 | 12.60 | 1.44 |
| Zn15 | 1 | 0.445 0.730 0.509 | 12 | 11.122 | +0.878 | 14.01 | 1.50 |
| Zn16 | 1 | 0.433 0.955 0.638 | 12 | 11.122 | +0.878 | 13.97 | 1.49 |
| Zn17 | 1 | 0.452 0.976 0.381 | 12 | 11.162 | +0.838 | 14.48 | 1.51 |
| Zn18 | 1 | 0.887 0.442 0.769 | 12 | 11.009 | +0.991 | 13.83 | 1.49 |
| Zn19 | 1 | 0.339 0.939 0.988 | 12 | 10.840 | +1.160 | 12.66 | 1.45 |
| Zn20 | 1 | 0.946 0.472 0.509 | 12 | 11.194 | +0.806 | 14.44 | 1.51 |
| Sb1 | 1 | 0.125 0.562 0.214 | 15 | 13.997 | +1.003 | 24.78 | 1.81 |
| Sb2 | 1 | 0.627 0.312 0.218 | 15 | 13.932 | +1.068 | 24.33 | 1.80 |
| Sb3 | 1 | 0.125 0.061 0.214 | 15 | 14.002 | +0.998 | 24.45 | 1.80 |
| Sb4 | 1 | 0.625 0.811 0.214 | 15 | 14.000 | +1.000 | 24.56 | 1.80 |
| Se1 | 1 | 0.067 0.781 0.164 | 6 | 6.634 | -0.634 | 32.28 | 1.98 |
| Se2 | 1 | 0.279 0.138 0.317 | 6 | 6.739 | -0.739 | 30.55 | 1.94 |
| Se3 | 1 | 0.149 0.321 0.704 | 6 | 6.798 | -0.798 | 30.00 | 1.93 |
| Se4 | 1 | 0.178 0.084 0.575 | 6 | 6.814 | -0.814 | 29.92 | 1.93 |
| Se5 | 1 | 0.204 0.351 0.442 | 6 | 6.804 | -0.804 | 29.85 | 1.92 |
| Se6 | 1 | 0.570 0.032 0.165 | 6 | 6.645 | -0.645 | 31.48 | 1.96 |
| Se7 | 1 | 0.781 0.891 0.317 | 6 | 6.746 | -0.746 | 30.81 | 1.94 |
| Se8 | 1 | 0.648 0.576 0.705 | 6 | 6.799 | -0.799 | 30.06 | 1.93 |
| Se9 | 1 | 0.705 0.605 0.444 | 6 | 6.806 | -0.806 | 29.90 | 1.93 |
| Se10 | 1 | 0.068 0.284 0.168 | 6 | 6.642 | -0.642 | 31.63 | 1.96 |
| Se11 | 1 | 0.288 0.641 0.316 | 6 | 6.739 | -0.739 | 30.91 | 1.95 |
| Se12 | 1 | 0.151 0.826 0.702 | 6 | 6.803 | -0.803 | 29.93 | 1.93 |
| Se13 | 1 | 0.179 0.593 0.574 | 6 | 6.810 | -0.810 | 29.87 | 1.92 |
| Se14 | 1 | 0.572 0.532 0.167 | 6 | 6.636 | -0.636 | 32.48 | 1.98 |
| Se15 | 1 | 0.679 0.337 0.574 | 6 | 6.810 | -0.810 | 29.98 | 1.93 |
| Se16 | 1 | 0.704 0.097 0.444 | 6 | 6.808 | -0.808 | 29.73 | 1.92 |
| S1 | 1 | 0.679 0.840 0.573 | 6 | 6.933 | -0.933 | 26.47 | 1.85 |
| S2 | 1 | 0.204 0.850 0.446 | 6 | 6.928 | -0.928 | 26.24 | 1.84 |
| S3 | 1 | 0.778 0.387 0.317 | 6 | 6.885 | -0.885 | 27.71 | 1.88 |
| S4 | 1 | 0.650 0.071 0.703 | 6 | 6.922 | -0.922 | 26.41 | 1.85 |
| Cl1 | 1 | 0.114 0.563 0.828 | 7 | 7.603 | -0.603 | 30.69 | 1.94 |
| Cl2 | 1 | 0.121 0.808 0.936 | 7 | 7.572 | -0.572 | 31.23 | 1.95 |
| Cl3 | 1 | 0.097 0.523 0.043 | 7 | 7.596 | -0.596 | 31.08 | 1.95 |
| Cl4 | 1 | 0.622 0.307 0.824 | 7 | 7.612 | -0.612 | 29.75 | 1.92 |
| Cl5 | 1 | 0.606 0.055 0.929 | 7 | 7.574 | -0.574 | 29.28 | 1.91 |
| Cl6 | 1 | 0.575 0.275 0.048 | 7 | 7.596 | -0.596 | 29.37 | 1.91 |
| Cl7 | 1 | 0.124 0.058 0.823 | 7 | 7.609 | -0.609 | 29.68 | 1.92 |
| Cl8 | 1 | 0.094 0.290 0.928 | 7 | 7.572 | -0.572 | 29.29 | 1.91 |
| Cl9 | 1 | 0.070 0.044 0.048 | 7 | 7.599 | -0.599 | 29.09 | 1.91 |
| Cl10 | 1 | 0.624 0.813 0.825 | 7 | 7.607 | -0.607 | 30.76 | 1.94 |
| Cl11 | 1 | 0.576 0.537 0.935 | 7 | 7.574 | -0.574 | 31.22 | 1.95 |
| Cl12 | 1 | 0.552 0.794 0.044 | 7 | 7.595 | -0.595 | 30.90 | 1.95 |

For an error bar the charges were found again in r²SCAN with lighter settings: 500 eV, a 2×1×1 mesh, a grid of 80×160×300 points and no rVV10.

```
* Integrated atomic properties
# Integrable properties 1 to 4
# Id   cp   ncp   Name  Z   mult     Volume            Pop             Lap          electrons
  1    1    1      S    16  --   1.78809658E+02  1.66795199E+01  1.30102989E-04  6.93744672E+00
  2    2    2      S    16  --   1.77115574E+02  1.70013860E+01  7.27587571E-03  6.93100573E+00
  3    3    3      S    16  --   1.87167306E+02  1.77931780E+01  8.23470383E-02  6.89091667E+00
  4    4    4      S    16  --   1.78313492E+02  1.71510666E+01 -9.93780600E-02  6.92527175E+00
  5    5    5      Cl   17  --   2.07184567E+02  1.82406035E+01 -3.48127186E-01  7.60443233E+00
  6    6    6      Cl   17  --   2.10735035E+02  1.74708266E+01  1.15954770E-01  7.57211754E+00
  7    7    7      Cl   17  --   2.09847073E+02  1.79199093E+01  8.33008924E-01  7.59787997E+00
  8    8    8      Cl   17  --   2.00826959E+02  1.85212891E+01 -1.65434957E-01  7.61272663E+00
  9    9    9      Cl   17  --   1.97563191E+02  1.70470041E+01 -9.81100481E-02  7.57290863E+00
  10   10   10     Cl   17  --   1.98279026E+02  1.80998793E+01 -1.53025108E-01  7.59723584E+00
  11   11   11     Cl   17  --   2.00333685E+02  1.84340068E+01  1.94146168E-01  7.61022881E+00
  12   12   12     Cl   17  --   1.97656052E+02  1.69076299E+01 -4.54578663E-02  7.57152610E+00
  13   13   13     Cl   17  --   1.96436145E+02  1.72404754E+01  2.34622606E-01  7.59957058E+00
  14   14   14     Cl   17  --   2.07656513E+02  1.75390894E+01 -7.94628852E-02  7.60776642E+00
  15   15   15     Cl   17  --   2.10661797E+02  1.74468911E+01  1.24298077E-03  7.57306383E+00
  16   16   16     Cl   17  --   2.08637800E+02  1.99000669E+01 -1.20837305E-01  7.59698308E+00
  17   17   17     Zn   30  --   9.54865488E+01  3.04103545E+01 -2.34093909E-03  1.11514883E+01
  18   18   18     Zn   30  --   9.77136561E+01  3.05869037E+01  2.05657982E-01  1.11632068E+01
  19   19   19     Zn   30  --   9.09240899E+01  2.74323875E+01  4.72166805E-02  1.09763318E+01
  20   20   20     Zn   30  --   8.62554678E+01  2.78352754E+01  3.18877250E-01  1.08487409E+01
  21   21   21     Zn   30  --   9.71688844E+01  2.91004616E+01 -1.32073949E-02  1.11907484E+01
  22   22   22     Zn   30  --   9.70705685E+01  3.06820340E+01  3.99352201E-02  1.11866702E+01
  23   23   23     Zn   30  --   9.76328941E+01  2.90198556E+01 -8.59223002E-02  1.11538910E+01
  24   24   24     Zn   30  --   9.09387775E+01  2.77330572E+01 -2.92856028E-02  1.09794683E+01
  25   25   25     Zn   30  --   8.56841781E+01  3.12523020E+01 -2.94074572E-02  1.08419245E+01
  26   26   26     Zn   30  --   9.42519035E+01  2.81223057E+01  2.01505815E-02  1.11200569E+01
  27   27   27     Zn   30  --   9.55683130E+01  2.80018701E+01 -6.21157282E-02  1.11517135E+01
  28   28   28     Zn   30  --   9.75502906E+01  2.80569555E+01  2.75063643E-02  1.11547050E+01
  29   29   29     Zn   30  --   9.33099413E+01  2.98970082E+01  7.03801700E-03  1.10055678E+01
  30   30   30     Zn   30  --   8.50009458E+01  2.88170293E+01  4.68580955E-02  1.08367899E+01
  31   31   31     Zn   30  --   9.44056806E+01  2.80006916E+01  2.04689013E-02  1.11180910E+01
  32   32   32     Zn   30  --   9.41218794E+01  2.77601257E+01  7.66604400E-02  1.11178661E+01
  33   33   33     Zn   30  --   9.75687505E+01  2.98672576E+01 -1.42791089E-02  1.11566902E+01
  34   34   34     Zn   30  --   9.31890620E+01  2.81872469E+01  2.27345675E-02  1.10066595E+01
  35   35   35     Zn   30  --   8.54680114E+01  2.78595081E+01  4.22400815E-02  1.08401613E+01
  36   36   36     Zn   30  --   9.72696245E+01  2.76867699E+01 -5.05414377E-02  1.11894620E+01
  37   37   37     Se   34  --   2.17837792E+02  3.53153074E+01  2.62680418E-01  6.63109930E+00
  38   38   38     Se   34  --   2.06500524E+02  3.47000559E+01 -9.47213027E-02  6.74892325E+00
  39   39   39     Se   34  --   2.02655153E+02  3.37191174E+01  3.34338887E-02  6.80327860E+00
  40   40   40     Se   34  --   2.02157253E+02  3.32359871E+01  3.16386358E-02  6.82067847E+00
  41   41   41     Se   34  --   2.01528266E+02  3.35326511E+01  2.24825339E-01  6.80865566E+00
  42   42   42     Se   34  --   2.12529265E+02  3.30763017E+01 -2.75785472E-01  6.64307691E+00
  43   43   43     Se   34  --   2.08213391E+02  3.32546522E+01 -7.94217513E-02  6.75501043E+00
  44   44   44     Se   34  --   2.03073295E+02  3.40424687E+01 -3.04894713E-01  6.80506744E+00
  45   45   45     Se   34  --   2.01891977E+02  3.35063835E+01 -1.42327506E-01  6.81097340E+00
  46   46   46     Se   34  --   2.13495826E+02  3.30326119E+01 -1.73898819E+00  6.63822952E+00
  47   47   47     Se   34  --   2.09032350E+02  3.34612160E+01 -3.01400621E-01  6.75172737E+00
  48   48   48     Se   34  --   2.02145526E+02  3.58512054E+01  3.24298608E-01  6.80869347E+00
  49   49   49     Se   34  --   2.01800592E+02  3.44109361E+01 -1.10505329E-01  6.81683666E+00
  50   50   50     Se   34  --   2.19218564E+02  3.74728781E+01 -1.63590729E+00  6.63269030E+00
  51   51   51     Se   34  --   2.02551609E+02  3.37116579E+01  9.59168397E-02  6.81712326E+00
  52   52   52     Se   34  --   2.00717834E+02  3.33147828E+01 -4.71851749E-02  6.81289055E+00
  53   53   53     Sb   51  --   1.66779505E+02  7.46260168E+01  1.93788500E+00  1.39887318E+01
  54   54   54     Sb   51  --   1.63902868E+02  4.84296417E+01  1.68654653E-01  1.39276518E+01
  55   55   55     Sb   51  --   1.64551399E+02  5.07467173E+01  4.84279325E-01  1.39926423E+01
  56   56   56     Sb   51  --   1.65444254E+02  5.24116248E+01  2.20385381E-01  1.39946955E+01
------------------------------------------------------------------------------------------------
  Sum                            8.99983058E+03  1.63155444E+03 -4.79985496E-12  5.03999990E+02
```

critic2 took 15.5 s, reading the grids included, with 16 threads (AMD EPYC).

Then they were found with those settings in the hybrid HSE06.

```
       N       E                     dE             d eps       ncg     rms          rms(c)
DAV:   1    -0.215694125670E+03   -0.21569E+03   -0.72987E+00  2224   0.463E+01    0.265E+00
DAV:   2    -0.215976362120E+03   -0.28224E+00   -0.28405E+00  2224   0.744E+00    0.244E+00
DAV:   3    -0.215968365601E+03    0.79965E-02   -0.18694E-01  1904   0.465E+00    0.196E+00
DAV:   4    -0.215965507429E+03    0.28582E-02   -0.55216E-02  1568   0.186E+00    0.147E+00
DAV:   5    -0.215966101974E+03   -0.59455E-03   -0.26836E-02  2008   0.850E-01    0.111E+00
DAV:   6    -0.215965919967E+03    0.18201E-03   -0.14470E-03   728   0.531E-01    0.840E-01
DAV:   7    -0.215965687838E+03    0.23213E-03   -0.95549E-04   704   0.415E-01    0.636E-01
DAV:   8    -0.215965592743E+03    0.95095E-04   -0.91019E-04   680   0.404E-01    0.484E-01
DAV:   9    -0.215965586274E+03    0.64689E-05   -0.91390E-04   680   0.402E-01    0.368E-01
DAV:  10    -0.215965629078E+03   -0.42805E-04   -0.91392E-04   680   0.399E-01    0.282E-01
DAV:  11    -0.215965696271E+03   -0.67192E-04   -0.88073E-04   656   0.398E-01    0.216E-01
DAV:  12    -0.215965772945E+03   -0.76674E-04   -0.84114E-04   656   0.384E-01    0.167E-01
DAV:  13    -0.215965848570E+03   -0.75625E-04   -0.76716E-04   632   0.376E-01    0.130E-01
DAV:  14    -0.215965919645E+03   -0.71075E-04   -0.70293E-04   632   0.356E-01
   1 F= -.21596592E+03 E0= -.21596592E+03  d E =-.576203E-18
```

```
* Integrated atomic properties
# Integrable properties 1 to 4
# Id   cp   ncp   Name  Z   mult     Volume            Pop             Lap          electrons
  1    1    1      S    16  --   1.79504738E+02  1.66912047E+01 -2.73457343E-02  6.94905943E+00
  2    2    2      S    16  --   1.77829467E+02  1.70136589E+01  1.69711205E-03  6.94319779E+00
  3    3    3      S    16  --   1.87858398E+02  1.78105316E+01  9.80834327E-02  6.90806744E+00
  4    4    4      S    16  --   1.79038651E+02  1.71619943E+01 -9.42652151E-02  6.93619970E+00
  5    5    5      Cl   17  --   2.07626041E+02  1.82462950E+01 -3.93330492E-01  7.61040309E+00
  6    6    6      Cl   17  --   2.11227608E+02  1.74757086E+01  7.59548056E-02  7.57695039E+00
  7    7    7      Cl   17  --   2.10200049E+02  1.79255538E+01  1.75459248E+00  7.60341993E+00
  8    8    8      Cl   17  --   2.01286180E+02  1.85273787E+01 -1.88849255E-01  7.61906150E+00
  9    9    9      Cl   17  --   1.98046381E+02  1.70516526E+01 -1.14336092E-01  7.57764923E+00
  10   10   10     Cl   17  --   1.98582834E+02  1.81049328E+01 -6.34289326E-02  7.60228539E+00
  11   11   11     Cl   17  --   2.00803700E+02  1.84399143E+01  2.01334280E-01  7.61631947E+00
  12   12   12     Cl   17  --   1.98134426E+02  1.69122326E+01 -5.07716387E-02  7.57626236E+00
  13   13   13     Cl   17  --   1.96740160E+02  1.72456320E+01  1.32719382E-01  7.60471624E+00
  14   14   14     Cl   17  --   2.08114781E+02  1.75449672E+01 -7.15818160E-02  7.61381869E+00
  15   15   15     Cl   17  --   2.11180887E+02  1.74518752E+01  2.98229770E-02  7.57806772E+00
  16   16   16     Cl   17  --   2.08997278E+02  1.99058589E+01  4.56116897E-02  7.60266395E+00
  17   17   17     Zn   30  --   9.45082699E+01  3.03968200E+01 -1.03362345E-02  1.11384909E+01
  18   18   18     Zn   30  --   9.66003309E+01  3.05722537E+01  1.86369818E-01  1.11490466E+01
  19   19   19     Zn   30  --   8.99057764E+01  2.74196034E+01  5.69226411E-02  1.09638153E+01
  20   20   20     Zn   30  --   8.51577102E+01  2.78255414E+01  2.82707872E-01  1.08389899E+01
  21   21   21     Zn   30  --   9.61367710E+01  2.90864023E+01 -2.48595443E-02  1.11772124E+01
  22   22   22     Zn   30  --   9.60467353E+01  3.06679448E+01  3.49224789E-02  1.11731799E+01
  23   23   23     Zn   30  --   9.65046703E+01  2.90055970E+01 -1.19119216E-01  1.11400817E+01
  24   24   24     Zn   30  --   8.99367872E+01  2.77207366E+01 -3.37439144E-02  1.09674399E+01
  25   25   25     Zn   30  --   8.46839998E+01  3.12424592E+01 -4.03475214E-02  1.08322030E+01
  26   26   26     Zn   30  --   9.32902131E+01  2.81091292E+01  1.85148579E-02  1.11072094E+01
  27   27   27     Zn   30  --   9.45837436E+01  2.79882454E+01 -6.59916570E-02  1.11385016E+01
  28   28   28     Zn   30  --   9.63876033E+01  2.80422279E+01  3.33300678E-02  1.11404056E+01
  29   29   29     Zn   30  --   9.22288710E+01  2.98835786E+01  2.33695774E-02  1.09924797E+01
  30   30   30     Zn   30  --   8.40734644E+01  2.88078679E+01  5.73852855E-02  1.08277278E+01
  31   31   31     Zn   30  --   9.34350504E+01  2.79873602E+01  1.94961416E-02  1.11050941E+01
  32   32   32     Zn   30  --   9.31697077E+01  2.77469416E+01  7.74155239E-02  1.11050208E+01
  33   33   33     Zn   30  --   9.63936472E+01  2.98522391E+01 -8.02952081E-03  1.11421305E+01
  34   34   34     Zn   30  --   9.21033131E+01  2.81736907E+01  1.70445000E-03  1.09934101E+01
  35   35   35     Zn   30  --   8.44587270E+01  2.78497755E+01  2.70076584E-02  1.08304281E+01
  36   36   36     Zn   30  --   9.62253545E+01  2.76724415E+01 -5.99505629E-02  1.11756090E+01
  37   37   37     Se   34  --   2.18891642E+02  3.53362012E+01  1.90544534E-01  6.65147225E+00
  38   38   38     Se   34  --   2.07698079E+02  3.47194519E+01 -1.17033481E-01  6.76762272E+00
  39   39   39     Se   34  --   2.03818076E+02  3.37332195E+01  5.21292089E-02  6.81692760E+00
  40   40   40     Se   34  --   2.03287493E+02  3.32502977E+01  4.41062227E-02  6.83444552E+00
  41   41   41     Se   34  --   2.02677815E+02  3.35481913E+01  2.39989332E-01  6.82362216E+00
  42   42   42     Se   34  --   2.13597221E+02  3.30975541E+01 -2.74634621E-01  6.66379130E+00
  43   43   43     Se   34  --   2.09380832E+02  3.32742042E+01 -9.12451440E-02  6.77387470E+00
  44   44   44     Se   34  --   2.04226815E+02  3.40564850E+01 -2.65982216E-01  6.81859725E+00
  45   45   45     Se   34  --   2.03063738E+02  3.35218594E+01 -6.95664617E-02  6.82587630E+00
  46   46   46     Se   34  --   2.14577227E+02  3.30539376E+01 -1.65629112E+00  6.65903845E+00
  47   47   47     Se   34  --   2.10247089E+02  3.34806211E+01 -3.38005366E-01  6.77052981E+00
  48   48   48     Se   34  --   2.03331714E+02  3.58653022E+01  3.40790013E-01  6.82225282E+00
  49   49   49     Se   34  --   2.02892502E+02  3.44252001E+01 -1.11212571E-01  6.83053025E+00
  50   50   50     Se   34  --   2.20302444E+02  3.74940802E+01 -1.40765343E+00  6.65342151E+00
  51   51   51     Se   34  --   2.03628985E+02  3.37261499E+01  1.01704289E-01  6.83107808E+00
  52   52   52     Se   34  --   2.01896444E+02  3.33305607E+01 -3.73884601E-02  6.82803940E+00
  53   53   53     Sb   51  --   1.65479009E+02  7.45932808E+01  6.82728064E-01  1.39566849E+01
  54   54   54     Sb   51  --   1.62540352E+02  4.83952361E+01  1.98229050E-01  1.38937808E+01
  55   55   55     Sb   51  --   1.63229708E+02  5.07141089E+01  5.86893948E-01  1.39604153E+01
  56   56   56     Sb   51  --   1.64061075E+02  5.23779177E+01  1.39223025E-01  1.39613701E+01
------------------------------------------------------------------------------------------------
  Sum                            8.99983058E+03  1.63155411E+03 -1.06340770E-11  5.03999990E+02
```

The error bar is the root of the sum of the squares of the two changes in each element's mean. It covers the settings and the choice between these two functionals, and not the choice of how to divide space.

| Element | First run (e) | Lighter settings (e) | HSE06 (e) | ± |
| --- | --- | --- | --- | --- |
| Zn | +0.937 | +0.940 | +0.953 | 0.013 |
| Sb | +1.017 | +1.024 | +1.057 | 0.034 |
| Se | -0.752 | -0.757 | -0.773 | 0.017 |
| S | -0.917 | -0.921 | -0.934 | 0.014 |
| Cl | -0.592 | -0.593 | -0.598 | 0.005 |

Hirshfeld's rule divides space otherwise. It shares the density at each point among the atoms in proportion to their free, neutral densities, and usually gives smaller charges. Here it was applied to the smooth valence density of the first run.

```
* Integrated atomic properties
# Integrable properties 1 to 4
# Id   cp   ncp   Name  Z   mult     Volume            Pop             Lap          electrons
  1    1    1      S    16  --   1.37729736E+02  1.60561395E+01 -2.16250056E-01  6.22887496E+00
  2    2    2      S    16  --   1.37136985E+02  1.58949218E+01 -2.02369347E-01  6.22764530E+00
  3    3    3      S    16  --   1.47084920E+02  1.62995587E+01 -4.67938967E-01  6.22527804E+00
  4    4    4      S    16  --   1.38088455E+02  1.60680037E+01 -1.60492226E-01  6.22274273E+00
  5    5    5      Cl   17  --   1.73129354E+02  1.91570119E+01 -6.03578280E-01  7.18630892E+00
  6    6    6      Cl   17  --   1.80432633E+02  1.72661163E+01 -4.91979327E-01  7.16243399E+00
  7    7    7      Cl   17  --   1.75351273E+02  1.67462894E+01 -6.09051662E-01  7.15929150E+00
  8    8    8      Cl   17  --   1.67158807E+02  1.70508709E+01 -6.14561382E-01  7.19342552E+00
  9    9    9      Cl   17  --   1.66256117E+02  1.68310316E+01 -5.16192034E-01  7.15304935E+00
  10   10   10     Cl   17  --   1.63266551E+02  1.75403299E+01 -6.38503164E-01  7.14968336E+00
  11   11   11     Cl   17  --   1.67101125E+02  1.71736136E+01 -6.08992352E-01  7.19139834E+00
  12   12   12     Cl   17  --   1.66468732E+02  1.73224162E+01 -5.18161416E-01  7.15198595E+00
  13   13   13     Cl   17  --   1.61408383E+02  1.68988861E+01 -6.49516767E-01  7.14849102E+00
  14   14   14     Cl   17  --   1.73605955E+02  1.93399816E+01 -6.12476253E-01  7.19101828E+00
  15   15   15     Cl   17  --   1.80222741E+02  1.71458372E+01 -4.96904881E-01  7.16297347E+00
  16   16   16     Cl   17  --   1.74298262E+02  1.69297743E+01 -6.13500328E-01  7.15724230E+00
  17   17   17     Zn   30  --   1.33218244E+02  2.90565392E+01  1.41780591E-01  1.17669154E+01
  18   18   18     Zn   30  --   1.35924675E+02  3.01223205E+01  1.48170869E-01  1.17713743E+01
  19   19   19     Zn   30  --   1.41803816E+02  2.85529368E+01  6.19252408E-01  1.17080229E+01
  20   20   20     Zn   30  --   1.50912518E+02  3.01577611E+01  9.76252653E-01  1.16738926E+01
  21   21   21     Zn   30  --   1.33558616E+02  3.03906457E+01  1.10858048E-01  1.17733835E+01
  22   22   22     Zn   30  --   1.33692055E+02  2.90329721E+01  1.18033745E-01  1.17701773E+01
  23   23   23     Zn   30  --   1.36434573E+02  2.94488692E+01  1.29264302E-01  1.17660355E+01
  24   24   24     Zn   30  --   1.42263045E+02  2.83589698E+01  6.17193338E-01  1.17113391E+01
  25   25   25     Zn   30  --   1.47436744E+02  2.86472852E+01  1.01717061E+00  1.16677054E+01
  26   26   26     Zn   30  --   1.33240443E+02  3.01789128E+01  1.65082793E-01  1.17647920E+01
  27   27   27     Zn   30  --   1.33373320E+02  2.92332372E+01  1.51003043E-01  1.17659157E+01
  28   28   28     Zn   30  --   1.35772268E+02  2.86810650E+01  1.34809652E-01  1.17662856E+01
  29   29   29     Zn   30  --   1.44483485E+02  3.02582125E+01  6.08066949E-01  1.17072023E+01
  30   30   30     Zn   30  --   1.46527906E+02  2.88842871E+01  1.01875429E+00  1.16652165E+01
  31   31   31     Zn   30  --   1.33505932E+02  2.97105734E+01  1.66099757E-01  1.17625581E+01
  32   32   32     Zn   30  --   1.33015282E+02  2.85280435E+01  1.81189941E-01  1.17629057E+01
  33   33   33     Zn   30  --   1.35120469E+02  2.89163311E+01  1.51539577E-01  1.17677726E+01
  34   34   34     Zn   30  --   1.44213090E+02  3.08686266E+01  5.96787626E-01  1.17070562E+01
  35   35   35     Zn   30  --   1.47220219E+02  2.89040824E+01  1.01191047E+00  1.16667952E+01
  36   36   36     Zn   30  --   1.33852248E+02  2.95764402E+01  1.12628387E-01  1.17714331E+01
  37   37   37     Se   34  --   1.91198751E+02  3.41927947E+01 -5.56351008E-01  6.19055744E+00
  38   38   38     Se   34  --   1.72366750E+02  3.34299442E+01 -3.84496676E-01  6.21394902E+00
  39   39   39     Se   34  --   1.67079187E+02  3.27618396E+01 -5.60085639E-02  6.22871828E+00
  40   40   40     Se   34  --   1.65348478E+02  4.03926221E+01 -1.44109332E-01  6.23553462E+00
  41   41   41     Se   34  --   1.65682368E+02  3.28653251E+01 -1.12978695E-01  6.23168759E+00
  42   42   42     Se   34  --   1.86258463E+02  3.29163676E+01 -5.58689977E-01  6.20041481E+00
  43   43   43     Se   34  --   1.73459843E+02  4.91794229E+01 -4.50475700E-01  6.22002883E+00
  44   44   44     Se   34  --   1.67218272E+02  3.29031799E+01 -6.16887687E-02  6.22872756E+00
  45   45   45     Se   34  --   1.65878489E+02  3.43928856E+01 -1.18880353E-01  6.23335142E+00
  46   46   46     Se   34  --   1.87264712E+02  3.26382850E+01 -5.62656518E-01  6.19625794E+00
  47   47   47     Se   34  --   1.73956068E+02  3.34466352E+01 -3.72074688E-01  6.21386862E+00
  48   48   48     Se   34  --   1.66462939E+02  3.28445174E+01 -6.60089327E-02  6.23214603E+00
  49   49   49     Se   34  --   1.65209957E+02  3.30726617E+01 -1.06760399E-01  6.23327767E+00
  50   50   50     Se   34  --   1.92889695E+02  4.42736926E+01 -5.99769550E-01  6.18882251E+00
  51   51   51     Se   34  --   1.65698734E+02  3.40496098E+01 -1.20600447E-01  6.23263302E+00
  52   52   52     Se   34  --   1.64943369E+02  3.32533222E+01 -1.22171041E-01  6.23431694E+00
  53   53   53     Sb   51  --   2.12871260E+02  8.41751300E+01  1.03874758E+00  1.47144043E+01
  54   54   54     Sb   51  --   2.11189051E+02  4.94813979E+01  1.08168333E+00  1.47069505E+01
  55   55   55     Sb   51  --   2.09423879E+02  5.04276043E+01  1.05089379E+00  1.47198008E+01
  56   56   56     Sb   51  --   2.11121342E+02  5.04059551E+01  1.06701533E+00  1.47159297E+01
------------------------------------------------------------------------------------------------
  Sum                            8.99983058E+03  1.66233209E+03  1.26475541E-09  5.04000000E+02
```

critic2 took 25.5 s, reading the grids included, with 16 threads (AMD EPYC).

| Element | Valence | Mean N | Hirshfeld charge (e) | Bader charge (e) |
| --- | --- | --- | --- | --- |
| Zn | 12 | 11.736 | +0.264 | +0.937 |
| Sb | 15 | 14.714 | +0.286 | +1.017 |
| Se | 6 | 6.220 | -0.220 | -0.752 |
| S | 6 | 6.226 | -0.226 | -0.917 |
| Cl | 7 | 7.167 | -0.167 | -0.592 |

The nominal charges are oxidation states that were assumed with the composition, and not calculated, so they need not be this structure's. Against them the mean Bader charges are Zn +0.94 for +2 (47%), Sb +1.02 for +3 (34%), Se -0.75 for -2 (38%), S -0.92 for -2 (46%) and Cl -0.59 for -1 (59%).

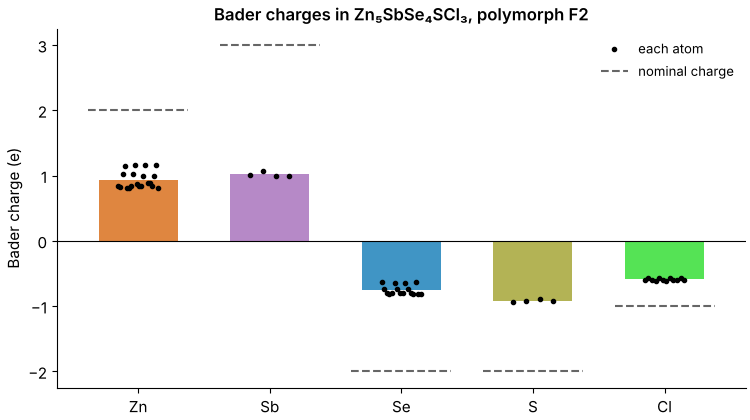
Ordering F2-207 (P1). The Bader charge of each atom (dots) and each element's mean (bars), with the assumed nominal charges (dashed).

Neighbours are pairs with no third atom in the sphere that they span, and within 1.2 times either atom's nearest distance, with each distance scaled by the two covalent radii. A contact with under a fifth of the density of the densest one between the same elements is left out, as is one whose line dips twice. Along each pair's straight line the density of all electrons was interpolated, and its least value found. That lies close to the bond critical point of an unbent bond. It is low where closed shells touch, and higher where electrons are shared. Its place divides the distance into two radii.

| Pair | Distance (Å) | In the cell | Least density (e/Å³) | First radius (Å) | Second radius (Å) |
| --- | --- | --- | --- | --- | --- |
| Sb2–S3 | 2.514 | 1 | 0.513 | 1.21 | 1.31 |
| Zn8–S4 | 2.316 | 1 | 0.500 | 1.04 | 1.27 |
| Zn3–S4 | 2.318 | 1 | 0.497 | 1.04 | 1.27 |
| Zn7–S3 | 2.319 | 1 | 0.493 | 1.04 | 1.28 |
| Zn12–S3 | 2.320 | 1 | 0.492 | 1.04 | 1.28 |
| Zn17–S2 | 2.320 | 1 | 0.497 | 1.04 | 1.28 |
| Zn1–S1 | 2.332 | 1 | 0.484 | 1.05 | 1.28 |
| Zn10–S2 | 2.334 | 1 | 0.482 | 1.05 | 1.28 |
| Zn15–S2 | 2.336 | 1 | 0.480 | 1.05 | 1.28 |
| Zn11–S4 | 2.338 | 1 | 0.477 | 1.05 | 1.29 |
| Zn16–S1 | 2.339 | 1 | 0.478 | 1.05 | 1.29 |
| Zn16–S4 | 2.349 | 1 | 0.467 | 1.06 | 1.29 |
| Zn10–S1 | 2.353 | 1 | 0.463 | 1.06 | 1.29 |
| Zn15–S1 | 2.354 | 1 | 0.463 | 1.06 | 1.29 |
| Zn2–S2 | 2.383 | 1 | 0.435 | 1.07 | 1.31 |
| Zn9–Cl8 | 2.264 | 1 | 0.506 | 1.02 | 1.25 |
| Zn19–Cl5 | 2.265 | 1 | 0.505 | 1.02 | 1.25 |
| Zn14–Cl8 | 2.275 | 1 | 0.494 | 1.02 | 1.25 |
| Zn14–Cl5 | 2.276 | 1 | 0.493 | 1.02 | 1.25 |
| Zn9–Cl6 | 2.278 | 1 | 0.490 | 1.03 | 1.25 |
| Zn19–Cl9 | 2.278 | 1 | 0.489 | 1.03 | 1.25 |
| Zn4–Cl2 | 2.279 | 1 | 0.494 | 1.03 | 1.25 |
| Zn4–Cl11 | 2.282 | 1 | 0.490 | 1.03 | 1.26 |
| Zn14–Cl6 | 2.285 | 1 | 0.482 | 1.03 | 1.26 |
| Zn14–Cl9 | 2.288 | 1 | 0.479 | 1.03 | 1.26 |
| Zn4–Cl3 | 2.291 | 1 | 0.480 | 1.03 | 1.26 |
| Zn4–Cl12 | 2.292 | 1 | 0.479 | 1.03 | 1.26 |
| Zn9–Cl11 | 2.294 | 1 | 0.479 | 1.03 | 1.26 |
| Zn19–Cl2 | 2.296 | 1 | 0.477 | 1.03 | 1.26 |
| Zn19–Cl12 | 2.310 | 1 | 0.462 | 1.04 | 1.27 |
| Zn9–Cl3 | 2.312 | 1 | 0.460 | 1.04 | 1.27 |
| Zn18–Cl1 | 2.327 | 1 | 0.441 | 1.05 | 1.28 |
| Zn8–Cl10 | 2.330 | 1 | 0.438 | 1.05 | 1.28 |
| Zn13–Cl1 | 2.330 | 1 | 0.439 | 1.05 | 1.28 |
| Zn3–Cl7 | 2.332 | 1 | 0.436 | 1.05 | 1.28 |
| Zn8–Cl7 | 2.332 | 1 | 0.436 | 1.05 | 1.28 |
| Zn3–Cl4 | 2.335 | 1 | 0.433 | 1.05 | 1.28 |
| Zn13–Cl10 | 2.338 | 1 | 0.430 | 1.05 | 1.29 |
| Zn18–Cl4 | 2.340 | 1 | 0.428 | 1.05 | 1.29 |
| Sb3–Se2 | 2.629 | 1 | 0.471 | 1.26 | 1.37 |
| Sb1–Se11 | 2.632 | 1 | 0.467 | 1.26 | 1.37 |
| Sb1–Se1 | 2.643 | 1 | 0.461 | 1.27 | 1.37 |
| Sb4–Se7 | 2.645 | 1 | 0.458 | 1.27 | 1.38 |
| Sb2–Se10 | 2.647 | 1 | 0.458 | 1.27 | 1.38 |
| Sb4–Se1 | 2.648 | 1 | 0.457 | 1.27 | 1.38 |
| Sb3–Se10 | 2.649 | 1 | 0.456 | 1.27 | 1.38 |
| Sb3–Se6 | 2.649 | 1 | 0.456 | 1.27 | 1.38 |
| Sb1–Se14 | 2.651 | 1 | 0.456 | 1.27 | 1.38 |
| Sb2–Se14 | 2.651 | 1 | 0.455 | 1.27 | 1.38 |
| Sb4–Se6 | 2.652 | 1 | 0.454 | 1.27 | 1.38 |
| Zn8–Se12 | 2.414 | 1 | 0.461 | 1.09 | 1.33 |
| Zn3–Se3 | 2.417 | 1 | 0.458 | 1.09 | 1.33 |
| Zn18–Se3 | 2.417 | 1 | 0.457 | 1.09 | 1.33 |
| Zn13–Se12 | 2.420 | 1 | 0.454 | 1.09 | 1.33 |
| Zn13–Se8 | 2.421 | 1 | 0.454 | 1.09 | 1.33 |
| Zn18–Se8 | 2.421 | 1 | 0.454 | 1.09 | 1.33 |
| Zn2–Se9 | 2.423 | 1 | 0.452 | 1.09 | 1.33 |
| Zn1–Se13 | 2.427 | 1 | 0.448 | 1.07 | 1.36 |
| Zn5–Se5 | 2.427 | 1 | 0.448 | 1.09 | 1.33 |
| Zn20–Se5 | 2.427 | 1 | 0.448 | 1.09 | 1.33 |
| Zn6–Se13 | 2.428 | 1 | 0.446 | 1.09 | 1.34 |
| Zn6–Se15 | 2.428 | 1 | 0.447 | 1.07 | 1.36 |
| Zn20–Se9 | 2.428 | 1 | 0.447 | 1.09 | 1.34 |
| Zn5–Se16 | 2.430 | 1 | 0.445 | 1.09 | 1.34 |
| Zn2–Se11 | 2.432 | 1 | 0.441 | 1.09 | 1.34 |
| Zn7–Se11 | 2.432 | 1 | 0.440 | 1.09 | 1.34 |
| Zn7–Se5 | 2.432 | 1 | 0.444 | 1.09 | 1.34 |
| Zn20–Se13 | 2.432 | 1 | 0.442 | 1.07 | 1.36 |
| Zn12–Se2 | 2.433 | 1 | 0.441 | 1.09 | 1.34 |
| Zn16–Se4 | 2.433 | 1 | 0.443 | 1.07 | 1.36 |
| Zn11–Se15 | 2.434 | 1 | 0.442 | 1.07 | 1.36 |
| Zn12–Se16 | 2.436 | 1 | 0.441 | 1.07 | 1.36 |
| Zn6–Se8 | 2.437 | 1 | 0.439 | 1.07 | 1.36 |
| Zn11–Se4 | 2.437 | 1 | 0.439 | 1.07 | 1.36 |
| Zn17–Se2 | 2.437 | 1 | 0.437 | 1.10 | 1.34 |
| Zn2–Se7 | 2.438 | 1 | 0.437 | 1.10 | 1.34 |
| Zn5–Se15 | 2.439 | 1 | 0.436 | 1.07 | 1.37 |
| Zn6–Se3 | 2.439 | 1 | 0.437 | 1.07 | 1.37 |
| Zn5–Se4 | 2.440 | 1 | 0.436 | 1.07 | 1.37 |
| Zn10–Se16 | 2.441 | 1 | 0.436 | 1.07 | 1.37 |
| Zn15–Se9 | 2.441 | 1 | 0.436 | 1.07 | 1.37 |
| Zn11–Se3 | 2.444 | 1 | 0.433 | 1.08 | 1.37 |
| Zn17–Se7 | 2.444 | 1 | 0.432 | 1.10 | 1.34 |
| Zn1–Se8 | 2.446 | 1 | 0.431 | 1.08 | 1.37 |
| Zn10–Se4 | 2.447 | 1 | 0.430 | 1.08 | 1.37 |
| Zn1–Se12 | 2.448 | 1 | 0.430 | 1.08 | 1.37 |
| Zn15–Se13 | 2.449 | 1 | 0.428 | 1.08 | 1.37 |
| Zn16–Se12 | 2.450 | 1 | 0.428 | 1.08 | 1.37 |
| Zn20–Se15 | 2.450 | 1 | 0.427 | 1.08 | 1.37 |
| Zn17–Se16 | 2.480 | 1 | 0.403 | 1.09 | 1.39 |
| Zn12–Se5 | 2.485 | 1 | 0.399 | 1.09 | 1.39 |
| Zn7–Se9 | 2.486 | 1 | 0.398 | 1.09 | 1.39 |

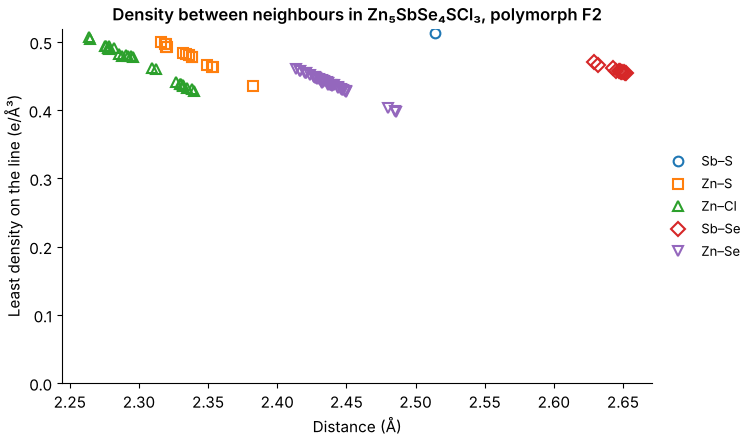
Ordering F2-207 (P1). The least electron density on the straight line between each pair of neighbours, against their distance.

This is the density in e/Å³ along the densest contact of each pair of elements, against the share of the way from the first atom to the second.

| Share | Sb–S, 2.51 Å | Zn–S, 2.32 Å | Zn–Cl, 2.26 Å | Sb–Se, 2.63 Å | Zn–Se, 2.41 Å |
| --- | --- | --- | --- | --- | --- |
| 0.15 | 26.5 | 29.5 | 31.4 | 24.5 | 26.2 |
| 0.20 | 12.3 | 10.9 | 11.9 | 10.3 | 9.12 |
| 0.25 | 4.63 | 3.92 | 4.38 | 3.71 | 3.2 |
| 0.30 | 1.85 | 1.59 | 1.77 | 1.49 | 1.31 |
| 0.35 | 0.926 | 0.811 | 0.873 | 0.786 | 0.692 |
| 0.40 | 0.62 | 0.555 | 0.572 | 0.549 | 0.498 |
| 0.45 | 0.524 | 0.5 | 0.506 | 0.479 | 0.461 |
| 0.50 | 0.52 | 0.54 | 0.556 | 0.476 | 0.502 |
| 0.55 | 0.579 | 0.649 | 0.696 | 0.526 | 0.601 |
| 0.60 | 0.697 | 0.814 | 0.921 | 0.628 | 0.755 |
| 0.65 | 0.868 | 1.02 | 1.23 | 0.796 | 0.977 |
| 0.70 | 1.08 | 1.25 | 1.61 | 1.07 | 1.35 |
| 0.75 | 1.31 | 1.49 | 1.99 | 1.7 | 2.37 |
| 0.80 | 1.82 | 2.39 | 2.74 | 4.33 | 6.66 |
| 0.85 | 5.82 | 8.67 | 8.45 | 17.8 | 25.7 |

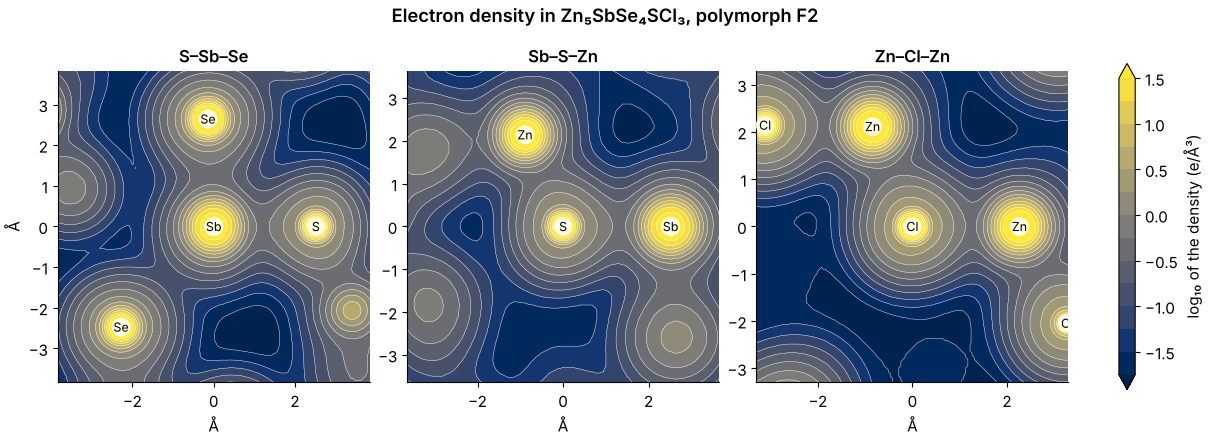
Ordering F2-207 (P1). The density of all electrons in planes through S–Sb–Se, Sb–S–Zn and Zn–Cl–Zn, with contours a quarter of a decade apart. Atoms within 0.35 Å of a plane are labelled.

The electron localisation function, ELF, is near 1 where electrons pair, 0.5 in a uniform gas, and near 0 between closed shells. It was found from the smooth valence orbitals on a grid of 36×70×140 points, so it is only qualitative near a nucleus, and means nothing inside the cores. These are its values along the same lines.

| Share | Sb–S | Zn–S | Zn–Cl | Sb–Se | Zn–Se |
| --- | --- | --- | --- | --- | --- |
| 0.25 | 0.17 | 0.09 | 0.07 | 0.21 | 0.10 |
| 0.30 | 0.30 | 0.16 | 0.14 | 0.34 | 0.17 |
| 0.35 | 0.38 | 0.20 | 0.17 | 0.41 | 0.20 |
| 0.40 | 0.40 | 0.21 | 0.18 | 0.43 | 0.23 |
| 0.45 | 0.47 | 0.33 | 0.25 | 0.52 | 0.38 |
| 0.50 | 0.62 | 0.59 | 0.48 | 0.67 | 0.65 |
| 0.55 | 0.75 | 0.80 | 0.73 | 0.77 | 0.82 |
| 0.60 | 0.82 | 0.88 | 0.84 | 0.82 | 0.88 |
| 0.65 | 0.85 | 0.90 | 0.86 | 0.84 | 0.89 |
| 0.70 | 0.85 | 0.89 | 0.86 | 0.83 | 0.88 |
| 0.75 | 0.80 | 0.83 | 0.81 | 0.80 | 0.84 |

| Pair | Mean ELF where the density is least |
| --- | --- |
| Sb–S | 0.55 |
| Zn–S | 0.32 |
| Zn–Cl | 0.24 |
| Sb–Se | 0.60 |
| Zn–Se | 0.34 |

Its maxima above 0.6 that lie over 0.45 Å from every nucleus mark bonding pairs, lone pairs, or the closed outer shell of an anion or a cation. One this close to a heavy atom can lie inside its core. In a void with almost no density the function is unreliable. Those over 0.5 Å beyond the nearest atom's covalent radius aren't listed. This is the highest beside each site.

| Nearest site | ELF | Fractional position | Distance (Å) | Next nearest | Its distance (Å) |
| --- | --- | --- | --- | --- | --- |
| Se14 | 0.93 | 0.556 0.514 0.129 | 0.87 | Sb2 | 2.93 |
| Se10 | 0.93 | 0.056 0.271 0.129 | 0.87 | Sb3 | 2.94 |
| Se1 | 0.93 | 0.056 0.771 0.121 | 0.93 | Sb1 | 3.02 |
| Se6 | 0.93 | 0.556 0.029 0.121 | 0.95 | Sb3 | 3.05 |
| S3 | 0.93 | 0.889 0.443 0.307 | 0.89 | Sb1 | 2.63 |
| Se2 | 0.92 | 0.389 0.186 0.307 | 0.82 | Sb2 | 2.61 |
| Se7 | 0.92 | 0.889 0.943 0.307 | 0.84 | Sb3 | 2.63 |
| Se11 | 0.92 | 0.389 0.686 0.300 | 0.80 | Sb4 | 2.56 |
| Cl5 | 0.91 | 0.694 0.014 0.907 | 0.81 | Zn14 | 2.65 |
| Cl11 | 0.91 | 0.556 0.543 0.900 | 0.77 | Zn4 | 2.66 |
| Cl8 | 0.91 | 0.167 0.257 0.900 | 0.81 | Zn9 | 2.69 |
| Cl3 | 0.91 | 0.972 0.529 0.029 | 0.78 | Zn4 | 2.61 |
| Cl2 | 0.91 | 0.139 0.814 0.900 | 0.78 | Zn19 | 2.72 |
| Cl12 | 0.91 | 0.694 0.800 0.036 | 0.80 | Zn19 | 2.71 |
| Cl6 | 0.91 | 0.639 0.314 0.071 | 0.79 | Zn9 | 2.66 |
| Cl1 | 0.91 | 0.028 0.600 0.850 | 0.80 | Zn13 | 2.70 |
| Cl9 | 0.91 | 0.000 0.000 0.071 | 0.78 | Zn19 | 2.64 |
| Cl10 | 0.91 | 0.694 0.771 0.850 | 0.81 | Zn13 | 2.72 |
| Cl4 | 0.91 | 0.528 0.343 0.843 | 0.77 | Zn3 | 2.64 |
| Cl7 | 0.91 | 0.194 0.014 0.843 | 0.75 | Zn8 | 2.65 |
| S2 | 0.90 | 0.139 0.814 0.421 | 0.79 | Zn2 | 1.60 |
| S4 | 0.90 | 0.583 0.029 0.679 | 0.84 | Zn16 | 1.52 |
| S1 | 0.90 | 0.611 0.800 0.550 | 0.80 | Zn15 | 1.56 |
| Se5 | 0.90 | 0.111 0.314 0.421 | 0.83 | Zn12 | 1.66 |
| Se9 | 0.90 | 0.611 0.571 0.421 | 0.84 | Zn7 | 1.66 |
| Se16 | 0.90 | 0.611 0.057 0.421 | 0.88 | Zn17 | 1.60 |
| Se12 | 0.89 | 0.250 0.871 0.679 | 0.88 | Zn16 | 1.57 |
| Se8 | 0.89 | 0.556 0.614 0.729 | 0.84 | Zn13 | 1.58 |
| Se3 | 0.89 | 0.222 0.371 0.679 | 0.86 | Zn6 | 1.60 |
| Se4 | 0.89 | 0.111 0.043 0.550 | 0.83 | Zn10 | 1.62 |
| Se15 | 0.89 | 0.778 0.386 0.557 | 0.83 | Zn20 | 1.63 |
| Se13 | 0.89 | 0.278 0.643 0.550 | 0.90 | Zn15 | 1.55 |
| Sb2 | 0.65 | 0.472 0.243 0.200 | 1.26 | Se10 | 2.42 |
| Sb3 | 0.65 | 0.000 0.986 0.186 | 1.29 | Se1 | 2.38 |
| Sb1 | 0.65 | 0.972 0.486 0.200 | 1.26 | Se14 | 2.42 |
| Sb4 | 0.64 | 0.472 0.743 0.193 | 1.26 | Se1 | 2.40 |

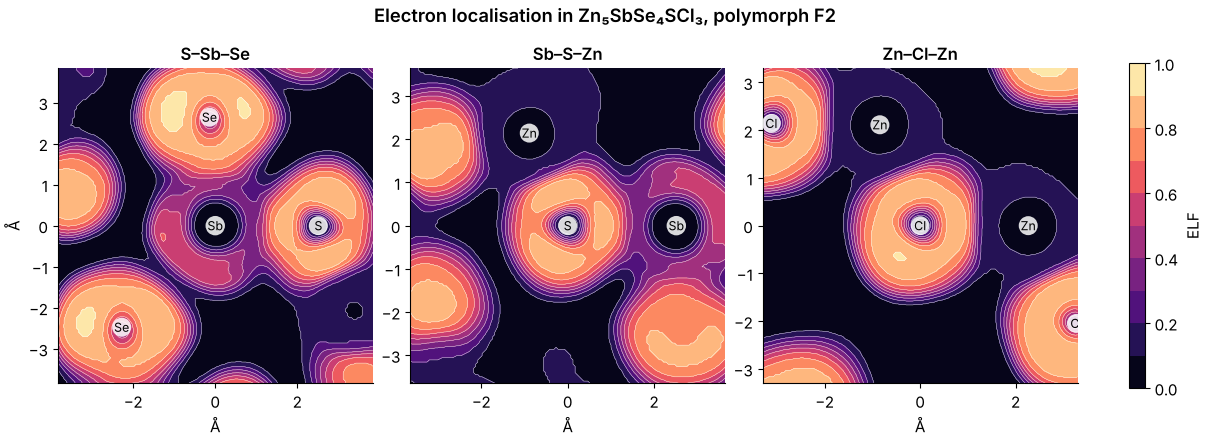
Ordering F2-207 (P1). The electron localisation function of the valence electrons in planes through S–Sb–Se, Sb–S–Zn and Zn–Cl–Zn. Atoms within 0.35 Å of a plane are labelled, and values inside their cores mean nothing. Any specks or ragged edges where the density is low are numerical noise.

VASP averages an electron's electrostatic energy in the smooth density over a small sphere round each nucleus. Between atoms of one element, a lower energy tends to bind the core electrons more tightly. It isn't a core level, which also feels exchange and correlation, and the true shape of the atom's own shells inside its sphere. So calculated core levels can split by more or less. These are VASP's values in eV, with the atoms in order of atomic number.

```
 average (electrostatic) potential at core
       1-141.6536       2-141.5750       3-141.4563       4-141.7194       5-150.9263
       6-151.0921       7-151.1778       8-150.9354       9-151.3692      10-151.4323
      11-150.9414      12-151.3740      13-151.4480      14-150.8899      15-151.1027
      16-151.1914      17 -70.8945      18 -70.7852      19 -71.0336      20 -71.1374
      21 -70.7913      22 -70.8763      23 -70.7909      24 -71.0047      25 -71.2796
      26 -70.8609      27 -70.9038      28 -70.7880      29 -70.9842      30 -71.3982
      31 -70.8629      32 -70.9341      33 -70.8003      34 -71.0014      35 -71.2843
      36 -70.7994      37 -59.3223      38 -59.2728      39 -59.4072      40 -59.3388
      41 -59.2584      42 -59.2836      43 -59.2418      44 -59.3922      45 -59.2648
      46 -59.3220      47 -59.2866      48 -59.3821      49 -59.3355      50 -59.3352
      51 -59.3356      52 -59.2606      53 -89.8667      54 -89.9087      55 -89.8413
      56 -89.8444
```

| Site | Energy at the core (eV) | Below the element's mean (eV) | Madelung potential of the Bader charges (V) | Of the nominal charges (V) |
| --- | --- | --- | --- | --- |
| Zn1 | -70.894 | -0.07 | -7.24 | -19.03 |
| Zn2 | -70.785 | -0.18 | -7.46 | -18.34 |
| Zn3 | -71.034 | +0.07 | -9.59 | -19.14 |
| Zn4 | -71.137 | +0.18 | -10.54 | -18.48 |
| Zn5 | -70.791 | -0.17 | -7.05 | -19.02 |
| Zn6 | -70.876 | -0.08 | -6.80 | -19.01 |
| Zn7 | -70.791 | -0.17 | -7.64 | -18.46 |
| Zn8 | -71.005 | +0.04 | -9.59 | -19.15 |
| Zn9 | -71.280 | +0.32 | -10.60 | -18.55 |
| Zn10 | -70.861 | -0.10 | -7.91 | -19.11 |
| Zn11 | -70.904 | -0.06 | -7.23 | -19.02 |
| Zn12 | -70.788 | -0.17 | -7.63 | -18.57 |
| Zn13 | -70.984 | +0.02 | -9.17 | -19.06 |
| Zn14 | -71.398 | +0.44 | -10.79 | -18.83 |
| Zn15 | -70.863 | -0.10 | -7.91 | -19.08 |
| Zn16 | -70.934 | -0.03 | -7.66 | -19.05 |
| Zn17 | -70.800 | -0.16 | -7.52 | -18.50 |
| Zn18 | -71.001 | +0.04 | -9.23 | -19.20 |
| Zn19 | -71.284 | +0.32 | -10.65 | -18.57 |
| Zn20 | -70.799 | -0.16 | -7.06 | -19.01 |
| Sb1 | -89.867 | 0.00 | -7.44 | -21.02 |
| Sb2 | -89.909 | +0.04 | -7.99 | -21.23 |
| Sb3 | -89.841 | -0.02 | -7.38 | -21.19 |
| Sb4 | -89.844 | -0.02 | -7.40 | -21.07 |
| Se1 | -59.322 | +0.01 | +5.30 | +17.98 |
| Se2 | -59.273 | -0.04 | +7.68 | +20.72 |
| Se3 | -59.407 | +0.09 | +8.83 | +19.65 |
| Se4 | -59.339 | +0.02 | +8.82 | +19.71 |
| Se5 | -59.258 | -0.06 | +8.36 | +19.67 |
| Se6 | -59.284 | -0.03 | +5.37 | +17.86 |
| Se7 | -59.242 | -0.07 | +7.70 | +20.76 |
| Se8 | -59.392 | +0.08 | +8.83 | +19.61 |
| Se9 | -59.265 | -0.05 | +8.42 | +19.73 |
| Se10 | -59.322 | +0.01 | +5.43 | +17.93 |
| Se11 | -59.287 | -0.03 | +7.69 | +21.04 |
| Se12 | -59.382 | +0.07 | +8.88 | +19.63 |
| Se13 | -59.336 | +0.02 | +8.80 | +19.74 |
| Se14 | -59.335 | +0.02 | +5.34 | +17.98 |
| Se15 | -59.336 | +0.02 | +8.76 | +19.73 |
| Se16 | -59.261 | -0.05 | +8.43 | +19.56 |
| S1 | -141.654 | +0.05 | +10.15 | +21.07 |
| S2 | -141.575 | -0.03 | +9.82 | +21.14 |
| S3 | -141.456 | -0.14 | +9.04 | +22.06 |
| S4 | -141.719 | +0.12 | +10.28 | +21.12 |
| Cl1 | -150.926 | -0.23 | +4.42 | +7.92 |
| Cl2 | -151.092 | -0.06 | +4.37 | +7.76 |
| Cl3 | -151.178 | +0.02 | +4.94 | +7.82 |
| Cl4 | -150.935 | -0.22 | +4.54 | +8.02 |
| Cl5 | -151.369 | +0.21 | +4.77 | +8.46 |
| Cl6 | -151.432 | +0.28 | +5.37 | +8.41 |
| Cl7 | -150.941 | -0.22 | +4.51 | +8.03 |
| Cl8 | -151.374 | +0.22 | +4.80 | +8.49 |
| Cl9 | -151.448 | +0.29 | +5.39 | +8.55 |
| Cl10 | -150.890 | -0.27 | +4.42 | +7.91 |
| Cl11 | -151.103 | -0.05 | +4.42 | +7.83 |
| Cl12 | -151.191 | +0.03 | +4.93 | +7.85 |

The Madelung potentials are Ewald sums over point charges at the other nuclei. A higher one binds electrons more tightly, but it leaves out the atom's own charge and the shapes of its neighbours, so it need not follow small shifts. Their energy, E = ½ Σ qV, is -3.18 eV per atom with the Bader charges and -16.95 with the nominal ones.

### Means over the orderings

The weights are scaled to add to one: 0.650 and 0.350. The spread is the weighted standard deviation.

| Element | Bader charge (e) | Spread between orderings (e) | Volume (Å³) |
| --- | --- | --- | --- |
| Zn | +0.939 | 0.001 | 13.82 |
| Sb | +1.005 | 0.009 | 24.52 |
| Se | -0.749 | 0.002 | 30.55 |
| S | -0.922 | 0.004 | 26.52 |
| Cl | -0.593 | 0.001 | 30.02 |

| Pair | Distance (Å) | Least density (e/Å³) | Orderings that have it |
| --- | --- | --- | --- |
| Zn–S | 2.337 | 0.479 | F2-1 (P1) and F2-207 (P1) |
| Zn–Cl | 2.300 | 0.470 | F2-1 (P1) and F2-207 (P1) |
| Sb–Se | 2.647 | 0.458 | F2-1 (P1) and F2-207 (P1) |
| Zn–Se | 2.437 | 0.438 | F2-1 (P1) and F2-207 (P1) |
| Sb–S | 2.514 | 0.513 | F2-207 (P1) |

## Thermal expansion and heat capacity of polymorph F2

The phonons here are calculated in the learned interatomic potential that was used for the structure search.

A harmonic crystal doesn't expand. A real one does because its frequencies change with strain, so that straining it can lower the phonons' free energy at the cost of some elastic energy. Two routes are taken. The first expands to first order about the static structure, which gives every direction. The second finds the least of the free energy over several volumes, which also gives the bulk modulus against temperature, but it keeps the static shape of the cell at each volume. Neither includes the change of frequency that the phonons' own amplitudes bring.

Polymorph F2 is an ensemble of orderings. The values are for ordering F2-1 (P1, 56 atoms) and ordering F2-207 (P1, 56 atoms), which stand for 65% and 35% of its weight at 300 K, each for itself and for any uncalculated orderings that are assigned to it. Its values are their averages with those weights, scaled to add up to one, at every temperature, and a spread is their weighted standard deviation. Each is a periodic ordering, so disorder within a crystal isn't included.

### Ordering F2-1

The ordering (P1, 56 atoms) was taken from DFT and relaxed again in the learned potential, since phonons need a structure at rest in the forces that are used. Its volume went from 23.702 to 23.792 Å³ per atom, a change of 0.4%, and the furthest that an atom moved within the cell was 0.071 Å. The conventional cell is then a = 5.544, b = 11.157 and c = 21.612 Å, with α = 86.7°, β = 86.8° and γ = 89.6°.

The force constants come from moving each of the 56 atoms of the primitive cell by ±0.02 Å along three axes, in a supercell of 2184 atoms whose shortest repeat is 37.5 Å. On a mesh of 14×6×4 wave vectors, which avoids Γ, the frequencies reach 10.17 THz and average 4.91 THz. The lowest is 0.10 THz, so none is imaginary.

The mesh's modes are spread as follows, per atom of the crystal. Each mode is divided among the elements by their shares of its kinetic energy.

| Frequency (THz) | All | S | Cl | Zn | Se | Sb |
| --- | --- | --- | --- | --- | --- | --- |
| 0.00 to 0.34 | 0.0015 | 0.0001 | 0.0002 | 0.0005 | 0.0005 | 0.0002 |
| 0.34 to 0.68 | 0.0075 | 0.0002 | 0.0009 | 0.0027 | 0.0027 | 0.0011 |
| 0.68 to 1.02 | 0.0294 | 0.0005 | 0.0065 | 0.0116 | 0.0075 | 0.0033 |
| 1.02 to 1.36 | 0.1014 | 0.0012 | 0.0250 | 0.0408 | 0.0223 | 0.0121 |
| 1.36 to 1.70 | 0.1391 | 0.0024 | 0.0224 | 0.0537 | 0.0391 | 0.0215 |
| 1.70 to 2.04 | 0.2161 | 0.0042 | 0.0325 | 0.0882 | 0.0688 | 0.0223 |
| 2.04 to 2.37 | 0.2277 | 0.0060 | 0.0376 | 0.0932 | 0.0709 | 0.0201 |
| 2.37 to 2.71 | 0.2191 | 0.0062 | 0.0460 | 0.0863 | 0.0608 | 0.0198 |
| 2.71 to 3.05 | 0.1998 | 0.0043 | 0.0502 | 0.0707 | 0.0511 | 0.0235 |
| 3.05 to 3.39 | 0.1190 | 0.0021 | 0.0409 | 0.0454 | 0.0221 | 0.0085 |
| 3.39 to 3.73 | 0.0644 | 0.0007 | 0.0313 | 0.0275 | 0.0044 | 0.0004 |
| 3.73 to 4.07 | 0.0506 | 0.0007 | 0.0227 | 0.0177 | 0.0087 | 0.0008 |
| 4.07 to 4.41 | 0.0259 | 0.0007 | 0.0025 | 0.0126 | 0.0093 | 0.0009 |
| 4.41 to 4.75 | 0.0518 | 0.0008 | 0.0085 | 0.0266 | 0.0143 | 0.0015 |
| 4.75 to 5.09 | 0.0574 | 0.0010 | 0.0015 | 0.0257 | 0.0259 | 0.0033 |
| 5.09 to 5.43 | 0.1131 | 0.0016 | 0.0016 | 0.0382 | 0.0535 | 0.0181 |
| 5.43 to 5.77 | 0.0767 | 0.0009 | 0.0011 | 0.0373 | 0.0281 | 0.0093 |
| 5.77 to 6.11 | 0.0908 | 0.0003 | 0.0003 | 0.0223 | 0.0502 | 0.0178 |
| 6.11 to 6.44 | 0.1018 | 0.0007 | 0.0018 | 0.0277 | 0.0596 | 0.0121 |
| 6.44 to 6.78 | 0.2401 | 0.0008 | 0.0093 | 0.0939 | 0.1268 | 0.0093 |
| 6.78 to 7.12 | 0.1972 | 0.0007 | 0.0427 | 0.0698 | 0.0775 | 0.0066 |
| 7.12 to 7.46 | 0.1459 | 0.0014 | 0.0398 | 0.0582 | 0.0452 | 0.0014 |
| 7.46 to 7.80 | 0.0568 | 0.0008 | 0.0366 | 0.0153 | 0.0039 | 0.0002 |
| 7.80 to 8.14 | 0.0726 | 0.0028 | 0.0480 | 0.0200 | 0.0017 | 0.0001 |
| 8.14 to 8.48 | 0.0214 | 0.0003 | 0.0142 | 0.0067 | 0.0001 | 0.0000 |
| 8.48 to 8.82 | 0.0506 | 0.0014 | 0.0332 | 0.0158 | 0.0001 | 0.0000 |
| 8.82 to 9.16 | 0.0969 | 0.0424 | 0.0342 | 0.0199 | 0.0004 | 0.0000 |
| 9.16 to 9.50 | 0.1101 | 0.0634 | 0.0273 | 0.0187 | 0.0007 | 0.0000 |
| 9.50 to 9.84 | 0.0594 | 0.0356 | 0.0119 | 0.0115 | 0.0004 | 0.0000 |
| 9.84 to 10.18 | 0.0557 | 0.0300 | 0.0124 | 0.0130 | 0.0003 | 0.0000 |

#### Heat capacity and entropy

With x = hν/kT, a mode adds k·x²eˣ/(eˣ − 1)² to the heat capacity, k[x/(eˣ − 1) − ln(1 − e⁻ˣ)] to the entropy, and hν/2 + kT ln(1 − e⁻ˣ) to the free energy. These are averaged over the mesh, and given per atom. The mean square frequency is 31.18 THz², which corresponds to a Debye temperature of (h/k)·√(5⟨ν²⟩/3) = 346 K.

| T (K) | Free energy (meV) | Energy (meV) | Entropy (k) | Cv (k) | Cv (J/(g K)) |
| --- | --- | --- | --- | --- | --- |
| 0 | 30.46 | 30.46 | 0.0000 | 0.0000 | 0.0000 |
| 30 | 30.28 | 30.91 | 0.2430 | 0.5377 | 0.0693 |
| 40 | 29.99 | 31.49 | 0.4349 | 0.8033 | 0.1036 |
| 50 | 29.53 | 32.29 | 0.6400 | 1.0393 | 0.1340 |
| 75 | 27.59 | 35.09 | 1.1602 | 1.5411 | 0.1987 |
| 100 | 24.55 | 38.84 | 1.6586 | 1.9217 | 0.2477 |
| 125 | 20.47 | 43.29 | 2.1183 | 2.1930 | 0.2827 |
| 150 | 15.45 | 48.23 | 2.5360 | 2.3831 | 0.3072 |
| 200 | 2.92 | 59.05 | 3.2569 | 2.6145 | 0.3370 |
| 250 | −12.44 | 70.61 | 3.8551 | 2.7400 | 0.3532 |
| 300 | −30.17 | 82.59 | 4.3617 | 2.8140 | 0.3628 |
| 350 | −49.93 | 94.82 | 4.7992 | 2.8608 | 0.3688 |
| 400 | −71.45 | 107.22 | 5.1834 | 2.8921 | 0.3728 |
| 450 | −94.53 | 119.73 | 5.5254 | 2.9140 | 0.3757 |
| 500 | −119.01 | 132.32 | 5.8333 | 2.9299 | 0.3777 |
| 600 | −171.66 | 157.67 | 6.3695 | 2.9509 | 0.3804 |
| 700 | −228.56 | 183.16 | 6.8254 | 2.9637 | 0.3821 |
| 800 | −289.12 | 208.74 | 7.2218 | 2.9721 | 0.3831 |
| 900 | −352.89 | 234.37 | 7.5722 | 2.9779 | 0.3839 |
| 1000 | −419.52 | 260.05 | 7.8862 | 2.9821 | 0.3844 |

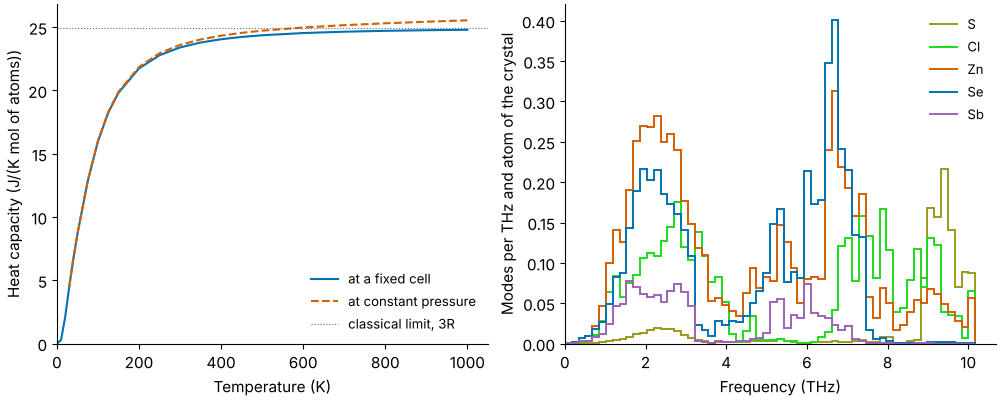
The lattice's heat capacity in ordering F2-1 (left), and the density of the phonons from which it comes, divided among the elements by their shares of each mode's kinetic energy (right).

#### Stiffness

The cell was strained by ±0.6% in each of the six Voigt directions, with shears as engineering strains, and its atoms were relaxed each time. x, y and z are the Cartesian axes in which the conventional cell's unit vectors are a = (1.000, −0.002, −0.003), b = (0.008, 1.000, −0.002), c = (0.059, 0.060, 0.996). Stresses are in GPa, and positive in tension.

| Strain | xx | yy | zz | yz | xz | xy | Energy (meV/atom) | Largest shift (Å) |
| --- | --- | --- | --- | --- | --- | --- | --- | --- |
| +xx | 0.341 | 0.169 | 0.108 | 0.001 | 0.000 | −0.003 | 0.152 | 0.020 |
| −xx | −0.352 | −0.178 | −0.118 | 0.000 | 0.001 | 0.002 | 0.157 | 0.020 |
| +yy | 0.169 | 0.378 | 0.115 | −0.003 | 0.000 | −0.006 | 0.169 | 0.020 |
| −yy | −0.179 | −0.387 | −0.125 | 0.004 | 0.000 | 0.005 | 0.175 | 0.020 |
| +zz | 0.107 | 0.115 | 0.168 | −0.003 | −0.001 | −0.001 | 0.076 | 0.033 |
| −zz | −0.120 | −0.126 | −0.183 | 0.003 | 0.002 | 0.001 | 0.083 | 0.032 |
| +yz | −0.001 | −0.006 | −0.006 | 0.101 | −0.001 | −0.004 | 0.048 | 0.024 |
| −yz | −0.004 | 0.001 | −0.001 | −0.099 | 0.003 | 0.005 | 0.046 | 0.024 |
| +xz | −0.004 | −0.001 | −0.005 | −0.001 | 0.105 | −0.004 | 0.049 | 0.024 |
| −xz | −0.003 | −0.001 | −0.002 | 0.003 | −0.102 | 0.005 | 0.048 | 0.023 |
| +xy | −0.003 | −0.005 | −0.001 | −0.004 | −0.004 | 0.162 | 0.074 | 0.013 |
| −xy | 0.000 | 0.005 | 0.001 | 0.005 | 0.005 | −0.161 | 0.074 | 0.013 |

Each column of the stiffness is the difference between two such stresses over 0.012. So C₁₁ = (0.341 − (−0.352))/0.012 = 57.7 GPa. Making the matrix symmetric and giving it the relaxed structure's symmetry changes no entry by more than 0.1 GPa.

| C (GPa) | xx | yy | zz | yz | xz | xy |
| --- | --- | --- | --- | --- | --- | --- |
| xx | 57.7 | 29.0 | 18.9 | 0.2 | −0.1 | −0.4 |
| yy | 29.0 | 63.8 | 20.1 | −0.6 | 0.0 | −0.9 |
| zz | 18.9 | 20.1 | 29.2 | −0.5 | −0.2 | −0.2 |
| yz | 0.2 | −0.6 | −0.5 | 16.7 | −0.3 | −0.8 |
| xz | −0.1 | 0.0 | −0.2 | −0.3 | 17.2 | −0.7 |
| xy | −0.4 | −0.9 | −0.2 | −0.8 | −0.7 | 26.9 |

Its least eigenvalue is 16.4 GPa, so it resists every strain. Its inverse is the compliance S, and one over the sum of S's upper left nine entries is the static bulk modulus under even pressure, 26.5 GPa.

#### Grüneisen parameters

The force constants were calculated again in each of the twelve strained cells. A mode with eigenvector e and angular frequency ω then has γᵢ = −⟨e|∂D/∂εᵢ|e⟩/(2ω²) = −∂ln ω/∂εᵢ, where D is the dynamical matrix, and its volume parameter is the mean of γ along x, y and z. The optical modes at Γ are these. Modes within 0.005 THz share their mean. No separate long-range electric term is added to the phonons, so the splitting of longitudinal from transverse optical modes is missing at Γ and rough near it.

| Mode | THz | Mostly | γ xx | γ yy | γ zz | γ volume |
| --- | --- | --- | --- | --- | --- | --- |
| 4 | 0.88 | Zn 33% | 2.98 | 1.91 | 4.32 | 3.07 |
| 5 | 0.90 | Zn 47% | 1.96 | 2.71 | 5.37 | 3.34 |
| 6 | 0.94 | Zn 42% | 2.80 | 2.63 | 5.40 | 3.61 |
| 7 | 0.99 | Zn 30% | 1.25 | 1.08 | 2.98 | 1.77 |
| 8 | 1.14 | Zn 53% | 5.56 | 5.05 | 7.91 | 6.17 |
| 9 | 1.23 | Cl 55% | 2.16 | 1.02 | 3.08 | 2.09 |
| 10 | 1.37 | Zn 50% | 1.38 | 1.19 | 2.59 | 1.72 |
| 11 | 1.43 | Zn 52% | 0.68 | 0.88 | 2.03 | 1.20 |
| 12 | 1.46 | Se 40% | 1.02 | 0.24 | 1.01 | 0.76 |
| 13 | 1.47 | Se 41% | 1.36 | 0.48 | 1.66 | 1.17 |
| 14 | 1.51 | Se 36% | 1.26 | 0.82 | 1.74 | 1.27 |
| 15 | 1.53 | Zn 35% | 0.53 | 0.15 | 1.56 | 0.75 |
| 16 | 1.58 | Zn 49% | 0.81 | 0.59 | 1.92 | 1.11 |
| 17 | 1.72 | Se 47% | 1.43 | 1.10 | −0.90 | 0.54 |
| 18 | 1.77 | Se 45% | 0.84 | 0.70 | 0.07 | 0.54 |
| 19 | 1.79 | Se 44% | 0.26 | 0.49 | 0.09 | 0.28 |
| 20 | 1.82 | Zn 55% | −0.07 | −0.15 | 0.13 | −0.03 |
| 21 | 1.83 | Zn 45% | 0.43 | −0.30 | −0.33 | −0.07 |
| 22 | 1.84 | Zn 54% | 0.19 | −0.22 | −1.32 | −0.45 |
| 23 | 1.87 | Zn 54% | −0.74 | −0.60 | 0.05 | −0.43 |
| 24 | 1.90 | Zn 57% | −0.02 | −0.39 | 0.15 | −0.09 |
| 25 | 1.93 | Zn 45% | 0.30 | 0.50 | 0.27 | 0.35 |
| 26 | 1.94 | Se 39% | 0.21 | 0.37 | 0.18 | 0.25 |
| 27 | 1.97 | Zn 44% | −0.24 | 0.17 | 0.07 | 0.00 |
| 28 | 1.98 | Sb 28% | 0.79 | 1.33 | 0.49 | 0.87 |
| 29 | 2.06 | Se 41% | 1.22 | 0.77 | 0.47 | 0.82 |
| 30 | 2.10 | Zn 33% | 0.96 | 0.93 | −0.08 | 0.61 |
| 31 | 2.13 | Zn 50% | 0.47 | −0.30 | −0.06 | 0.04 |
| 32 | 2.17 | Zn 42% | 0.30 | −0.04 | −0.09 | 0.06 |
| 33 | 2.22 | Zn 48% | 0.19 | −0.03 | 0.23 | 0.13 |
| 34 | 2.24 | Zn 35% | 0.44 | 0.30 | −0.15 | 0.20 |
| 35 | 2.27 | Se 36% | 0.53 | 0.39 | 0.23 | 0.38 |
| 36 | 2.31 | Zn 48% | −0.20 | 0.01 | −0.05 | −0.08 |
| 37 | 2.33 | Zn 47% | 0.26 | 0.21 | 0.24 | 0.23 |
| 38 | 2.35 | Cl 40% | 0.35 | 0.15 | 0.50 | 0.33 |
| 39 | 2.36 | Zn 47% | 0.36 | 0.34 | 0.51 | 0.41 |
| 40 | 2.37 | Zn 45% | 0.05 | 0.08 | 0.12 | 0.08 |
| 41 | 2.40 | Zn 32% | 0.56 | 1.17 | 0.55 | 0.76 |
| 42 | 2.42 | Zn 60% | −0.21 | 0.04 | 0.44 | 0.09 |
| 43 | 2.48 | Cl 43% | 1.30 | 0.74 | 1.47 | 1.17 |
| 44 | 2.49 | Se 46% | 0.30 | 1.05 | 0.94 | 0.76 |
| 45 | 2.51 | Zn 49% | 0.31 | 0.29 | 0.25 | 0.28 |
| 46 | 2.54 | Zn 53% | 0.32 | 0.16 | 0.52 | 0.33 |
| 47 | 2.59 | Se 38% | 0.30 | 0.86 | 0.18 | 0.44 |
| 48 | 2.60 | Zn 51% | 0.56 | 0.64 | 0.49 | 0.56 |
| 49 | 2.63 | Zn 56% | 0.28 | 0.74 | 0.60 | 0.54 |
| 50 | 2.64 | Zn 37% | 0.24 | 0.49 | 0.97 | 0.56 |
| 51 | 2.66 | Zn 42% | 0.21 | 0.90 | 0.86 | 0.66 |
| 52 | 2.70 | Zn 33% | 0.11 | 1.27 | 0.79 | 0.73 |
| 53 | 2.73 | Cl 48% | 0.20 | 0.64 | 0.93 | 0.59 |
| 54 | 2.74 | Cl 29% | 1.13 | 1.22 | 1.41 | 1.25 |
| 55 | 2.77 | Cl 47% | 1.16 | 0.92 | 1.74 | 1.27 |
| 56 | 2.80 | Se 29% | 0.79 | 1.15 | 0.71 | 0.88 |
| 57 | 2.82 | Zn 34% | 0.77 | 1.18 | 1.08 | 1.01 |
| 58 | 2.83 | Se 35% | 0.10 | 0.63 | 0.97 | 0.57 |
| 59 | 2.84 | Se 32% | 0.65 | 1.53 | 1.34 | 1.18 |
| 60 | 2.87 | Se 34% | 0.76 | 1.44 | 1.16 | 1.12 |
| 61 | 2.94 | Se 42% | 0.63 | 0.66 | 0.81 | 0.70 |
| 62 | 2.95 | Zn 63% | 0.09 | 0.24 | −0.13 | 0.07 |
| 63 | 2.97 | Se 43% | 0.43 | 0.97 | 0.72 | 0.71 |
| 64 | 3.04 | Se 56% | 1.20 | 1.14 | 0.17 | 0.84 |
| 65 | 3.09 | Cl 51% | 0.57 | 0.67 | 0.75 | 0.66 |
| 66 | 3.12 | Zn 54% | 0.33 | 0.53 | 0.49 | 0.45 |
| 67 | 3.13 | Zn 48% | 0.81 | 0.91 | 0.92 | 0.88 |
| 68 | 3.24 | Cl 56% | 1.10 | 0.86 | 1.11 | 1.02 |
| 69 | 3.27 | Zn 56% | 0.56 | 0.47 | 0.72 | 0.59 |
| 70 | 3.31 | Zn 52% | 0.68 | 0.43 | 0.87 | 0.66 |
| 71 | 3.34 | Cl 57% | 1.02 | 0.59 | 1.36 | 0.99 |
| 72 | 3.39 | Cl 63% | 0.22 | 0.57 | 1.02 | 0.60 |
| 73 | 3.52 | Cl 70% | 0.61 | 0.81 | 1.28 | 0.90 |
| 74 | 3.56 | Zn 53% | 0.36 | 0.76 | 0.65 | 0.59 |
| 75 | 3.59 | Cl 55% | 0.16 | 0.84 | 0.88 | 0.63 |
| 76 | 3.73 | Se 49% | 1.11 | 1.21 | 0.38 | 0.90 |
| 77 | 3.78 | Cl 80% | 0.64 | 0.36 | 0.50 | 0.50 |
| 78 | 3.93 | Zn 50% | 0.74 | 0.66 | 0.48 | 0.63 |
| 79 | 3.99 | Zn 52% | 0.72 | 0.71 | 0.35 | 0.59 |
| 80 | 4.48 | Zn 54% | 0.61 | 0.76 | 0.40 | 0.59 |
| 81 | 4.51 | Zn 52% | 0.75 | 0.68 | 0.43 | 0.62 |
| 82 | 4.55 | Zn 58% | 0.07 | −0.40 | 0.19 | −0.05 |
| 83 | 4.70 | Se 50% | 0.82 | 0.80 | 0.28 | 0.63 |
| 84 | 4.99 | Se 51% | 0.70 | 0.52 | 0.47 | 0.56 |
| 85 | 5.02 | Se 58% | 0.86 | 0.82 | 0.49 | 0.72 |
| 86 | 5.03 | Se 67% | 0.91 | 1.30 | 0.53 | 0.91 |
| 87 | 5.04 | Zn 51% | 0.65 | 0.75 | 0.36 | 0.59 |
| 88 | 5.25 | Se 60% | 0.74 | 0.92 | 0.64 | 0.77 |
| 89 | 5.30 | Se 60% | 0.66 | 0.80 | 0.43 | 0.63 |
| 90 | 5.41 | Zn 64% | 0.46 | 0.51 | 0.37 | 0.45 |
| 91 | 5.52 | Zn 62% | 0.70 | 0.80 | 0.38 | 0.63 |
| 92 | 5.52 | Zn 60% | 0.70 | 0.80 | 0.38 | 0.63 |
| 93 | 5.61 | Se 58% | 0.85 | 1.05 | 0.25 | 0.72 |
| 94 | 5.72 | Zn 61% | 0.74 | 0.74 | 0.31 | 0.60 |
| 95 | 5.85 | Se 79% | 0.79 | 0.80 | 0.35 | 0.65 |
| 96 | 5.88 | Zn 56% | 0.55 | 0.67 | 0.45 | 0.56 |
| 97 | 5.99 | Se 71% | 0.70 | 0.77 | 0.43 | 0.63 |
| 98 | 6.02 | Se 62% | 0.53 | 0.80 | 0.30 | 0.54 |
| 99 | 6.04 | Se 63% | 0.44 | 0.76 | 0.34 | 0.51 |
| 100 | 6.15 | Zn 81% | 0.39 | 0.61 | 0.43 | 0.48 |
| 101 | 6.17 | Zn 85% | 0.64 | 0.44 | 0.38 | 0.49 |
| 102 | 6.19 | Se 61% | 0.81 | 0.92 | 0.41 | 0.71 |
| 103 | 6.21 | Se 62% | 0.83 | 0.95 | 0.40 | 0.73 |
| 104 | 6.24 | Se 52% | 0.62 | 0.63 | 0.42 | 0.56 |
| 105 | 6.31 | Se 62% | 0.42 | 0.54 | 0.37 | 0.44 |
| 106 | 6.32 | Se 61% | 0.42 | 0.54 | 0.37 | 0.44 |
| 107 | 6.35 | Se 60% | 0.63 | 0.48 | 0.27 | 0.46 |
| 108 | 6.37 | Se 63% | 0.86 | 0.89 | 0.49 | 0.75 |
| 109 | 6.49 | Se 58% | 0.74 | 0.90 | 0.55 | 0.73 |
| 110 | 6.53 | Se 65% | 0.56 | 0.65 | 0.52 | 0.58 |
| 111 | 6.53 | Se 54% | 0.56 | 0.65 | 0.52 | 0.58 |
| 112 | 6.55 | Se 51% | 0.51 | 0.51 | 0.62 | 0.55 |
| 113 | 6.57 | Se 55% | 0.89 | 1.00 | 0.45 | 0.78 |
| 114 | 6.61 | Zn 50% | 0.88 | 0.91 | 0.57 | 0.79 |
| 115 | 6.64 | Se 53% | 1.03 | 1.15 | 0.51 | 0.89 |
| 116 | 6.65 | Se 52% | 0.91 | 0.84 | 0.62 | 0.79 |
| 117 | 6.71 | Se 61% | 1.01 | 0.87 | 0.57 | 0.82 |
| 118 | 6.73 | Se 55% | 0.97 | 0.96 | 0.53 | 0.82 |
| 119 | 6.74 | Se 56% | 0.67 | 0.68 | 0.59 | 0.65 |
| 120 | 6.78 | Se 54% | 0.63 | 0.60 | 0.54 | 0.59 |
| 121 | 6.83 | Se 50% | 0.72 | 0.85 | 0.51 | 0.69 |
| 122 | 6.85 | Se 48% | 0.95 | 0.98 | 0.47 | 0.80 |
| 123 | 6.85 | Zn 36% | 0.95 | 0.98 | 0.47 | 0.80 |
| 124 | 6.88 | Se 36% | 1.18 | 1.25 | 0.65 | 1.03 |
| 125 | 6.92 | Cl 53% | 0.55 | 0.87 | 0.23 | 0.55 |
| 126 | 6.95 | Se 61% | 1.26 | 1.29 | 0.49 | 1.01 |
| 127 | 7.01 | Zn 42% | 1.20 | 1.23 | 0.52 | 0.98 |
| 128 | 7.05 | Cl 72% | 0.76 | 1.14 | 0.94 | 0.95 |
| 129 | 7.07 | Cl 43% | 1.18 | 1.24 | 0.75 | 1.06 |
| 130 | 7.10 | Se 56% | 0.74 | 0.75 | 0.61 | 0.70 |
| 131 | 7.11 | Se 56% | 0.85 | 0.82 | 0.59 | 0.75 |
| 132 | 7.25 | Zn 38% | 1.11 | 1.23 | 0.81 | 1.05 |
| 133 | 7.27 | Se 43% | 0.92 | 0.96 | 0.28 | 0.72 |
| 134 | 7.29 | Zn 45% | 1.10 | 1.10 | 0.64 | 0.95 |
| 135 | 7.33 | Cl 90% | 1.00 | 1.32 | 0.59 | 0.97 |
| 136 | 7.34 | Se 45% | 1.10 | 1.12 | 0.53 | 0.92 |
| 137 | 7.37 | Zn 45% | 0.97 | 0.90 | 0.51 | 0.79 |
| 138 | 7.39 | Cl 44% | 1.14 | 1.16 | 0.66 | 0.99 |
| 139 | 7.48 | Zn 47% | 0.84 | 0.87 | 0.36 | 0.69 |
| 140 | 7.52 | Cl 78% | 0.78 | 0.71 | 0.68 | 0.72 |
| 141 | 7.72 | Cl 87% | 1.53 | 1.55 | 0.90 | 1.33 |
| 142 | 7.79 | Cl 56% | 1.14 | 0.95 | 0.57 | 0.89 |
| 143 | 7.84 | Cl 51% | 1.06 | 1.12 | 0.57 | 0.91 |
| 144 | 7.86 | Cl 60% | 1.08 | 1.03 | 0.55 | 0.89 |
| 145 | 7.95 | Cl 62% | 1.14 | 1.11 | 0.81 | 1.02 |
| 146 | 8.06 | Cl 76% | 0.66 | 0.75 | 0.52 | 0.65 |
| 147 | 8.45 | Cl 65% | 0.98 | 1.32 | 0.37 | 0.89 |
| 148 | 8.52 | Cl 58% | 0.82 | 1.59 | 0.73 | 1.05 |
| 149 | 8.68 | Cl 69% | 0.57 | 1.15 | 0.67 | 0.80 |
| 150 | 8.79 | Cl 67% | 0.54 | 1.14 | 0.86 | 0.85 |
| 151 | 8.86 | S 70% | 0.71 | 0.99 | 0.38 | 0.69 |
| 152 | 8.87 | Cl 59% | 0.71 | 0.99 | 0.38 | 0.69 |
| 153 | 9.03 | Cl 65% | 0.69 | 1.04 | 0.56 | 0.76 |
| 154 | 9.05 | S 61% | 0.82 | 0.96 | 0.53 | 0.77 |
| 155 | 9.09 | Cl 49% | 0.75 | 0.79 | 0.60 | 0.71 |
| 156 | 9.12 | Cl 49% | 0.75 | 0.78 | 0.60 | 0.71 |
| 157 | 9.15 | Cl 52% | 0.72 | 0.98 | 0.43 | 0.71 |
| 158 | 9.20 | S 78% | 0.79 | 0.96 | 0.50 | 0.75 |
| 159 | 9.34 | S 78% | 0.74 | 0.83 | 0.55 | 0.71 |
| 160 | 9.38 | S 78% | 0.97 | 1.02 | 0.47 | 0.82 |
| 161 | 9.43 | S 75% | 0.91 | 1.05 | 0.42 | 0.79 |
| 162 | 9.50 | S 73% | 0.88 | 0.92 | 0.47 | 0.76 |
| 163 | 9.60 | Cl 60% | 0.75 | 0.62 | 0.64 | 0.67 |
| 164 | 9.63 | S 84% | 0.74 | 0.75 | 0.53 | 0.67 |
| 165 | 9.79 | S 66% | 0.92 | 0.94 | 0.24 | 0.70 |
| 166 | 9.96 | S 82% | 0.73 | 0.64 | 0.48 | 0.62 |
| 167 | 10.06 | S 69% | 0.69 | 0.60 | 0.47 | 0.59 |
| 168 | 10.14 | Cl 53% | 0.41 | 0.42 | 0.44 | 0.43 |

Over the whole mesh, with the branches numbered by frequency at each wave vector:

| Branch | Range (THz) | Mean γ | Its standard deviation | Heat capacity at 300 K (k) | Mostly |
| --- | --- | --- | --- | --- | --- |
| 1 | 0.10 to 1.23 | 1.60 | 1.15 | 0.992 | Zn 41% |
| 2 | 0.17 to 1.29 | 1.66 | 0.86 | 0.998 | Zn 38% |
| 3 | 0.37 to 1.31 | 1.97 | 0.79 | 0.998 | Zn 42% |
| 4 | 0.67 to 1.32 | 1.91 | 0.95 | 0.997 | Zn 39% |
| 5 | 0.79 to 1.40 | 1.46 | 1.28 | 0.997 | Zn 39% |
| 6 | 1.00 to 1.43 | 1.75 | 1.10 | 0.997 | Zn 41% |
| 7 | 1.03 to 1.46 | 1.60 | 0.97 | 0.997 | Zn 40% |
| 8 | 1.13 to 1.53 | 1.29 | 1.02 | 0.996 | Zn 37% |
| 9 | 1.18 to 1.57 | 1.20 | 0.73 | 0.996 | Zn 39% |
| 10 | 1.25 to 1.61 | 0.93 | 0.57 | 0.996 | Zn 38% |
| 11 | 1.29 to 1.63 | 0.82 | 0.68 | 0.995 | Zn 40% |
| 12 | 1.40 to 1.66 | 0.68 | 0.64 | 0.995 | Zn 40% |
| 13 | 1.44 to 1.69 | 0.61 | 0.53 | 0.995 | Zn 39% |
| 14 | 1.50 to 1.73 | 0.59 | 0.55 | 0.994 | Zn 39% |
| 15 | 1.53 to 1.74 | 0.47 | 0.39 | 0.994 | Zn 40% |
| 16 | 1.59 to 1.76 | 0.46 | 0.47 | 0.994 | Zn 39% |
| 17 | 1.64 to 1.79 | 0.36 | 0.34 | 0.994 | Zn 40% |
| 18 | 1.64 to 1.81 | 0.31 | 0.35 | 0.994 | Zn 41% |
| 19 | 1.73 to 1.83 | 0.22 | 0.35 | 0.993 | Zn 40% |
| 20 | 1.77 to 1.86 | 0.24 | 0.37 | 0.993 | Zn 41% |
| 21 | 1.80 to 1.89 | 0.33 | 0.37 | 0.993 | Zn 40% |
| 22 | 1.83 to 1.90 | 0.31 | 0.38 | 0.993 | Zn 40% |
| 23 | 1.86 to 1.93 | 0.33 | 0.29 | 0.992 | Zn 40% |
| 24 | 1.88 to 1.95 | 0.35 | 0.26 | 0.992 | Zn 39% |
| 25 | 1.92 to 1.99 | 0.35 | 0.21 | 0.992 | Zn 40% |
| 26 | 1.94 to 2.02 | 0.33 | 0.25 | 0.992 | Zn 42% |
| 27 | 1.97 to 2.04 | 0.40 | 0.29 | 0.992 | Zn 41% |
| 28 | 1.98 to 2.08 | 0.46 | 0.32 | 0.991 | Zn 41% |
| 29 | 2.00 to 2.14 | 0.48 | 0.29 | 0.991 | Zn 40% |
| 30 | 2.02 to 2.15 | 0.40 | 0.25 | 0.991 | Zn 41% |
| 31 | 2.07 to 2.19 | 0.35 | 0.20 | 0.990 | Zn 42% |
| 32 | 2.08 to 2.21 | 0.36 | 0.20 | 0.990 | Zn 42% |
| 33 | 2.11 to 2.23 | 0.35 | 0.20 | 0.990 | Zn 42% |
| 34 | 2.13 to 2.25 | 0.36 | 0.25 | 0.990 | Zn 40% |
| 35 | 2.15 to 2.27 | 0.36 | 0.25 | 0.990 | Zn 40% |
| 36 | 2.17 to 2.30 | 0.39 | 0.22 | 0.989 | Zn 41% |
| 37 | 2.19 to 2.33 | 0.43 | 0.23 | 0.989 | Zn 41% |
| 38 | 2.20 to 2.35 | 0.45 | 0.24 | 0.989 | Zn 40% |
| 39 | 2.23 to 2.37 | 0.46 | 0.23 | 0.989 | Zn 41% |
| 40 | 2.25 to 2.40 | 0.48 | 0.27 | 0.988 | Zn 42% |
| 41 | 2.30 to 2.42 | 0.45 | 0.28 | 0.988 | Zn 42% |
| 42 | 2.32 to 2.45 | 0.47 | 0.25 | 0.988 | Zn 41% |
| 43 | 2.37 to 2.47 | 0.52 | 0.25 | 0.987 | Zn 41% |
| 44 | 2.41 to 2.50 | 0.62 | 0.23 | 0.987 | Zn 38% |
| 45 | 2.45 to 2.53 | 0.56 | 0.21 | 0.987 | Zn 39% |
| 46 | 2.46 to 2.56 | 0.64 | 0.19 | 0.987 | Zn 37% |
| 47 | 2.50 to 2.59 | 0.61 | 0.18 | 0.986 | Zn 39% |
| 48 | 2.52 to 2.61 | 0.62 | 0.19 | 0.986 | Zn 39% |
| 49 | 2.55 to 2.66 | 0.63 | 0.20 | 0.986 | Zn 40% |
| 50 | 2.57 to 2.68 | 0.61 | 0.18 | 0.986 | Zn 40% |
| 51 | 2.59 to 2.71 | 0.64 | 0.19 | 0.985 | Zn 39% |
| 52 | 2.62 to 2.72 | 0.64 | 0.16 | 0.985 | Zn 39% |
| 53 | 2.66 to 2.74 | 0.69 | 0.18 | 0.985 | Zn 38% |
| 54 | 2.70 to 2.76 | 0.69 | 0.20 | 0.984 | Zn 37% |
| 55 | 2.73 to 2.79 | 0.72 | 0.22 | 0.984 | Zn 35% |
| 56 | 2.75 to 2.84 | 0.77 | 0.24 | 0.984 | Zn 37% |
| 57 | 2.76 to 2.85 | 0.79 | 0.22 | 0.983 | Zn 37% |
| 58 | 2.78 to 2.88 | 0.77 | 0.22 | 0.983 | Zn 36% |
| 59 | 2.84 to 2.91 | 0.85 | 0.20 | 0.983 | Zn 34% |
| 60 | 2.86 to 2.96 | 0.79 | 0.22 | 0.982 | Zn 34% |
| 61 | 2.89 to 2.99 | 0.78 | 0.22 | 0.982 | Zn 35% |
| 62 | 2.92 to 3.05 | 0.81 | 0.29 | 0.981 | Zn 34% |
| 63 | 2.94 to 3.08 | 0.77 | 0.31 | 0.981 | Zn 35% |
| 64 | 2.98 to 3.11 | 0.75 | 0.28 | 0.981 | Zn 34% |
| 65 | 3.01 to 3.14 | 0.80 | 0.24 | 0.980 | Se 33% |
| 66 | 3.06 to 3.16 | 0.75 | 0.19 | 0.980 | Zn 32% |
| 67 | 3.08 to 3.18 | 0.64 | 0.28 | 0.979 | Zn 36% |
| 68 | 3.13 to 3.27 | 0.61 | 0.21 | 0.978 | Zn 45% |
| 69 | 3.17 to 3.31 | 0.76 | 0.20 | 0.978 | Cl 47% |
| 70 | 3.25 to 3.38 | 0.79 | 0.20 | 0.977 | Cl 49% |
| 71 | 3.29 to 3.44 | 0.87 | 0.17 | 0.976 | Cl 48% |
| 72 | 3.34 to 3.56 | 0.79 | 0.17 | 0.975 | Zn 48% |
| 73 | 3.45 to 3.81 | 0.71 | 0.17 | 0.973 | Cl 44% |
| 74 | 3.46 to 3.93 | 0.90 | 0.23 | 0.972 | Cl 59% |
| 75 | 3.56 to 4.01 | 0.71 | 0.17 | 0.970 | Cl 56% |
| 76 | 3.58 to 4.14 | 0.70 | 0.18 | 0.969 | Cl 43% |
| 77 | 3.65 to 4.31 | 0.57 | 0.21 | 0.967 | Cl 40% |
| 78 | 3.77 to 4.42 | 0.64 | 0.13 | 0.964 | Zn 46% |
| 79 | 3.98 to 4.59 | 0.61 | 0.14 | 0.961 | Zn 50% |
| 80 | 4.37 to 4.68 | 0.21 | 0.32 | 0.957 | Zn 55% |
| 81 | 4.55 to 4.80 | 0.31 | 0.30 | 0.955 | Zn 52% |
| 82 | 4.63 to 4.90 | 0.58 | 0.08 | 0.953 | Se 45% |
| 83 | 4.70 to 4.97 | 0.57 | 0.07 | 0.951 | Zn 47% |
| 84 | 4.90 to 5.06 | 0.55 | 0.06 | 0.949 | Zn 49% |
| 85 | 4.97 to 5.13 | 0.64 | 0.11 | 0.947 | Se 50% |
| 86 | 5.04 to 5.24 | 0.63 | 0.08 | 0.945 | Se 50% |
| 87 | 5.10 to 5.28 | 0.65 | 0.09 | 0.944 | Se 53% |
| 88 | 5.20 to 5.31 | 0.64 | 0.08 | 0.943 | Se 54% |
| 89 | 5.26 to 5.44 | 0.60 | 0.10 | 0.942 | Se 45% |
| 90 | 5.31 to 5.49 | 0.62 | 0.10 | 0.941 | Se 46% |
| 91 | 5.33 to 5.55 | 0.59 | 0.07 | 0.940 | Zn 54% |
| 92 | 5.36 to 5.63 | 0.59 | 0.06 | 0.938 | Zn 53% |
| 93 | 5.41 to 5.66 | 0.61 | 0.06 | 0.937 | Zn 45% |
| 94 | 5.42 to 5.72 | 0.60 | 0.04 | 0.936 | Zn 58% |
| 95 | 5.55 to 5.82 | 0.61 | 0.04 | 0.934 | Zn 42% |
| 96 | 5.72 to 5.92 | 0.59 | 0.05 | 0.931 | Se 50% |
| 97 | 5.81 to 6.00 | 0.55 | 0.07 | 0.929 | Se 49% |
| 98 | 5.82 to 6.03 | 0.52 | 0.06 | 0.927 | Se 53% |
| 99 | 5.98 to 6.08 | 0.56 | 0.07 | 0.926 | Se 59% |
| 100 | 6.01 to 6.14 | 0.56 | 0.05 | 0.925 | Se 59% |
| 101 | 6.08 to 6.19 | 0.61 | 0.08 | 0.924 | Se 58% |
| 102 | 6.12 to 6.22 | 0.60 | 0.06 | 0.923 | Se 59% |
| 103 | 6.16 to 6.27 | 0.57 | 0.06 | 0.922 | Se 61% |
| 104 | 6.24 to 6.36 | 0.58 | 0.07 | 0.919 | Se 60% |
| 105 | 6.29 to 6.42 | 0.63 | 0.12 | 0.918 | Se 59% |
| 106 | 6.31 to 6.49 | 0.64 | 0.14 | 0.917 | Se 55% |
| 107 | 6.37 to 6.53 | 0.69 | 0.13 | 0.915 | Se 55% |
| 108 | 6.38 to 6.54 | 0.72 | 0.10 | 0.915 | Se 54% |
| 109 | 6.48 to 6.56 | 0.66 | 0.11 | 0.914 | Se 55% |
| 110 | 6.50 to 6.57 | 0.65 | 0.11 | 0.913 | Se 55% |
| 111 | 6.52 to 6.61 | 0.70 | 0.10 | 0.913 | Se 55% |
| 112 | 6.55 to 6.62 | 0.70 | 0.09 | 0.912 | Se 55% |
| 113 | 6.58 to 6.66 | 0.75 | 0.08 | 0.911 | Se 53% |
| 114 | 6.61 to 6.68 | 0.74 | 0.09 | 0.911 | Se 53% |
| 115 | 6.64 to 6.70 | 0.78 | 0.06 | 0.910 | Se 52% |
| 116 | 6.67 to 6.72 | 0.79 | 0.06 | 0.910 | Se 52% |
| 117 | 6.70 to 6.73 | 0.78 | 0.04 | 0.909 | Se 53% |
| 118 | 6.72 to 6.76 | 0.81 | 0.08 | 0.909 | Se 50% |
| 119 | 6.73 to 6.78 | 0.79 | 0.07 | 0.908 | Se 49% |
| 120 | 6.76 to 6.84 | 0.70 | 0.10 | 0.907 | Se 49% |
| 121 | 6.78 to 6.86 | 0.73 | 0.07 | 0.906 | Se 44% |
| 122 | 6.81 to 6.88 | 0.72 | 0.11 | 0.906 | Se 37% |
| 123 | 6.82 to 6.92 | 0.70 | 0.11 | 0.905 | Cl 33% |
| 124 | 6.85 to 6.94 | 0.77 | 0.12 | 0.905 | Se 40% |
| 125 | 6.88 to 6.97 | 0.83 | 0.14 | 0.904 | Se 41% |
| 126 | 6.91 to 7.00 | 0.85 | 0.11 | 0.903 | Se 49% |
| 127 | 6.96 to 7.04 | 0.86 | 0.12 | 0.902 | Se 39% |
| 128 | 6.98 to 7.06 | 0.80 | 0.12 | 0.901 | Se 39% |
| 129 | 7.02 to 7.09 | 0.88 | 0.09 | 0.900 | Cl 43% |
| 130 | 7.04 to 7.14 | 0.86 | 0.09 | 0.899 | Se 39% |
| 131 | 7.09 to 7.20 | 0.87 | 0.11 | 0.898 | Zn 39% |
| 132 | 7.11 to 7.26 | 0.86 | 0.09 | 0.897 | Se 41% |
| 133 | 7.14 to 7.29 | 0.93 | 0.08 | 0.896 | Zn 43% |
| 134 | 7.22 to 7.31 | 0.93 | 0.09 | 0.895 | Zn 42% |
| 135 | 7.25 to 7.34 | 0.88 | 0.04 | 0.894 | Zn 44% |
| 136 | 7.28 to 7.37 | 0.92 | 0.12 | 0.893 | Zn 38% |
| 137 | 7.33 to 7.43 | 0.86 | 0.06 | 0.892 | Zn 40% |
| 138 | 7.38 to 7.46 | 0.81 | 0.09 | 0.891 | Zn 39% |
| 139 | 7.41 to 7.52 | 0.81 | 0.08 | 0.889 | Cl 52% |
| 140 | 7.46 to 7.66 | 0.84 | 0.07 | 0.888 | Cl 61% |
| 141 | 7.53 to 7.75 | 0.94 | 0.12 | 0.886 | Cl 65% |
| 142 | 7.67 to 7.88 | 1.02 | 0.20 | 0.880 | Cl 70% |
| 143 | 7.74 to 7.91 | 1.02 | 0.15 | 0.879 | Cl 68% |
| 144 | 7.86 to 7.94 | 0.97 | 0.13 | 0.877 | Cl 65% |
| 145 | 7.94 to 8.14 | 0.86 | 0.16 | 0.874 | Cl 64% |
| 146 | 7.98 to 8.22 | 0.81 | 0.16 | 0.872 | Cl 66% |
| 147 | 8.15 to 8.50 | 0.85 | 0.09 | 0.865 | Cl 67% |
| 148 | 8.47 to 8.54 | 0.93 | 0.07 | 0.859 | Cl 64% |
| 149 | 8.58 to 8.71 | 0.72 | 0.20 | 0.854 | Cl 67% |
| 150 | 8.67 to 8.85 | 0.70 | 0.15 | 0.852 | Cl 66% |
| 151 | 8.80 to 8.91 | 0.75 | 0.06 | 0.848 | Cl 37% |
| 152 | 8.87 to 9.03 | 0.77 | 0.03 | 0.846 | S 45% |
| 153 | 9.00 to 9.06 | 0.82 | 0.08 | 0.843 | S 55% |
| 154 | 9.02 to 9.11 | 0.79 | 0.04 | 0.842 | S 54% |
| 155 | 9.09 to 9.18 | 0.77 | 0.05 | 0.840 | Cl 45% |
| 156 | 9.12 to 9.22 | 0.72 | 0.08 | 0.839 | Cl 52% |
| 157 | 9.15 to 9.24 | 0.70 | 0.08 | 0.838 | S 41% |
| 158 | 9.20 to 9.29 | 0.69 | 0.06 | 0.836 | S 50% |
| 159 | 9.26 to 9.36 | 0.74 | 0.05 | 0.834 | S 62% |
| 160 | 9.32 to 9.41 | 0.77 | 0.04 | 0.832 | S 72% |
| 161 | 9.36 to 9.49 | 0.73 | 0.02 | 0.830 | S 68% |
| 162 | 9.44 to 9.59 | 0.74 | 0.01 | 0.828 | S 70% |
| 163 | 9.50 to 9.64 | 0.70 | 0.02 | 0.825 | S 63% |
| 164 | 9.59 to 9.79 | 0.69 | 0.03 | 0.823 | S 68% |
| 165 | 9.70 to 9.91 | 0.67 | 0.06 | 0.819 | S 47% |
| 166 | 9.83 to 10.00 | 0.61 | 0.03 | 0.814 | S 77% |
| 167 | 10.02 to 10.12 | 0.54 | 0.07 | 0.809 | S 50% |
| 168 | 10.13 to 10.17 | 0.50 | 0.06 | 0.806 | Cl 37% |

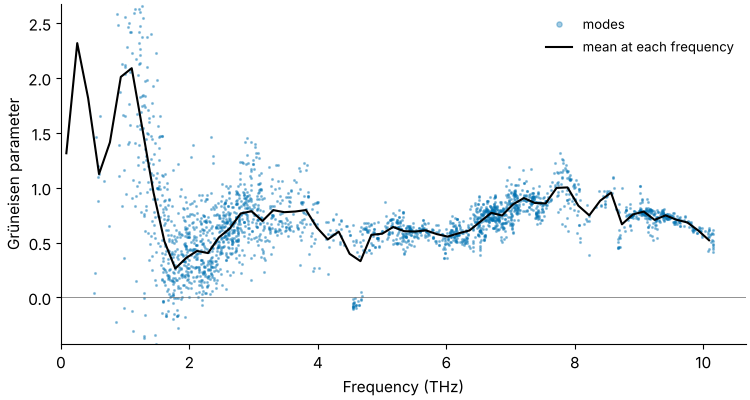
The volume Grüneisen parameters of 2,500 modes of ordering F2-1 picked at random from the mesh, of which 23 lie outside the plot. A positive one softens as the crystal swells. Modes with a negative one hold 2.5% of the heat capacity at 300 K.

#### Expansion to first order

Warming at a fixed cell builds up a thermal pressure, positive in compression, whose slope with temperature is Σ c·γᵢ/V over the modes, where c is a mode's heat capacity. Letting the cell yield turns that into α = S·Σ c·γ/V. At 300 K, Cv = 2.8140 k per atom and V = 23.792 Å³ per atom, so Cv/V = 1.6329 MPa/K.

| Direction | γ, weighted by heat capacity | Thermal pressure's slope (MPa/K) | α (10⁻⁶/K) |
| --- | --- | --- | --- |
| xx | 0.704 | 1.149 | 7.33 |
| yy | 0.758 | 1.238 | 7.74 |
| zz | 0.656 | 1.072 | 26.65 |
| yz | −0.011 | −0.017 | 0.04 |
| xz | −0.005 | −0.008 | −0.01 |
| xy | 0.040 | 0.066 | 2.99 |

The first three add up to a volume coefficient of 41.7×10⁻⁶/K, and the shears are engineering strains. The tensor's principal values are 6.0, 9.0, 26.6×10⁻⁶/K. Zero-point motion alone swells the static cell by 0.48% in volume. The heat capacity at constant pressure adds T·V·α·C·α, which is 0.0242 k per atom at 300 K.

| T (K) | γ = αBV/Cv | α along a (10⁻⁶/K) | along b | along c | α volume | Volume over the static one (%) | Cp (J/(K mol of atoms)) |
| --- | --- | --- | --- | --- | --- | --- | --- |
| 30 | 0.917 | 0.20 | −0.24 | 10.80 | 10.81 | 0.492 | 4.473 |
| 40 | 0.833 | 0.58 | 0.13 | 13.90 | 14.69 | 0.505 | 6.683 |
| 50 | 0.788 | 1.08 | 0.65 | 16.16 | 17.97 | 0.521 | 8.648 |
| 75 | 0.732 | 2.57 | 2.24 | 19.82 | 24.73 | 0.575 | 12.831 |
| 100 | 0.707 | 3.92 | 3.76 | 22.03 | 29.81 | 0.643 | 16.012 |
| 125 | 0.695 | 4.93 | 4.92 | 23.47 | 33.42 | 0.723 | 18.287 |
| 150 | 0.688 | 5.65 | 5.77 | 24.43 | 35.96 | 0.810 | 19.888 |
| 200 | 0.681 | 6.55 | 6.83 | 25.57 | 39.05 | 0.998 | 21.855 |
| 250 | 0.678 | 7.03 | 7.42 | 26.17 | 40.73 | 1.198 | 22.941 |
| 300 | 0.676 | 7.32 | 7.76 | 26.53 | 41.71 | 1.404 | 23.598 |
| 350 | 0.675 | 7.51 | 7.98 | 26.75 | 42.34 | 1.614 | 24.028 |
| 400 | 0.674 | 7.63 | 8.13 | 26.90 | 42.76 | 1.827 | 24.328 |
| 450 | 0.673 | 7.71 | 8.23 | 27.00 | 43.05 | 2.042 | 24.550 |
| 500 | 0.673 | 7.78 | 8.31 | 27.08 | 43.26 | 2.258 | 24.722 |
| 600 | 0.673 | 7.86 | 8.41 | 27.17 | 43.54 | 2.692 | 24.974 |
| 700 | 0.672 | 7.91 | 8.47 | 27.24 | 43.72 | 3.128 | 25.158 |
| 800 | 0.672 | 7.94 | 8.51 | 27.28 | 43.83 | 3.566 | 25.305 |
| 900 | 0.672 | 7.96 | 8.54 | 27.30 | 43.91 | 4.004 | 25.430 |
| 1000 | 0.672 | 7.98 | 8.56 | 27.32 | 43.96 | 4.444 | 25.541 |

Under 30 K the mesh is too coarse for the few modes that count.

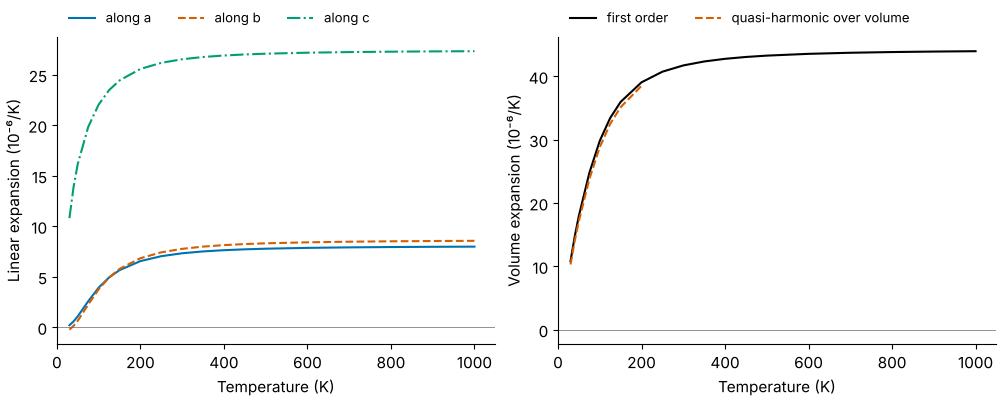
The coefficients of thermal expansion of ordering F2-1, along the conventional cell's axes to first order (left) and of its volume (right). The quasi-harmonic curve ends where its least free energy leaves the volumes in the fit, or at 1,000 K.

#### The quasi-harmonic approximation over volume

At each of these volumes the cell's shape and the atoms were relaxed in the static potential, and the phonons were calculated again. Energies are in meV per atom, the static one being measured from the static minimum.

| Change (%) | Volume (Å³/atom) | Static energy | Static pressure (GPa) | Lowest mode (THz) | Mean (THz) | Phonons' free energy at 0 K | 300 K | 600 K | 900 K | In the fit |
| --- | --- | --- | --- | --- | --- | --- | --- | --- | --- | --- |
| −3.5 | 22.959 | 2.79 | 1.148 | 0.10 | 5.031 | 31.21 | −28.17 | −167.85 | −347.24 | yes |
| −2.0 | 23.316 | 0.86 | 0.601 | 0.11 | 4.976 | 30.87 | −29.05 | −169.52 | −349.72 | yes |
| −1.0 | 23.554 | 0.21 | 0.282 | 0.09 | 4.942 | 30.66 | −29.61 | −170.58 | −351.30 | yes |
| 0.0 | 23.792 | 0.00 | 0.000 | 0.09 | 4.910 | 30.46 | −30.16 | −171.65 | −352.87 | yes |
| 1.0 | 24.030 | 0.19 | −0.246 | 0.10 | 4.883 | 30.29 | −30.66 | −172.61 | −354.31 | yes |
| 2.0 | 24.268 | 0.71 | −0.458 | 0.16i | 4.854 | 30.11 | −31.28 | −173.79 | −356.05 | no |
| 3.5 | 24.625 | 2.03 | −0.710 | 0.05 | 4.821 | 29.91 | −31.95 | −175.10 | −358.01 | no |
| 5.0 | 24.982 | 3.82 | −0.879 | 0.01i | 4.796 | 29.75 | −32.57 | −176.30 | −359.80 | no |
| 7.0 | 25.458 | 6.55 | −0.918 | 0.20i | 4.785 | 29.68 | −32.97 | −177.07 | −360.94 | no |
| 9.5 | 26.052 | 9.07 | −0.575 | 0.20i | 4.824 | 29.93 | −32.22 | −175.62 | −358.77 | no |

Modes that are imaginary or under 0.1 THz are left out of the sums, and take their entropy with them. So the fit uses the longest run of volumes round the static one in which a real lowest mode keeps a third of its frequency, the share that is left out changes by under 0.05%, the cell relaxed, and the results lie on smooth curves.

The static energy is fitted by a third-order Birch–Murnaghan curve, which gives the calculated pressures within 0.01 GPa, and the phonons' free energy by a parabola, which misses it at 300 K by at most 0.012 meV per atom. Their sum F is least at the equilibrium volume. There B = V·∂²F/∂V², α = (∂s/∂V)/B with s the entropy, and Cp = Cv + T·V·B·α².

| T (K) | Volume (Å³/atom) | B (GPa) | α volume (10⁻⁶/K) | The same to first order | Cp (J/(K mol of atoms)) |
| --- | --- | --- | --- | --- | --- |
| 0 | 23.9035 | 26.2 | 0.0 | 0.0 | 0.000 |
| 50 | 23.9132 | 26.0 | 17.1 | 18.0 | 8.671 |
| 75 | 23.9252 | 25.8 | 23.8 | 24.7 | 12.862 |
| 100 | 23.9413 | 25.6 | 28.8 | 29.8 | 16.046 |
| 125 | 23.9595 | 25.4 | 32.5 | 33.4 | 18.319 |
| 150 | 23.9798 | 25.2 | 35.1 | 36.0 | 19.916 |
| 200 | 24.0242 | 24.8 | 38.5 | 39.0 | 21.874 |

By 250 K the least free energy has left the volumes in the fit, and no value is given.

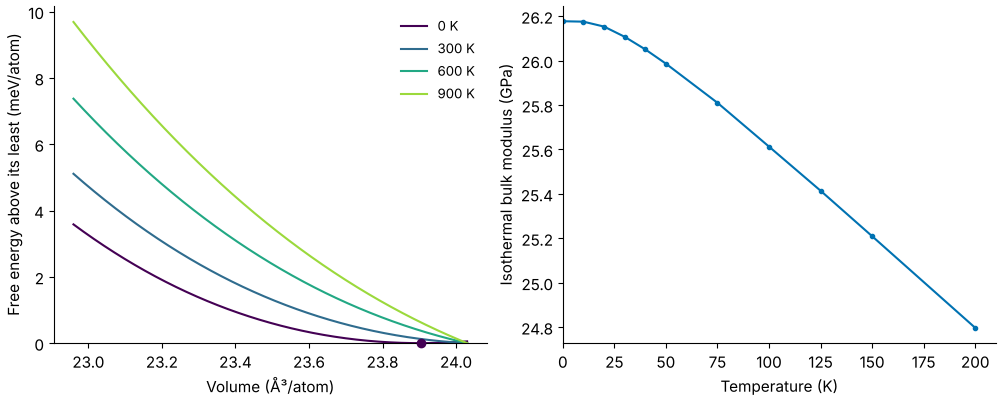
The fitted quasi-harmonic free energy of ordering F2-1 against volume, each curve measured from its own lowest value, with a dot on each minimum that lies inside the range (left). The bulk modulus is the curvature at the minimum (right).

#### Error bars

The first-order calculation was repeated with a supercell of 784 atoms, a mesh of 10×4×2 and strains of ±1.0%. Its lowest mode is 0.27 THz. At 300 K the two runs give the following.

| Run | α along a (10⁻⁶/K) | along b | along c | α volume | γ = αBV/Cv | Static B (GPa) | Cp (J/(K mol of atoms)) | Entropy (J/(K mol of atoms)) |
| --- | --- | --- | --- | --- | --- | --- | --- | --- |
| Main | 7.32 | 7.76 | 26.53 | 41.71 | 0.68 | 26.45 | 23.60 | 36.27 |
| Repeated | 8.21 | 5.94 | 27.37 | 41.72 | 0.68 | 26.46 | 23.60 | 36.27 |

The route over volume ends at 200 K, so the two theories' difference there is carried to 300 K in proportion to the temperature.

| Value | Source | Arithmetic | Change |
| --- | --- | --- | --- |
| Volume expansion, first order (10⁻⁶/K) | supercell, mesh and strain | 41.72 − 41.71 | 0.01 |
| Volume expansion, first order (10⁻⁶/K) | the two theories | (38.49 − 39.05) × 300/200 | −0.84 |
| Grüneisen parameter, αBV/Cv | supercell, mesh and strain | 0.68 − 0.68 | 0.00 |
| Grüneisen parameter, αBV/Cv | the two theories | −0.84 × 0.0162, which is BV/Cv in 10⁶ K | −0.01 |
| Cp (J/(K mol of atoms)) | supercell, mesh and strain | 23.60 − 23.60 | 0.00 |
| Cp (J/(K mol of atoms)) | the expansion's bar | 2 × 0.84/41.71 × 0.20, which is Cp − Cv | 0.01 |
| Vibrational entropy (J/(K mol of atoms)) | supercell, mesh and strain | 36.27 − 36.27 | 0.00 |
| Static bulk modulus (GPa) | supercell, mesh and strain | 26.46 − 26.45 | 0.01 |

A value's bar is the root of the sum of the squares of its changes, and at least one in the last place that is printed.

### Ordering F2-207

The ordering (P1, 56 atoms) was taken from DFT and relaxed again in the learned potential, since phonons need a structure at rest in the forces that are used. Its volume went from 23.815 to 23.822 Å³ per atom, a change of 0.0%, and the furthest that an atom moved within the cell was 0.060 Å. The conventional cell is then a = 5.547, b = 11.163 and c = 21.614 Å, with α = 86.7°, β = 86.7° and γ = 89.6°.

The force constants come from moving each of the 56 atoms of the primitive cell by ±0.02 Å along three axes, in a supercell of 2184 atoms whose shortest repeat is 37.5 Å. On a mesh of 14×6×4 wave vectors, which avoids Γ, the frequencies reach 10.14 THz and average 4.90 THz. The lowest is 0.10 THz, so none is imaginary.

The mesh's modes are spread as follows, per atom of the crystal. Each mode is divided among the elements by their shares of its kinetic energy.

| Frequency (THz) | All | Zn | Sb | Se | Cl | S |
| --- | --- | --- | --- | --- | --- | --- |
| 0.00 to 0.34 | 0.0015 | 0.0005 | 0.0002 | 0.0005 | 0.0002 | 0.0001 |
| 0.34 to 0.68 | 0.0074 | 0.0027 | 0.0010 | 0.0026 | 0.0009 | 0.0003 |
| 0.68 to 1.01 | 0.0291 | 0.0116 | 0.0031 | 0.0072 | 0.0066 | 0.0006 |
| 1.01 to 1.35 | 0.0963 | 0.0386 | 0.0119 | 0.0201 | 0.0244 | 0.0014 |
| 1.35 to 1.69 | 0.1408 | 0.0561 | 0.0197 | 0.0395 | 0.0233 | 0.0023 |
| 1.69 to 2.03 | 0.2168 | 0.0879 | 0.0245 | 0.0675 | 0.0328 | 0.0041 |
| 2.03 to 2.37 | 0.2408 | 0.0997 | 0.0206 | 0.0780 | 0.0372 | 0.0053 |
| 2.37 to 2.70 | 0.2044 | 0.0784 | 0.0179 | 0.0566 | 0.0463 | 0.0052 |
| 2.70 to 3.04 | 0.1857 | 0.0654 | 0.0240 | 0.0446 | 0.0466 | 0.0050 |
| 3.04 to 3.38 | 0.1384 | 0.0497 | 0.0120 | 0.0299 | 0.0433 | 0.0035 |
| 3.38 to 3.72 | 0.0606 | 0.0249 | 0.0010 | 0.0049 | 0.0283 | 0.0016 |
| 3.72 to 4.06 | 0.0489 | 0.0171 | 0.0006 | 0.0058 | 0.0242 | 0.0012 |
| 4.06 to 4.39 | 0.0254 | 0.0131 | 0.0005 | 0.0076 | 0.0027 | 0.0014 |
| 4.39 to 4.73 | 0.0464 | 0.0262 | 0.0008 | 0.0099 | 0.0084 | 0.0012 |
| 4.73 to 5.07 | 0.0520 | 0.0269 | 0.0024 | 0.0189 | 0.0018 | 0.0020 |
| 5.07 to 5.41 | 0.1172 | 0.0432 | 0.0175 | 0.0518 | 0.0024 | 0.0024 |
| 5.41 to 5.75 | 0.0727 | 0.0309 | 0.0102 | 0.0286 | 0.0012 | 0.0018 |
| 5.75 to 6.08 | 0.0844 | 0.0201 | 0.0143 | 0.0477 | 0.0009 | 0.0015 |
| 6.08 to 6.42 | 0.1001 | 0.0240 | 0.0124 | 0.0575 | 0.0044 | 0.0018 |
| 6.42 to 6.76 | 0.2226 | 0.0869 | 0.0086 | 0.1170 | 0.0081 | 0.0020 |
| 6.76 to 7.10 | 0.2478 | 0.0920 | 0.0063 | 0.1045 | 0.0425 | 0.0025 |
| 7.10 to 7.43 | 0.1451 | 0.0542 | 0.0025 | 0.0452 | 0.0373 | 0.0058 |
| 7.43 to 7.77 | 0.0627 | 0.0177 | 0.0002 | 0.0058 | 0.0381 | 0.0009 |
| 7.77 to 8.11 | 0.0670 | 0.0188 | 0.0001 | 0.0021 | 0.0453 | 0.0007 |
| 8.11 to 8.45 | 0.0251 | 0.0074 | 0.0000 | 0.0004 | 0.0170 | 0.0003 |
| 8.45 to 8.79 | 0.0687 | 0.0192 | 0.0001 | 0.0006 | 0.0351 | 0.0137 |
| 8.79 to 9.12 | 0.0652 | 0.0150 | 0.0001 | 0.0005 | 0.0275 | 0.0221 |
| 9.12 to 9.46 | 0.1008 | 0.0186 | 0.0001 | 0.0008 | 0.0311 | 0.0501 |
| 9.46 to 9.80 | 0.0821 | 0.0140 | 0.0011 | 0.0009 | 0.0134 | 0.0527 |
| 9.80 to 10.14 | 0.0441 | 0.0107 | 0.0006 | 0.0003 | 0.0117 | 0.0209 |

#### Heat capacity and entropy

With x = hν/kT, a mode adds k·x²eˣ/(eˣ − 1)² to the heat capacity, k[x/(eˣ − 1) − ln(1 − e⁻ˣ)] to the entropy, and hν/2 + kT ln(1 − e⁻ˣ) to the free energy. These are averaged over the mesh, and given per atom. The mean square frequency is 31.02 THz², which corresponds to a Debye temperature of (h/k)·√(5⟨ν²⟩/3) = 345 K.

| T (K) | Free energy (meV) | Energy (meV) | Entropy (k) | Cv (k) | Cv (J/(g K)) |
| --- | --- | --- | --- | --- | --- |
| 0 | 30.42 | 30.42 | 0.0000 | 0.0000 | 0.0000 |
| 30 | 30.24 | 30.87 | 0.2437 | 0.5380 | 0.0694 |
| 40 | 29.95 | 31.45 | 0.4355 | 0.8025 | 0.1034 |
| 50 | 29.49 | 32.25 | 0.6403 | 1.0379 | 0.1338 |
| 75 | 27.55 | 35.05 | 1.1601 | 1.5405 | 0.1986 |
| 100 | 24.51 | 38.80 | 1.6585 | 1.9225 | 0.2478 |
| 125 | 20.43 | 43.25 | 2.1185 | 2.1944 | 0.2829 |
| 150 | 15.41 | 48.19 | 2.5364 | 2.3846 | 0.3074 |
| 200 | 2.88 | 59.02 | 3.2577 | 2.6159 | 0.3372 |
| 250 | −12.49 | 70.59 | 3.8562 | 2.7411 | 0.3534 |
| 300 | −30.22 | 82.57 | 4.3630 | 2.8149 | 0.3629 |
| 350 | −49.99 | 94.81 | 4.8007 | 2.8615 | 0.3689 |
| 400 | −71.52 | 107.21 | 5.1849 | 2.8927 | 0.3729 |
| 450 | −94.61 | 119.72 | 5.5270 | 2.9145 | 0.3757 |
| 500 | −119.09 | 132.31 | 5.8349 | 2.9303 | 0.3778 |
| 600 | −171.75 | 157.66 | 6.3712 | 2.9513 | 0.3805 |
| 700 | −228.67 | 183.15 | 6.8272 | 2.9640 | 0.3821 |
| 800 | −289.25 | 208.73 | 7.2235 | 2.9724 | 0.3832 |
| 900 | −353.03 | 234.37 | 7.5740 | 2.9781 | 0.3839 |
| 1000 | −419.68 | 260.06 | 7.8880 | 2.9823 | 0.3845 |

#### Stiffness

The cell was strained by ±0.6% in each of the six Voigt directions, with shears as engineering strains, and its atoms were relaxed each time. x, y and z are the Cartesian axes in which the conventional cell's unit vectors are a = (1.000, 0.001, −0.001), b = (0.007, 1.000, −0.001), c = (0.059, 0.057, 0.997). Stresses are in GPa, and positive in tension.

| Strain | xx | yy | zz | yz | xz | xy | Energy (meV/atom) | Largest shift (Å) |
| --- | --- | --- | --- | --- | --- | --- | --- | --- |
| +xx | 0.340 | 0.170 | 0.107 | 0.001 | −0.002 | −0.004 | 0.152 | 0.019 |
| −xx | −0.350 | −0.178 | −0.117 | −0.002 | 0.001 | 0.003 | 0.158 | 0.019 |
| +yy | 0.170 | 0.379 | 0.116 | −0.001 | 0.000 | −0.005 | 0.171 | 0.020 |
| −yy | −0.178 | −0.386 | −0.125 | 0.001 | 0.000 | 0.005 | 0.174 | 0.020 |
| +zz | 0.106 | 0.114 | 0.168 | 0.000 | −0.001 | −0.002 | 0.078 | 0.034 |
| −zz | −0.117 | −0.126 | −0.183 | 0.000 | 0.001 | 0.001 | 0.083 | 0.033 |
| +yz | 0.001 | −0.003 | −0.004 | 0.100 | −0.002 | −0.004 | 0.044 | 0.024 |
| −yz | −0.003 | −0.001 | −0.003 | −0.099 | 0.002 | 0.004 | 0.047 | 0.024 |
| +xz | −0.004 | −0.001 | −0.005 | −0.001 | 0.103 | −0.005 | 0.046 | 0.023 |
| −xz | −0.001 | −0.002 | −0.002 | 0.002 | −0.103 | 0.005 | 0.046 | 0.023 |
| +xy | −0.004 | −0.006 | −0.001 | −0.004 | −0.005 | 0.159 | 0.073 | 0.013 |
| −xy | 0.002 | 0.005 | 0.001 | 0.004 | 0.005 | −0.159 | 0.074 | 0.013 |

Each column of the stiffness is the difference between two such stresses over 0.012. So C₁₁ = (0.340 − (−0.350))/0.012 = 57.4 GPa. Making the matrix symmetric and giving it the relaxed structure's symmetry changes no entry by more than 0.1 GPa.

| C (GPa) | xx | yy | zz | yz | xz | xy |
| --- | --- | --- | --- | --- | --- | --- |
| xx | 57.4 | 29.0 | 18.7 | 0.3 | −0.3 | −0.6 |
| yy | 29.0 | 63.8 | 20.1 | −0.2 | 0.0 | −0.9 |
| zz | 18.7 | 20.1 | 29.2 | −0.1 | −0.2 | −0.2 |
| yz | 0.3 | −0.2 | −0.1 | 16.6 | −0.3 | −0.7 |
| xz | −0.3 | 0.0 | −0.2 | −0.3 | 17.2 | −0.9 |
| xy | −0.6 | −0.9 | −0.2 | −0.7 | −0.9 | 26.5 |

Its least eigenvalue is 16.4 GPa, so it resists every strain. Its inverse is the compliance S, and one over the sum of S's upper left nine entries is the static bulk modulus under even pressure, 26.4 GPa.

#### Grüneisen parameters

The force constants were calculated again in each of the twelve strained cells. A mode with eigenvector e and angular frequency ω then has γᵢ = −⟨e|∂D/∂εᵢ|e⟩/(2ω²) = −∂ln ω/∂εᵢ, where D is the dynamical matrix, and its volume parameter is the mean of γ along x, y and z. The optical modes at Γ are these. Modes within 0.005 THz share their mean. No separate long-range electric term is added to the phonons, so the splitting of longitudinal from transverse optical modes is missing at Γ and rough near it.

| Mode | THz | Mostly | γ xx | γ yy | γ zz | γ volume |
| --- | --- | --- | --- | --- | --- | --- |
| 4 | 0.88 | Zn 33% | 2.59 | 1.47 | 3.89 | 2.65 |
| 5 | 0.90 | Zn 46% | 1.41 | 2.74 | 5.46 | 3.20 |
| 6 | 0.94 | Zn 40% | 2.91 | 2.44 | 5.59 | 3.65 |
| 7 | 0.99 | Zn 31% | 1.14 | 1.59 | 3.54 | 2.09 |
| 8 | 1.15 | Zn 53% | 4.81 | 4.93 | 7.90 | 5.88 |
| 9 | 1.23 | Cl 53% | 1.87 | 1.33 | 3.22 | 2.14 |
| 10 | 1.38 | Zn 51% | 1.38 | 1.03 | 2.90 | 1.77 |
| 11 | 1.44 | Zn 41% | 1.31 | 0.46 | 1.50 | 1.09 |
| 12 | 1.46 | Se 32% | 0.96 | −0.03 | 1.00 | 0.65 |
| 13 | 1.49 | Se 41% | 1.03 | 0.41 | 1.11 | 0.85 |
| 14 | 1.52 | Se 34% | 0.32 | 0.09 | 1.55 | 0.65 |
| 15 | 1.55 | Se 36% | 1.11 | 0.19 | 1.51 | 0.94 |
| 16 | 1.59 | Zn 45% | 0.80 | 0.31 | 1.77 | 0.96 |
| 17 | 1.72 | Zn 50% | 0.34 | 0.06 | 0.46 | 0.29 |
| 18 | 1.74 | Se 46% | 0.22 | 0.75 | −0.24 | 0.24 |
| 19 | 1.78 | Zn 44% | 0.46 | 0.18 | 0.13 | 0.26 |
| 20 | 1.79 | Zn 40% | 0.36 | 0.53 | 0.30 | 0.40 |
| 21 | 1.83 | Zn 50% | 0.09 | −0.40 | −0.68 | −0.33 |
| 22 | 1.83 | Zn 55% | 0.09 | −0.40 | −0.68 | −0.33 |
| 23 | 1.88 | Zn 44% | −0.41 | 0.16 | 0.15 | −0.03 |
| 24 | 1.91 | Zn 44% | 0.44 | 0.13 | 0.26 | 0.28 |
| 25 | 1.94 | Zn 42% | −0.59 | −0.21 | 0.43 | −0.12 |
| 26 | 1.96 | Zn 48% | −0.04 | −0.02 | 0.34 | 0.09 |
| 27 | 2.02 | Se 34% | 0.33 | 0.37 | 0.18 | 0.29 |
| 28 | 2.04 | Se 41% | 0.41 | 0.10 | 0.21 | 0.24 |
| 29 | 2.06 | Se 42% | 0.75 | 0.39 | 0.30 | 0.48 |
| 30 | 2.08 | Zn 41% | 0.66 | 0.42 | 0.30 | 0.46 |
| 31 | 2.12 | Zn 45% | 0.32 | −0.16 | 0.31 | 0.16 |
| 32 | 2.14 | Zn 48% | 0.15 | −0.14 | 0.16 | 0.05 |
| 33 | 2.18 | Zn 51% | −0.25 | −0.68 | −0.06 | −0.33 |
| 34 | 2.20 | Zn 64% | −0.26 | −0.58 | 0.01 | −0.28 |
| 35 | 2.23 | Zn 41% | 0.01 | 0.15 | 0.03 | 0.06 |
| 36 | 2.25 | Zn 34% | 0.28 | 0.19 | 0.03 | 0.17 |
| 37 | 2.29 | Cl 39% | 0.71 | 0.11 | 0.58 | 0.47 |
| 38 | 2.31 | Zn 40% | −0.01 | 0.00 | 0.39 | 0.12 |
| 39 | 2.34 | Se 38% | 0.95 | 0.29 | 0.77 | 0.67 |
| 40 | 2.36 | Zn 48% | −0.12 | −0.15 | 0.04 | −0.08 |
| 41 | 2.39 | Cl 33% | 0.57 | 0.39 | 0.44 | 0.47 |
| 42 | 2.40 | Zn 50% | −0.15 | −0.02 | 0.03 | −0.05 |
| 43 | 2.45 | Zn 45% | 0.30 | 0.28 | 0.31 | 0.29 |
| 44 | 2.48 | Zn 43% | 0.62 | 0.31 | 0.74 | 0.56 |
| 45 | 2.51 | Zn 42% | 1.03 | 0.52 | 1.31 | 0.96 |
| 46 | 2.52 | Zn 57% | 0.34 | 0.03 | 0.41 | 0.26 |
| 47 | 2.56 | Se 43% | 1.00 | 0.74 | 1.11 | 0.95 |
| 48 | 2.58 | Cl 35% | 0.24 | 0.60 | 0.86 | 0.57 |
| 49 | 2.59 | Zn 43% | 0.35 | 0.31 | 0.58 | 0.41 |
| 50 | 2.64 | Zn 36% | 0.62 | 0.42 | 0.97 | 0.67 |
| 51 | 2.70 | Zn 41% | −0.13 | 0.86 | 0.92 | 0.55 |
| 52 | 2.73 | Zn 36% | 0.30 | 0.77 | 1.09 | 0.72 |
| 53 | 2.76 | Cl 48% | 0.70 | 1.59 | 2.06 | 1.45 |
| 54 | 2.79 | Zn 47% | 0.40 | 0.76 | 0.60 | 0.59 |
| 55 | 2.79 | Zn 35% | 0.40 | 0.76 | 0.60 | 0.59 |
| 56 | 2.82 | Zn 28% | 1.00 | 0.95 | 0.89 | 0.95 |
| 57 | 2.84 | Zn 30% | 1.19 | 0.77 | 1.12 | 1.03 |
| 58 | 2.86 | Sb 45% | 0.44 | 0.53 | 0.74 | 0.57 |
| 59 | 2.89 | Zn 39% | −0.12 | 0.70 | 0.60 | 0.39 |
| 60 | 2.91 | Se 41% | 0.59 | 0.73 | 0.59 | 0.64 |
| 61 | 2.96 | Se 39% | 0.50 | 0.36 | 0.52 | 0.46 |
| 62 | 2.99 | Zn 45% | 0.10 | 0.44 | 0.33 | 0.29 |
| 63 | 3.01 | Zn 40% | 0.21 | 0.54 | 0.51 | 0.42 |
| 64 | 3.04 | Zn 42% | 0.09 | 0.54 | 0.70 | 0.44 |
| 65 | 3.08 | Zn 49% | 0.50 | 0.31 | 0.68 | 0.50 |
| 66 | 3.12 | Cl 55% | 1.01 | 1.09 | 1.45 | 1.18 |
| 67 | 3.19 | Zn 45% | 0.63 | 0.40 | 0.48 | 0.50 |
| 68 | 3.21 | Zn 55% | 0.71 | 0.44 | 0.87 | 0.67 |
| 69 | 3.23 | Zn 39% | 0.45 | 0.50 | 0.51 | 0.48 |
| 70 | 3.28 | Cl 50% | 1.21 | 0.80 | 1.47 | 1.16 |
| 71 | 3.32 | Cl 61% | 1.13 | 0.62 | 1.31 | 1.02 |
| 72 | 3.39 | Cl 63% | 0.17 | 0.66 | 0.97 | 0.60 |
| 73 | 3.51 | Zn 54% | 0.52 | 0.62 | 0.72 | 0.62 |
| 74 | 3.53 | Cl 71% | 0.55 | 0.82 | 1.35 | 0.91 |
| 75 | 3.59 | Cl 59% | −0.02 | 0.92 | 0.91 | 0.60 |
| 76 | 3.77 | Cl 80% | 0.60 | 0.41 | 0.44 | 0.48 |
| 77 | 3.83 | Se 44% | 0.66 | 0.78 | 0.58 | 0.67 |
| 78 | 3.97 | Zn 52% | 0.74 | 0.75 | 0.43 | 0.64 |
| 79 | 4.05 | Zn 57% | 0.77 | 0.64 | 0.43 | 0.61 |
| 80 | 4.48 | Zn 53% | 0.67 | 0.72 | 0.43 | 0.61 |
| 81 | 4.53 | Zn 57% | 0.54 | 0.68 | 0.43 | 0.55 |
| 82 | 4.55 | Zn 58% | 0.11 | −0.39 | 0.22 | −0.02 |
| 83 | 4.88 | Zn 43% | 0.74 | 0.89 | 0.49 | 0.71 |
| 84 | 5.00 | Se 62% | 0.21 | 1.17 | 0.58 | 0.65 |
| 85 | 5.06 | Se 65% | 0.90 | 0.96 | 0.38 | 0.75 |
| 86 | 5.10 | Zn 42% | 0.62 | 0.66 | 0.33 | 0.54 |
| 87 | 5.16 | Zn 49% | 0.74 | 0.86 | 0.43 | 0.68 |
| 88 | 5.30 | Se 49% | 0.83 | 0.80 | 0.39 | 0.68 |
| 89 | 5.31 | Se 57% | 0.88 | 0.85 | 0.40 | 0.71 |
| 90 | 5.48 | Zn 62% | 0.71 | 0.71 | 0.38 | 0.60 |
| 91 | 5.54 | Zn 61% | 0.64 | 0.72 | 0.37 | 0.57 |
| 92 | 5.62 | Se 54% | 0.98 | 1.06 | 0.25 | 0.76 |
| 93 | 5.68 | Zn 50% | 0.59 | 0.72 | 0.43 | 0.58 |
| 94 | 5.74 | Zn 50% | 0.81 | 0.77 | 0.41 | 0.67 |
| 95 | 5.93 | Se 58% | 0.75 | 0.81 | 0.43 | 0.66 |
| 96 | 5.97 | Se 75% | 0.75 | 0.89 | 0.41 | 0.69 |
| 97 | 5.98 | Se 50% | 0.67 | 0.67 | 0.42 | 0.59 |
| 98 | 6.06 | Se 58% | 0.54 | 0.81 | 0.33 | 0.56 |
| 99 | 6.09 | Se 51% | 0.48 | 0.75 | 0.35 | 0.52 |
| 100 | 6.11 | Se 48% | 0.57 | 0.76 | 0.39 | 0.58 |
| 101 | 6.13 | Zn 69% | 0.56 | 0.70 | 0.37 | 0.54 |
| 102 | 6.21 | Se 54% | 0.57 | 0.79 | 0.39 | 0.58 |
| 103 | 6.25 | Se 63% | 0.68 | 0.83 | 0.47 | 0.66 |
| 104 | 6.26 | Se 62% | 0.68 | 0.83 | 0.47 | 0.66 |
| 105 | 6.32 | Se 59% | 0.35 | 0.65 | 0.34 | 0.45 |
| 106 | 6.35 | Se 55% | 0.42 | 0.78 | 0.38 | 0.53 |
| 107 | 6.44 | Se 50% | 0.85 | 0.98 | 0.48 | 0.77 |
| 108 | 6.49 | Se 60% | 0.55 | 0.65 | 0.48 | 0.56 |
| 109 | 6.52 | Se 54% | 0.81 | 1.06 | 0.54 | 0.80 |
| 110 | 6.54 | Se 52% | 0.71 | 0.78 | 0.53 | 0.67 |
| 111 | 6.58 | Se 54% | 0.82 | 0.90 | 0.55 | 0.75 |
| 112 | 6.58 | Se 51% | 0.82 | 0.90 | 0.55 | 0.75 |
| 113 | 6.60 | Se 56% | 0.84 | 0.88 | 0.52 | 0.75 |
| 114 | 6.63 | Se 53% | 1.03 | 1.15 | 0.56 | 0.91 |
| 115 | 6.65 | Se 54% | 1.02 | 1.10 | 0.52 | 0.88 |
| 116 | 6.66 | Se 51% | 0.82 | 0.74 | 0.58 | 0.71 |
| 117 | 6.70 | Se 55% | 0.77 | 0.87 | 0.55 | 0.73 |
| 118 | 6.75 | Se 50% | 0.95 | 1.01 | 0.58 | 0.85 |
| 119 | 6.77 | Se 60% | 1.01 | 1.10 | 0.53 | 0.88 |
| 120 | 6.81 | Se 53% | 1.01 | 0.99 | 0.55 | 0.85 |
| 121 | 6.83 | Se 44% | 1.09 | 0.91 | 0.56 | 0.85 |
| 122 | 6.87 | Se 43% | 0.78 | 0.98 | 0.40 | 0.72 |
| 123 | 6.88 | Cl 37% | 0.75 | 0.94 | 0.33 | 0.67 |
| 124 | 6.89 | Se 51% | 0.76 | 0.86 | 0.52 | 0.71 |
| 125 | 6.93 | Se 51% | 1.00 | 1.11 | 0.53 | 0.88 |
| 126 | 6.97 | Cl 38% | 1.27 | 1.26 | 0.57 | 1.03 |
| 127 | 6.99 | Se 47% | 1.01 | 1.06 | 0.54 | 0.87 |
| 128 | 7.01 | Se 51% | 0.80 | 0.92 | 0.56 | 0.76 |
| 129 | 7.02 | Se 43% | 0.85 | 1.12 | 0.53 | 0.84 |
| 130 | 7.04 | Cl 68% | 0.74 | 1.12 | 0.92 | 0.93 |
| 131 | 7.07 | Zn 36% | 1.02 | 1.07 | 0.58 | 0.89 |
| 132 | 7.11 | Se 52% | 1.00 | 0.95 | 0.54 | 0.83 |
| 133 | 7.20 | Se 49% | 1.01 | 1.01 | 0.47 | 0.83 |
| 134 | 7.24 | Zn 42% | 0.82 | 0.93 | 0.39 | 0.71 |
| 135 | 7.25 | Cl 51% | 1.29 | 1.24 | 0.95 | 1.16 |
| 136 | 7.29 | Zn 38% | 0.77 | 0.94 | 0.49 | 0.73 |
| 137 | 7.33 | Cl 78% | 1.00 | 1.27 | 0.60 | 0.96 |
| 138 | 7.34 | Cl 56% | 1.21 | 1.17 | 0.78 | 1.05 |
| 139 | 7.36 | Zn 44% | 0.81 | 0.65 | 0.57 | 0.67 |
| 140 | 7.43 | Zn 43% | 0.94 | 0.97 | 0.40 | 0.77 |
| 141 | 7.51 | Cl 78% | 0.77 | 0.68 | 0.65 | 0.70 |
| 142 | 7.65 | Cl 86% | 1.53 | 1.56 | 0.83 | 1.31 |
| 143 | 7.78 | Cl 48% | 1.16 | 1.11 | 0.47 | 0.91 |
| 144 | 7.83 | Cl 61% | 1.06 | 0.86 | 0.57 | 0.83 |
| 145 | 7.90 | Cl 70% | 0.75 | 0.80 | 0.45 | 0.67 |
| 146 | 7.98 | Cl 64% | 1.11 | 1.13 | 0.76 | 1.00 |
| 147 | 8.09 | Cl 71% | 0.77 | 0.88 | 0.55 | 0.73 |
| 148 | 8.45 | Cl 66% | 1.04 | 1.34 | 0.42 | 0.93 |
| 149 | 8.54 | Cl 59% | 0.83 | 1.60 | 0.78 | 1.07 |
| 150 | 8.68 | Cl 69% | 0.60 | 1.18 | 0.72 | 0.83 |
| 151 | 8.72 | S 74% | 0.83 | 0.98 | 0.44 | 0.75 |
| 152 | 8.79 | Cl 69% | 0.54 | 1.11 | 0.87 | 0.84 |
| 153 | 8.87 | Cl 57% | 0.65 | 1.00 | 0.29 | 0.65 |
| 154 | 8.98 | S 68% | 0.86 | 0.87 | 0.52 | 0.75 |
| 155 | 9.02 | Cl 69% | 0.66 | 1.00 | 0.55 | 0.74 |
| 156 | 9.11 | Cl 77% | 0.71 | 0.62 | 0.73 | 0.68 |
| 157 | 9.12 | Cl 73% | 0.63 | 0.88 | 0.48 | 0.67 |
| 158 | 9.21 | S 81% | 0.69 | 0.85 | 0.44 | 0.66 |
| 159 | 9.35 | S 81% | 0.85 | 0.84 | 0.52 | 0.73 |
| 160 | 9.41 | S 70% | 0.89 | 0.93 | 0.44 | 0.75 |
| 161 | 9.43 | S 81% | 0.94 | 0.94 | 0.46 | 0.78 |
| 162 | 9.51 | S 70% | 0.66 | 0.68 | 0.49 | 0.61 |
| 163 | 9.59 | Cl 58% | 0.73 | 0.58 | 0.66 | 0.66 |
| 164 | 9.68 | S 79% | 0.78 | 0.78 | 0.46 | 0.67 |
| 165 | 9.72 | S 66% | 0.86 | 0.94 | 0.33 | 0.71 |
| 166 | 9.88 | S 79% | 0.72 | 0.63 | 0.56 | 0.63 |
| 167 | 10.00 | S 81% | 0.34 | 0.33 | 0.39 | 0.36 |
| 168 | 10.12 | Cl 61% | 0.37 | 0.40 | 0.43 | 0.40 |

Over the whole mesh, with the branches numbered by frequency at each wave vector:

| Branch | Range (THz) | Mean γ | Its standard deviation | Heat capacity at 300 K (k) | Mostly |
| --- | --- | --- | --- | --- | --- |
| 1 | 0.10 to 1.24 | 1.62 | 1.03 | 0.998 | Zn 41% |
| 2 | 0.18 to 1.27 | 1.53 | 0.76 | 0.998 | Zn 38% |
| 3 | 0.36 to 1.31 | 1.99 | 0.62 | 0.998 | Zn 42% |
| 4 | 0.67 to 1.35 | 1.97 | 0.73 | 0.997 | Zn 39% |
| 5 | 0.79 to 1.42 | 1.56 | 1.01 | 0.997 | Zn 40% |
| 6 | 0.99 to 1.44 | 1.47 | 1.19 | 0.997 | Zn 41% |
| 7 | 1.02 to 1.51 | 1.26 | 0.99 | 0.996 | Zn 39% |
| 8 | 1.11 to 1.54 | 1.32 | 0.95 | 0.996 | Zn 39% |
| 9 | 1.17 to 1.57 | 1.01 | 0.75 | 0.996 | Zn 40% |
| 10 | 1.25 to 1.61 | 0.75 | 0.68 | 0.996 | Zn 41% |
| 11 | 1.29 to 1.65 | 0.79 | 0.53 | 0.995 | Zn 41% |
| 12 | 1.36 to 1.68 | 0.64 | 0.57 | 0.995 | Zn 40% |
| 13 | 1.42 to 1.70 | 0.61 | 0.52 | 0.995 | Zn 40% |
| 14 | 1.50 to 1.72 | 0.55 | 0.44 | 0.994 | Zn 40% |
| 15 | 1.52 to 1.74 | 0.43 | 0.35 | 0.994 | Zn 40% |
| 16 | 1.58 to 1.77 | 0.38 | 0.39 | 0.994 | Zn 41% |
| 17 | 1.62 to 1.79 | 0.28 | 0.32 | 0.994 | Zn 42% |
| 18 | 1.66 to 1.81 | 0.27 | 0.31 | 0.994 | Zn 38% |
| 19 | 1.73 to 1.83 | 0.15 | 0.32 | 0.993 | Zn 43% |
| 20 | 1.76 to 1.85 | 0.06 | 0.35 | 0.993 | Zn 42% |
| 21 | 1.79 to 1.89 | 0.22 | 0.33 | 0.993 | Zn 39% |
| 22 | 1.83 to 1.91 | 0.31 | 0.31 | 0.993 | Zn 40% |
| 23 | 1.84 to 1.95 | 0.25 | 0.27 | 0.992 | Zn 40% |
| 24 | 1.86 to 1.99 | 0.31 | 0.27 | 0.992 | Zn 39% |
| 25 | 1.88 to 2.01 | 0.33 | 0.30 | 0.992 | Zn 40% |
| 26 | 1.91 to 2.03 | 0.35 | 0.26 | 0.992 | Zn 40% |
| 27 | 1.93 to 2.04 | 0.35 | 0.27 | 0.992 | Zn 41% |
| 28 | 1.95 to 2.09 | 0.31 | 0.17 | 0.991 | Zn 41% |
| 29 | 1.97 to 2.13 | 0.30 | 0.20 | 0.991 | Zn 42% |
| 30 | 1.99 to 2.15 | 0.31 | 0.22 | 0.991 | Zn 42% |
| 31 | 2.03 to 2.17 | 0.33 | 0.22 | 0.991 | Zn 41% |
| 32 | 2.06 to 2.20 | 0.26 | 0.19 | 0.990 | Zn 42% |
| 33 | 2.07 to 2.22 | 0.29 | 0.27 | 0.990 | Zn 42% |
| 34 | 2.10 to 2.24 | 0.26 | 0.24 | 0.990 | Zn 44% |
| 35 | 2.14 to 2.26 | 0.31 | 0.23 | 0.990 | Zn 42% |
| 36 | 2.16 to 2.28 | 0.30 | 0.22 | 0.990 | Zn 42% |
| 37 | 2.18 to 2.30 | 0.36 | 0.23 | 0.989 | Zn 41% |
| 38 | 2.20 to 2.32 | 0.37 | 0.23 | 0.989 | Zn 40% |
| 39 | 2.23 to 2.34 | 0.41 | 0.27 | 0.989 | Zn 40% |
| 40 | 2.24 to 2.36 | 0.42 | 0.24 | 0.989 | Zn 41% |
| 41 | 2.26 to 2.40 | 0.45 | 0.30 | 0.988 | Zn 39% |
| 42 | 2.31 to 2.44 | 0.45 | 0.27 | 0.988 | Zn 41% |
| 43 | 2.33 to 2.47 | 0.45 | 0.26 | 0.988 | Zn 40% |
| 44 | 2.37 to 2.50 | 0.46 | 0.24 | 0.987 | Zn 40% |
| 45 | 2.42 to 2.53 | 0.46 | 0.21 | 0.987 | Zn 39% |
| 46 | 2.43 to 2.55 | 0.49 | 0.18 | 0.987 | Zn 40% |
| 47 | 2.49 to 2.58 | 0.54 | 0.18 | 0.986 | Zn 39% |
| 48 | 2.53 to 2.60 | 0.58 | 0.14 | 0.986 | Zn 38% |
| 49 | 2.56 to 2.63 | 0.62 | 0.16 | 0.986 | Zn 37% |
| 50 | 2.58 to 2.66 | 0.60 | 0.14 | 0.986 | Zn 37% |
| 51 | 2.59 to 2.69 | 0.64 | 0.15 | 0.985 | Zn 36% |
| 52 | 2.63 to 2.73 | 0.63 | 0.19 | 0.985 | Zn 36% |
| 53 | 2.66 to 2.76 | 0.64 | 0.21 | 0.985 | Zn 36% |
| 54 | 2.69 to 2.78 | 0.66 | 0.20 | 0.984 | Zn 36% |
| 55 | 2.72 to 2.81 | 0.71 | 0.22 | 0.984 | Zn 34% |
| 56 | 2.76 to 2.83 | 0.72 | 0.20 | 0.984 | Zn 32% |
| 57 | 2.79 to 2.87 | 0.68 | 0.13 | 0.983 | Zn 34% |
| 58 | 2.81 to 2.89 | 0.71 | 0.20 | 0.983 | Zn 35% |
| 59 | 2.83 to 2.93 | 0.74 | 0.20 | 0.982 | Zn 36% |
| 60 | 2.87 to 2.96 | 0.71 | 0.24 | 0.982 | Zn 36% |
| 61 | 2.90 to 3.03 | 0.63 | 0.19 | 0.982 | Zn 36% |
| 62 | 2.94 to 3.08 | 0.62 | 0.19 | 0.981 | Zn 36% |
| 63 | 2.98 to 3.10 | 0.63 | 0.18 | 0.981 | Zn 34% |
| 64 | 3.02 to 3.13 | 0.66 | 0.19 | 0.980 | Zn 33% |
| 65 | 3.05 to 3.17 | 0.61 | 0.21 | 0.980 | Zn 34% |
| 66 | 3.08 to 3.18 | 0.62 | 0.18 | 0.979 | Zn 34% |
| 67 | 3.12 to 3.22 | 0.66 | 0.26 | 0.979 | Zn 34% |
| 68 | 3.16 to 3.30 | 0.68 | 0.19 | 0.978 | Cl 40% |
| 69 | 3.23 to 3.33 | 0.71 | 0.17 | 0.977 | Cl 38% |
| 70 | 3.27 to 3.38 | 0.69 | 0.18 | 0.977 | Zn 39% |
| 71 | 3.30 to 3.43 | 0.84 | 0.22 | 0.976 | Cl 44% |
| 72 | 3.34 to 3.52 | 0.78 | 0.17 | 0.975 | Zn 45% |
| 73 | 3.43 to 3.84 | 0.67 | 0.15 | 0.973 | Zn 46% |
| 74 | 3.46 to 3.94 | 0.91 | 0.22 | 0.972 | Cl 63% |
| 75 | 3.53 to 4.01 | 0.72 | 0.16 | 0.970 | Cl 57% |
| 76 | 3.58 to 4.19 | 0.64 | 0.22 | 0.968 | Cl 51% |
| 77 | 3.66 to 4.37 | 0.59 | 0.17 | 0.967 | Zn 41% |
| 78 | 3.93 to 4.48 | 0.61 | 0.10 | 0.963 | Zn 52% |
| 79 | 4.10 to 4.62 | 0.49 | 0.20 | 0.960 | Zn 55% |
| 80 | 4.39 to 4.68 | 0.18 | 0.29 | 0.956 | Zn 57% |
| 81 | 4.55 to 4.84 | 0.36 | 0.27 | 0.954 | Zn 54% |
| 82 | 4.61 to 4.95 | 0.56 | 0.06 | 0.952 | Zn 52% |
| 83 | 4.87 to 5.05 | 0.58 | 0.07 | 0.949 | Zn 53% |
| 84 | 4.95 to 5.12 | 0.57 | 0.07 | 0.947 | Zn 48% |
| 85 | 5.06 to 5.15 | 0.61 | 0.08 | 0.946 | Se 42% |
| 86 | 5.09 to 5.22 | 0.61 | 0.06 | 0.945 | Se 43% |
| 87 | 5.18 to 5.31 | 0.61 | 0.08 | 0.944 | Se 42% |
| 88 | 5.22 to 5.35 | 0.62 | 0.07 | 0.943 | Se 44% |
| 89 | 5.27 to 5.42 | 0.60 | 0.08 | 0.942 | Se 47% |
| 90 | 5.29 to 5.49 | 0.61 | 0.06 | 0.940 | Se 44% |
| 91 | 5.33 to 5.55 | 0.60 | 0.04 | 0.939 | Zn 43% |
| 92 | 5.39 to 5.65 | 0.60 | 0.05 | 0.938 | Zn 43% |
| 93 | 5.46 to 5.70 | 0.60 | 0.03 | 0.936 | Zn 42% |
| 94 | 5.64 to 5.74 | 0.60 | 0.03 | 0.934 | Zn 40% |
| 95 | 5.71 to 5.90 | 0.61 | 0.04 | 0.932 | Se 45% |
| 96 | 5.74 to 5.99 | 0.64 | 0.05 | 0.929 | Se 54% |
| 97 | 5.85 to 6.02 | 0.64 | 0.07 | 0.927 | Se 59% |
| 98 | 5.97 to 6.06 | 0.63 | 0.05 | 0.926 | Se 58% |
| 99 | 6.02 to 6.10 | 0.67 | 0.06 | 0.925 | Se 61% |
| 100 | 6.07 to 6.14 | 0.65 | 0.07 | 0.924 | Se 60% |
| 101 | 6.11 to 6.19 | 0.57 | 0.08 | 0.923 | Se 58% |
| 102 | 6.18 to 6.28 | 0.57 | 0.08 | 0.921 | Se 58% |
| 103 | 6.25 to 6.34 | 0.60 | 0.06 | 0.919 | Se 59% |
| 104 | 6.29 to 6.42 | 0.64 | 0.11 | 0.918 | Se 55% |
| 105 | 6.32 to 6.47 | 0.67 | 0.09 | 0.917 | Se 54% |
| 106 | 6.35 to 6.50 | 0.72 | 0.07 | 0.916 | Se 52% |
| 107 | 6.44 to 6.52 | 0.74 | 0.05 | 0.915 | Se 53% |
| 108 | 6.49 to 6.53 | 0.74 | 0.10 | 0.914 | Se 53% |
| 109 | 6.51 to 6.57 | 0.78 | 0.10 | 0.914 | Se 53% |
| 110 | 6.54 to 6.59 | 0.76 | 0.06 | 0.913 | Se 53% |
| 111 | 6.58 to 6.62 | 0.75 | 0.06 | 0.912 | Se 53% |
| 112 | 6.59 to 6.64 | 0.79 | 0.05 | 0.912 | Se 53% |
| 113 | 6.61 to 6.67 | 0.80 | 0.05 | 0.911 | Se 53% |
| 114 | 6.63 to 6.69 | 0.80 | 0.08 | 0.910 | Se 52% |
| 115 | 6.66 to 6.70 | 0.77 | 0.07 | 0.910 | Se 53% |
| 116 | 6.67 to 6.73 | 0.77 | 0.06 | 0.909 | Se 53% |
| 117 | 6.71 to 6.77 | 0.81 | 0.04 | 0.909 | Se 51% |
| 118 | 6.75 to 6.78 | 0.80 | 0.03 | 0.908 | Se 51% |
| 119 | 6.77 to 6.82 | 0.81 | 0.05 | 0.907 | Se 50% |
| 120 | 6.80 to 6.84 | 0.78 | 0.07 | 0.907 | Se 47% |
| 121 | 6.81 to 6.85 | 0.76 | 0.08 | 0.906 | Se 41% |
| 122 | 6.82 to 6.88 | 0.71 | 0.09 | 0.906 | Zn 36% |
| 123 | 6.83 to 6.90 | 0.76 | 0.08 | 0.905 | Se 42% |
| 124 | 6.87 to 6.92 | 0.78 | 0.05 | 0.905 | Se 48% |
| 125 | 6.88 to 6.95 | 0.82 | 0.07 | 0.904 | Se 46% |
| 126 | 6.91 to 6.98 | 0.85 | 0.07 | 0.903 | Se 46% |
| 127 | 6.94 to 7.00 | 0.80 | 0.06 | 0.903 | Se 47% |
| 128 | 6.97 to 7.02 | 0.82 | 0.06 | 0.902 | Se 46% |
| 129 | 7.01 to 7.05 | 0.85 | 0.09 | 0.901 | Zn 34% |
| 130 | 7.02 to 7.07 | 0.93 | 0.03 | 0.900 | Cl 50% |
| 131 | 7.05 to 7.11 | 0.87 | 0.08 | 0.900 | Se 42% |
| 132 | 7.08 to 7.15 | 0.86 | 0.08 | 0.899 | Se 47% |
| 133 | 7.11 to 7.21 | 0.84 | 0.07 | 0.898 | Se 44% |
| 134 | 7.12 to 7.25 | 0.91 | 0.10 | 0.897 | Zn 39% |
| 135 | 7.17 to 7.29 | 0.91 | 0.17 | 0.896 | Zn 39% |
| 136 | 7.23 to 7.32 | 0.83 | 0.09 | 0.894 | Zn 40% |
| 137 | 7.29 to 7.37 | 0.82 | 0.08 | 0.893 | Cl 34% |
| 138 | 7.32 to 7.40 | 0.84 | 0.07 | 0.892 | Zn 36% |
| 139 | 7.36 to 7.47 | 0.81 | 0.07 | 0.891 | Cl 40% |
| 140 | 7.39 to 7.51 | 0.81 | 0.06 | 0.890 | Cl 54% |
| 141 | 7.46 to 7.63 | 0.84 | 0.08 | 0.887 | Cl 59% |
| 142 | 7.52 to 7.77 | 0.91 | 0.12 | 0.886 | Cl 61% |
| 143 | 7.69 to 7.84 | 0.93 | 0.15 | 0.881 | Cl 72% |
| 144 | 7.75 to 7.92 | 0.96 | 0.13 | 0.878 | Cl 66% |
| 145 | 7.86 to 7.99 | 0.88 | 0.15 | 0.876 | Cl 67% |
| 146 | 7.96 to 8.16 | 0.77 | 0.14 | 0.873 | Cl 69% |
| 147 | 8.04 to 8.22 | 0.83 | 0.13 | 0.871 | Cl 67% |
| 148 | 8.17 to 8.50 | 0.87 | 0.07 | 0.864 | Cl 68% |
| 149 | 8.48 to 8.55 | 0.95 | 0.07 | 0.859 | Cl 65% |
| 150 | 8.58 to 8.72 | 0.78 | 0.19 | 0.854 | Cl 65% |
| 151 | 8.69 to 8.79 | 0.72 | 0.10 | 0.852 | S 41% |
| 152 | 8.70 to 8.84 | 0.74 | 0.09 | 0.851 | Cl 40% |
| 153 | 8.82 to 9.01 | 0.78 | 0.07 | 0.847 | Cl 58% |
| 154 | 8.98 to 9.05 | 0.79 | 0.09 | 0.843 | S 58% |
| 155 | 9.02 to 9.13 | 0.81 | 0.07 | 0.841 | S 40% |
| 156 | 9.11 to 9.18 | 0.75 | 0.10 | 0.839 | Cl 53% |
| 157 | 9.13 to 9.22 | 0.68 | 0.08 | 0.838 | Cl 62% |
| 158 | 9.19 to 9.29 | 0.64 | 0.06 | 0.836 | S 42% |
| 159 | 9.27 to 9.39 | 0.67 | 0.06 | 0.834 | S 59% |
| 160 | 9.32 to 9.43 | 0.75 | 0.05 | 0.832 | S 70% |
| 161 | 9.41 to 9.47 | 0.69 | 0.05 | 0.830 | S 79% |
| 162 | 9.48 to 9.55 | 0.71 | 0.05 | 0.828 | S 65% |
| 163 | 9.52 to 9.60 | 0.60 | 0.03 | 0.826 | S 68% |
| 164 | 9.63 to 9.71 | 0.57 | 0.15 | 0.822 | S 67% |
| 165 | 9.69 to 9.76 | 0.70 | 0.05 | 0.821 | S 56% |
| 166 | 9.73 to 9.93 | 0.54 | 0.13 | 0.818 | S 72% |
| 167 | 9.89 to 10.08 | 0.57 | 0.07 | 0.813 | S 78% |
| 168 | 10.07 to 10.14 | 0.43 | 0.02 | 0.808 | Cl 62% |

#### Expansion to first order

Warming at a fixed cell builds up a thermal pressure, positive in compression, whose slope with temperature is Σ c·γᵢ/V over the modes, where c is a mode's heat capacity. Letting the cell yield turns that into α = S·Σ c·γ/V. At 300 K, Cv = 2.8149 k per atom and V = 23.822 Å³ per atom, so Cv/V = 1.6314 MPa/K.

| Direction | γ, weighted by heat capacity | Thermal pressure's slope (MPa/K) | α (10⁻⁶/K) |
| --- | --- | --- | --- |
| xx | 0.667 | 1.088 | 6.66 |
| yy | 0.680 | 1.110 | 4.85 |
| zz | 0.679 | 1.108 | 30.32 |
| yz | 0.007 | 0.012 | 0.85 |
| xz | −0.004 | −0.006 | 0.24 |
| xy | 0.021 | 0.034 | 1.87 |

The first three add up to a volume coefficient of 41.8×10⁻⁶/K, and the shears are engineering strains. The tensor's principal values are 4.5, 7.1, 30.3×10⁻⁶/K. Zero-point motion alone swells the static cell by 0.48% in volume. The heat capacity at constant pressure adds T·V·α·C·α, which is 0.0240 k per atom at 300 K.

| T (K) | γ = αBV/Cv | α along a (10⁻⁶/K) | along b | along c | α volume | Volume over the static one (%) | Cp (J/(K mol of atoms)) |
| --- | --- | --- | --- | --- | --- | --- | --- |
| 30 | 0.905 | −0.13 | −1.17 | 11.89 | 10.67 | 0.493 | 4.475 |
| 40 | 0.827 | 0.12 | −1.32 | 15.69 | 14.57 | 0.506 | 6.676 |
| 50 | 0.785 | 0.54 | −1.19 | 18.45 | 17.88 | 0.522 | 8.637 |
| 75 | 0.732 | 1.96 | −0.08 | 22.77 | 24.73 | 0.576 | 12.827 |
| 100 | 0.708 | 3.29 | 1.21 | 25.28 | 29.87 | 0.644 | 16.019 |
| 125 | 0.696 | 4.29 | 2.26 | 26.88 | 33.52 | 0.724 | 18.299 |
| 150 | 0.690 | 5.01 | 3.04 | 27.93 | 36.07 | 0.811 | 19.901 |
| 200 | 0.683 | 5.89 | 4.01 | 29.18 | 39.17 | 1.000 | 21.866 |
| 250 | 0.679 | 6.37 | 4.55 | 29.84 | 40.85 | 1.200 | 22.949 |
| 300 | 0.678 | 6.66 | 4.87 | 30.23 | 41.83 | 1.407 | 23.603 |
| 350 | 0.676 | 6.84 | 5.07 | 30.47 | 42.46 | 1.618 | 24.031 |
| 400 | 0.676 | 6.96 | 5.20 | 30.63 | 42.88 | 1.832 | 24.330 |
| 450 | 0.675 | 7.04 | 5.30 | 30.75 | 43.17 | 2.047 | 24.551 |
| 500 | 0.675 | 7.10 | 5.37 | 30.83 | 43.38 | 2.263 | 24.721 |
| 600 | 0.674 | 7.18 | 5.46 | 30.94 | 43.66 | 2.698 | 24.972 |
| 700 | 0.674 | 7.23 | 5.52 | 31.00 | 43.83 | 3.136 | 25.155 |
| 800 | 0.674 | 7.26 | 5.55 | 31.04 | 43.94 | 3.575 | 25.300 |
| 900 | 0.674 | 7.28 | 5.58 | 31.07 | 44.02 | 4.015 | 25.424 |
| 1000 | 0.674 | 7.30 | 5.60 | 31.10 | 44.08 | 4.455 | 25.533 |

Under 30 K the mesh is too coarse for the few modes that count.

#### The quasi-harmonic approximation over volume

At each of these volumes the cell's shape and the atoms were relaxed in the static potential, and the phonons were calculated again. Energies are in meV per atom, the static one being measured from the static minimum.

| Change (%) | Volume (Å³/atom) | Static energy | Static pressure (GPa) | Lowest mode (THz) | Mean (THz) | Phonons' free energy at 0 K | 300 K | 600 K | 900 K | In the fit |
| --- | --- | --- | --- | --- | --- | --- | --- | --- | --- | --- |
| −3.5 | 22.989 | 2.79 | 1.148 | 0.10 | 5.024 | 31.17 | −28.22 | −167.94 | −347.36 | yes |
| −2.0 | 23.346 | 0.86 | 0.601 | 0.10 | 4.969 | 30.83 | −29.08 | −169.57 | −349.78 | yes |
| −1.0 | 23.584 | 0.21 | 0.282 | 0.10 | 4.935 | 30.61 | −29.66 | −170.67 | −351.42 | yes |
| 0.0 | 23.822 | 0.00 | 0.000 | 0.10 | 4.904 | 30.42 | −30.22 | −171.75 | −353.03 | yes |
| 1.0 | 24.061 | 0.19 | −0.247 | 0.10 | 4.875 | 30.24 | −30.76 | −172.78 | −354.55 | yes |
| 2.0 | 24.299 | 0.71 | −0.458 | 0.10 | 4.848 | 30.08 | −31.28 | −173.78 | −356.04 | yes |
| 3.5 | 24.656 | 2.03 | −0.710 | 0.07 | 4.816 | 29.88 | −31.95 | −175.07 | −357.97 | yes |
| 5.0 | 25.014 | 3.82 | −0.878 | 0.03 | 4.790 | 29.72 | −32.58 | −176.29 | −359.78 | no |
| 7.0 | 25.490 | 6.56 | −0.918 | 0.19i | 4.779 | 29.65 | −32.96 | −177.03 | −360.86 | no |
| 9.5 | 26.086 | 9.10 | −0.584 | 0.22i | 4.816 | 29.88 | −32.28 | −175.71 | −358.91 | no |

Modes that are imaginary or under 0.1 THz are left out of the sums, and take their entropy with them. So the fit uses the longest run of volumes round the static one in which a real lowest mode keeps a third of its frequency, the share that is left out changes by under 0.05%, the cell relaxed, and the results lie on smooth curves.

The static energy is fitted by a third-order Birch–Murnaghan curve, which gives the calculated pressures within 0.01 GPa, and the phonons' free energy by a parabola, which misses it at 300 K by at most 0.025 meV per atom. Their sum F is least at the equilibrium volume. There B = V·∂²F/∂V², α = (∂s/∂V)/B with s the entropy, and Cp = Cv + T·V·B·α².

| T (K) | Volume (Å³/atom) | B (GPa) | α volume (10⁻⁶/K) | The same to first order | Cp (J/(K mol of atoms)) |
| --- | --- | --- | --- | --- | --- |
| 0 | 23.9350 | 25.8 | 0.0 | 0.0 | 0.000 |
| 50 | 23.9454 | 25.5 | 18.2 | 17.9 | 8.665 |
| 75 | 23.9583 | 25.3 | 25.0 | 24.7 | 12.862 |
| 100 | 23.9750 | 25.1 | 30.2 | 29.9 | 16.057 |
| 125 | 23.9942 | 24.9 | 34.0 | 33.5 | 18.336 |
| 150 | 24.0154 | 24.6 | 36.8 | 36.1 | 19.936 |
| 200 | 24.0621 | 24.2 | 40.3 | 39.2 | 21.894 |
| 250 | 24.1121 | 23.7 | 42.5 | 40.8 | 22.972 |
| 300 | 24.1643 | 23.2 | 44.0 | 41.8 | 23.622 |
| 350 | 24.2185 | 22.7 | 45.2 | 42.5 | 24.047 |
| 400 | 24.2735 | 22.2 | 46.1 | 42.9 | 24.344 |
| 450 | 24.3302 | 21.7 | 46.9 | 43.2 | 24.563 |
| 500 | 24.3877 | 21.3 | 47.7 | 43.4 | 24.733 |
| 600 | 24.5061 | 20.3 | 49.1 | 43.7 | 24.983 |
| 700 | 24.6287 | 19.4 | 50.5 | 43.8 | 25.166 |

By 800 K the least free energy has left the volumes in the fit, and no value is given.

#### Error bars

The first-order calculation was repeated with a supercell of 784 atoms, a mesh of 10×4×2 and strains of ±1.0%. Its lowest mode is 0.27 THz. At 300 K the two runs give the following.

| Run | α along a (10⁻⁶/K) | along b | along c | α volume | γ = αBV/Cv | Static B (GPa) | Cp (J/(K mol of atoms)) | Entropy (J/(K mol of atoms)) |
| --- | --- | --- | --- | --- | --- | --- | --- | --- |
| Main | 6.66 | 4.87 | 30.23 | 41.83 | 0.68 | 26.42 | 23.60 | 36.28 |
| Repeated | 8.19 | 6.06 | 27.13 | 41.41 | 0.67 | 26.43 | 23.60 | 36.28 |

The fit over volume was repeated without an outer volume.

| Fit | B (GPa) | α volume (10⁻⁶/K) |
| --- | --- | --- |
| All volumes | 23.18 | 44.00 |
| Without the smallest | 23.69 | 42.86 |
| Without the largest | 22.80 | 46.85 |

| Value | Source | Arithmetic | Change |
| --- | --- | --- | --- |
| Volume expansion, first order (10⁻⁶/K) | supercell, mesh and strain | 41.41 − 41.83 | −0.42 |
| Volume expansion, first order (10⁻⁶/K) | the two theories | 44.00 − 41.83 | 2.17 |
| Volume expansion, quasi-harmonic over volume (10⁻⁶/K) | the two theories | 41.83 − 44.00 | −2.17 |
| Volume expansion, quasi-harmonic over volume (10⁻⁶/K) | the fit's range | 46.85 − 44.00 | 2.85 |
| Grüneisen parameter, αBV/Cv | supercell, mesh and strain | 0.67 − 0.68 | −0.01 |
| Grüneisen parameter, αBV/Cv | the two theories | 2.17 × 0.0162, which is BV/Cv in 10⁶ K | 0.04 |
| Cp (J/(K mol of atoms)) | supercell, mesh and strain | 23.60 − 23.60 | 0.00 |
| Cp (J/(K mol of atoms)) | the expansion's bar | 2 × 2.21/41.83 × 0.20, which is Cp − Cv | 0.02 |
| Vibrational entropy (J/(K mol of atoms)) | supercell, mesh and strain | 36.28 − 36.28 | 0.00 |
| Static bulk modulus (GPa) | supercell, mesh and strain | 26.43 − 26.42 | 0.01 |
| Bulk modulus, quasi-harmonic over volume (GPa) | the fit's range | 23.69 − 23.18 | 0.51 |

A value's bar is the root of the sum of the squares of its changes, and at least one in the last place that is printed.

### The polymorph's values

| At 300 K | Value | Error bar | The bar covers | Spread among orderings |
| --- | --- | --- | --- | --- |
| Volume expansion, first order (10⁻⁶/K) | 41.8 | ±1.3 | supercell, mesh and strain; the two theories | 0.1 |
| Grüneisen parameter, αBV/Cv | 0.68 | ±0.02 | supercell, mesh and strain; the two theories | 0.00 |
| Cp (J/(K mol of atoms)) | 23.60 | ±0.01 | supercell, mesh and strain; the expansion's bar | 0.00 |
| Vibrational entropy (J/(K mol of atoms)) | 36.27 | ±0.01 | supercell, mesh and strain | 0.01 |
| Static bulk modulus (GPa) | 26.4 | ±0.1 | supercell, mesh and strain | 0.0 |
| Cp (J/(g K)) | 0.366 | ±0.001 | supercell, mesh and strain; the expansion's bar | 0.000 |
| Debye temperature of the hot limit, from the mean square frequency (K) | 346 | not calculated | nothing | 0 |

The linear expansion of ordering F2-1 at 300 K, to first order and in 10⁻⁶/K, is:

| Run | Along a | Along b | Along c | Least principal value | Middle | Greatest |
| --- | --- | --- | --- | --- | --- | --- |
| Main | 7.3 | 7.8 | 26.5 | 6.0 | 9.0 | 26.6 |
| Repeated with other settings | 8.2 | 5.9 | 27.4 | 5.9 | 8.2 | 27.6 |

As a test, six supercells were drawn from the harmonic phonons' own distribution of displacements, with zero-point motion. This is the rms force that the harmonic constants miss in them, as a share of the whole, at the first of 100, 300 and 600 K where it passes 40%. The test's supercell is smaller than the phonons', and has harmonic constants of its own. A large share need not shift an element's mean frequency much.

| T (K) | All atoms of ordering F2-1 | S | Cl | Zn | Se | Sb |
| --- | --- | --- | --- | --- | --- | --- |
| 600 | 35% | 30% | 44% | 38% | 28% | 27% |

| T (K) | All atoms of ordering F2-207 | Zn | Sb | Se | Cl | S |
| --- | --- | --- | --- | --- | --- | --- |
| 600 | 34% | 37% | 29% | 28% | 43% | 32% |

Each error bar is the weighted mean of the orderings' own. No bar covers anharmonicity beyond the quasi-harmonic level or the functional's error. For Cl in ordering F2-1 44% of the rms force isn't harmonic at 600 K, so that element's motion is rough from there. For Cl in ordering F2-207 43% of the rms force isn't harmonic at 600 K, so that element's motion is rough from there. No separate long-range electric term is added to the phonons, so the splitting of longitudinal from transverse optical modes is missing at Γ and rough near it. Values above room temperature assume that the phase survives.

## Inelastic neutron scattering of polymorph F2

The phonons here are calculated in the learned interatomic potential that was used for the structure search.

A neutron that creates a phonon loses that phonon's energy, so the scattering at each momentum transfer Q maps the spectrum. For one mode of angular frequency ω and eigenvector e, the strength is |Σ b·exp(−Q·U·Q/2)·(Q·e)/√m|²·(n + 1)·ħ/(2ω). Σ runs over the primitive cell's N atoms, b is the natural element's coherent scattering length in pymatgen's table, U the atom's mean square displacement, m its mass and n the mode's occupation. The dynamical matrix is taken at Q with the atoms' positions in its phases, so e already holds the phase factor through which the atoms interfere. S(Q, E) is the sum of the strengths in an energy bin, averaged over the directions of Q, and divided by N and by the bin's width. Modes under 0.1 THz are left out.

Polymorph F2 is an ensemble of orderings. This covers ordering F2-1 (P1, 56 atoms) and ordering F2-207 (P1, 56 atoms), which stand for 65% and 35% of its weight at 300 K, each for itself and for any uncalculated orderings that are assigned to it.

### Ordering F2-1

The phonons are the learned potential's, from a supercell of 2184 atoms. In each of 40 shells of Q, 0.25 1/Å thick, 100 vectors were drawn at random. The table gives S(Q, E) in thousandths of fm² per meV and atom, averaged over ranges of Q in 1/Å. Empty rows are skipped. Below the optical modes the scattering comes from few of the vectors, and is the least sure. Warming fills the low modes, but its thermal factor also weakens every one-phonon line, so the warm spectrum can lie under the cold one at high energies.

| Energy (meV) | 20 K, Q 0 to 2 | 20 K, Q 2 to 4 | 20 K, Q 4 to 6 | 20 K, Q 6 to 8 | 20 K, Q 8 to 10 | 300 K, Q 2 to 10 |
| --- | --- | --- | --- | --- | --- | --- |
| 0.0 to 1.1 | 0.2 | 8.6 | 2.5 | 54.3 | 110.2 | 214.0 |
| 1.1 to 2.2 | 1.3 | 18.3 | 41.8 | 122.0 | 211.9 | 443.9 |
| 2.2 to 3.3 | 3.3 | 22.7 | 45.6 | 123.8 | 169.3 | 320.6 |
| 3.3 to 4.4 | 4.5 | 63.8 | 123.0 | 232.9 | 400.3 | 525.5 |
| 4.4 to 5.5 | 10.5 | 121.3 | 260.2 | 467.2 | 745.3 | 843.5 |
| 5.5 to 6.6 | 8.5 | 98.3 | 201.4 | 362.6 | 572.4 | 618.1 |
| 6.6 to 7.7 | 9.7 | 126.1 | 274.7 | 494.0 | 755.2 | 759.5 |
| 7.7 to 8.8 | 10.1 | 126.9 | 290.6 | 485.3 | 759.6 | 683.3 |
| 8.8 to 9.8 | 9.6 | 111.2 | 268.0 | 446.4 | 698.5 | 572.7 |
| 9.8 to 10.9 | 10.1 | 102.4 | 248.2 | 420.5 | 645.0 | 473.0 |
| 10.9 to 12.0 | 10.1 | 99.7 | 234.0 | 369.1 | 590.8 | 392.4 |
| 12.0 to 13.1 | 6.8 | 65.6 | 165.2 | 275.6 | 400.1 | 258.3 |
| 13.1 to 14.2 | 5.2 | 49.1 | 119.1 | 190.2 | 298.7 | 159.5 |
| 14.2 to 15.3 | 2.9 | 28.7 | 68.2 | 112.4 | 177.5 | 87.2 |
| 15.3 to 16.4 | 3.0 | 23.1 | 61.0 | 115.5 | 150.5 | 68.2 |
| 16.4 to 17.5 | 0.9 | 8.9 | 18.0 | 42.2 | 59.5 | 28.3 |
| 17.5 to 18.6 | 0.7 | 5.3 | 11.6 | 19.4 | 38.6 | 19.9 |
| 18.6 to 19.7 | 1.2 | 14.2 | 31.2 | 62.3 | 98.5 | 42.5 |
| 19.7 to 20.8 | 1.0 | 9.6 | 19.7 | 39.6 | 68.4 | 34.3 |
| 20.8 to 21.9 | 2.3 | 12.8 | 33.5 | 56.3 | 85.3 | 45.6 |
| 21.9 to 23.0 | 2.0 | 13.1 | 33.6 | 64.3 | 98.4 | 48.8 |
| 23.0 to 24.1 | 1.3 | 7.4 | 20.7 | 39.2 | 58.0 | 28.0 |
| 24.1 to 25.2 | 2.2 | 9.7 | 28.3 | 53.5 | 77.3 | 37.5 |
| 25.2 to 26.3 | 2.3 | 10.2 | 33.6 | 63.2 | 95.4 | 43.9 |
| 26.3 to 27.3 | 4.2 | 18.0 | 52.8 | 105.7 | 150.3 | 69.3 |
| 27.3 to 28.4 | 7.2 | 30.8 | 85.7 | 159.6 | 240.9 | 101.5 |
| 28.4 to 29.5 | 6.1 | 27.3 | 78.6 | 143.4 | 207.5 | 81.0 |
| 29.5 to 30.6 | 4.9 | 20.4 | 62.0 | 130.1 | 171.3 | 66.6 |
| 30.6 to 31.7 | 3.5 | 17.1 | 48.0 | 92.2 | 123.2 | 42.0 |
| 31.7 to 32.8 | 3.1 | 16.6 | 48.2 | 90.0 | 121.7 | 43.4 |
| 32.8 to 33.9 | 2.2 | 11.4 | 32.1 | 59.5 | 81.3 | 26.1 |
| 33.9 to 35.0 | 0.6 | 3.4 | 10.2 | 17.1 | 23.5 | 6.6 |
| 35.0 to 36.1 | 2.6 | 12.5 | 35.5 | 59.9 | 84.4 | 23.1 |
| 36.1 to 37.2 | 1.5 | 7.6 | 23.4 | 41.4 | 57.9 | 16.2 |
| 37.2 to 38.3 | 3.3 | 16.0 | 44.4 | 79.1 | 110.6 | 32.9 |
| 38.3 to 39.4 | 1.5 | 6.8 | 20.6 | 38.2 | 51.9 | 17.2 |
| 39.4 to 40.5 | 1.2 | 4.7 | 15.6 | 28.8 | 37.0 | 12.1 |
| 40.5 to 41.6 | 0.4 | 1.5 | 4.5 | 8.8 | 12.5 | 4.3 |
| 41.6 to 42.7 | 1.2 | 4.2 | 12.8 | 23.0 | 32.2 | 8.5 |

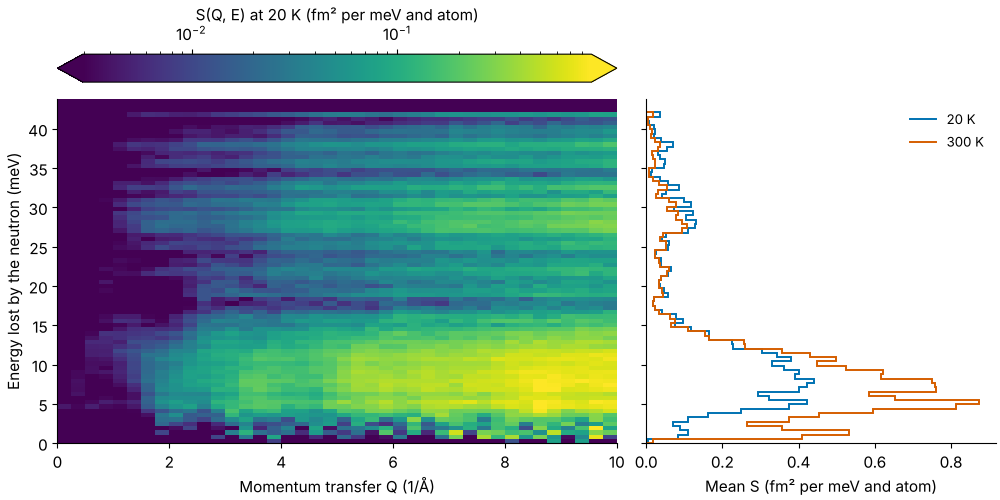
The coherent one-phonon scattering by a powder of ordering F2-1 at 20 K (left, on a logarithmic scale), and its mean over Q from 2 to 10 1/Å at two temperatures (right). The speckle comes from sampling 100 vectors in each shell of Q.

These are the peaks of the mean spectrum at 20 K. A peak is a bin, 0.55 meV wide, that stands over three combined standard errors above the dip between it and any higher one. The search starts after the first bin that lies wholly above 0.1 THz, and at most the ten highest are listed.

| Energy (meV) | THz | S (fm² per meV and atom) | Standard error of S over ten batches of directions |
| --- | --- | --- | --- |
| 5.2 | 1.26 | 0.4216 | ±0.0110 |
| 7.9 | 1.92 | 0.4405 | ±0.0058 |
| 10.7 | 2.58 | 0.3789 | ±0.0043 |
| 15.6 | 3.77 | 0.0976 | ±0.0027 |
| 22.2 | 5.36 | 0.0648 | ±0.0011 |
| 28.2 | 6.81 | 0.1294 | ±0.0019 |
| 29.3 | 7.08 | 0.1234 | ±0.0020 |
| 30.4 | 7.34 | 0.1184 | ±0.0025 |
| 32.5 | 7.87 | 0.0871 | ±0.0020 |
| 38.0 | 9.19 | 0.0705 | ±0.0009 |

### Ordering F2-207

The phonons are the learned potential's, from a supercell of 2184 atoms. In each of 40 shells of Q, 0.25 1/Å thick, 100 vectors were drawn at random. The table gives S(Q, E) in thousandths of fm² per meV and atom, averaged over ranges of Q in 1/Å. Empty rows are skipped. Below the optical modes the scattering comes from few of the vectors, and is the least sure. Warming fills the low modes, but its thermal factor also weakens every one-phonon line, so the warm spectrum can lie under the cold one at high energies.

| Energy (meV) | 20 K, Q 0 to 2 | 20 K, Q 2 to 4 | 20 K, Q 4 to 6 | 20 K, Q 6 to 8 | 20 K, Q 8 to 10 | 300 K, Q 2 to 10 |
| --- | --- | --- | --- | --- | --- | --- |
| 0.0 to 1.1 | 0.2 | 10.8 | 2.8 | 91.4 | 167.0 | 366.4 |
| 1.1 to 2.2 | 1.4 | 17.5 | 43.6 | 122.0 | 179.5 | 422.2 |
| 2.2 to 3.3 | 3.4 | 22.0 | 44.5 | 132.2 | 173.2 | 335.1 |
| 3.3 to 4.4 | 4.5 | 64.0 | 126.6 | 223.6 | 391.3 | 534.3 |
| 4.4 to 5.5 | 10.4 | 120.3 | 256.3 | 450.1 | 766.3 | 852.3 |
| 5.5 to 6.5 | 9.0 | 100.7 | 207.5 | 393.9 | 592.2 | 662.3 |
| 6.5 to 7.6 | 9.4 | 125.5 | 275.4 | 492.9 | 738.0 | 771.8 |
| 7.6 to 8.7 | 10.1 | 129.9 | 300.7 | 499.1 | 790.3 | 724.5 |
| 8.7 to 9.8 | 9.4 | 115.9 | 279.3 | 456.3 | 732.5 | 608.9 |
| 9.8 to 10.9 | 9.8 | 101.4 | 237.8 | 406.5 | 614.7 | 457.4 |
| 10.9 to 12.0 | 9.4 | 89.2 | 212.7 | 339.2 | 543.2 | 363.1 |
| 12.0 to 13.1 | 6.7 | 69.0 | 170.7 | 276.6 | 414.7 | 266.9 |
| 13.1 to 14.2 | 5.9 | 54.8 | 133.5 | 215.1 | 335.9 | 189.0 |
| 14.2 to 15.3 | 2.8 | 27.1 | 64.2 | 105.4 | 163.7 | 82.3 |
| 15.3 to 16.4 | 2.8 | 22.2 | 56.9 | 103.8 | 143.1 | 61.2 |
| 16.4 to 17.4 | 1.1 | 9.7 | 22.4 | 51.6 | 69.0 | 34.2 |
| 17.4 to 18.5 | 0.6 | 4.8 | 8.8 | 20.1 | 38.2 | 19.2 |
| 18.5 to 19.6 | 1.1 | 13.7 | 28.1 | 52.8 | 87.7 | 37.4 |
| 19.6 to 20.7 | 0.9 | 7.7 | 16.4 | 35.8 | 55.4 | 29.0 |
| 20.7 to 21.8 | 2.4 | 14.8 | 37.7 | 65.7 | 101.3 | 54.1 |
| 21.8 to 22.9 | 2.1 | 12.8 | 32.6 | 63.5 | 93.8 | 48.4 |
| 22.9 to 24.0 | 1.3 | 6.8 | 19.9 | 41.4 | 58.9 | 28.9 |
| 24.0 to 25.1 | 1.8 | 8.7 | 24.6 | 45.8 | 69.4 | 33.9 |
| 25.1 to 26.2 | 2.3 | 12.0 | 35.4 | 64.9 | 99.0 | 46.8 |
| 26.2 to 27.3 | 4.1 | 17.9 | 54.3 | 104.8 | 149.7 | 70.8 |
| 27.3 to 28.3 | 7.3 | 29.7 | 85.5 | 162.9 | 238.5 | 105.7 |
| 28.3 to 29.4 | 7.8 | 32.1 | 94.9 | 173.5 | 252.8 | 100.5 |
| 29.4 to 30.5 | 4.5 | 19.7 | 58.0 | 120.9 | 163.4 | 64.7 |
| 30.5 to 31.6 | 3.6 | 18.2 | 51.5 | 98.7 | 129.7 | 45.5 |
| 31.6 to 32.7 | 2.4 | 13.3 | 38.1 | 70.6 | 94.4 | 33.8 |
| 32.7 to 33.8 | 2.8 | 13.9 | 41.4 | 77.0 | 105.2 | 35.1 |
| 33.8 to 34.9 | 0.6 | 4.5 | 11.6 | 21.0 | 28.3 | 8.6 |
| 34.9 to 36.0 | 2.2 | 10.6 | 29.9 | 50.6 | 71.2 | 20.4 |
| 36.0 to 37.1 | 1.9 | 9.8 | 29.9 | 54.1 | 75.2 | 21.1 |
| 37.1 to 38.2 | 2.9 | 14.4 | 40.3 | 70.0 | 98.2 | 29.2 |
| 38.2 to 39.2 | 1.4 | 6.5 | 18.8 | 36.1 | 49.6 | 16.0 |
| 39.2 to 40.3 | 1.5 | 6.2 | 19.8 | 36.1 | 47.0 | 16.0 |
| 40.3 to 41.4 | 0.3 | 1.3 | 4.0 | 8.0 | 11.0 | 4.1 |
| 41.4 to 42.5 | 1.2 | 3.7 | 11.5 | 20.0 | 28.8 | 7.0 |

These are the peaks of the mean spectrum at 20 K. A peak is a bin, 0.55 meV wide, that stands over three combined standard errors above the dip between it and any higher one. The search starts after the first bin that lies wholly above 0.1 THz, and at most the ten highest are listed.

| Energy (meV) | THz | S (fm² per meV and atom) | Standard error of S over ten batches of directions |
| --- | --- | --- | --- |
| 5.2 | 1.25 | 0.4255 | ±0.0100 |
| 8.4 | 2.04 | 0.4331 | ±0.0064 |
| 10.6 | 2.57 | 0.3621 | ±0.0058 |
| 15.5 | 3.76 | 0.0838 | ±0.0018 |
| 22.1 | 5.34 | 0.0619 | ±0.0016 |
| 25.3 | 6.13 | 0.0617 | ±0.0011 |
| 29.2 | 7.05 | 0.1444 | ±0.0016 |
| 30.2 | 7.31 | 0.1028 | ±0.0022 |
| 32.4 | 7.84 | 0.0648 | ±0.0015 |
| 37.9 | 9.16 | 0.0804 | ±0.0009 |

### Limits

As a test, six supercells were drawn from the harmonic phonons' own distribution of displacements, with zero-point motion. This is the rms force that the harmonic constants miss in them, as a share of the whole, at the first of 100, 300 and 600 K where it passes 40%. The test's supercell is smaller than the phonons', and has harmonic constants of its own. A large share need not shift an element's mean frequency much.

| T (K) | All atoms of ordering F2-1 | S | Cl | Zn | Se | Sb |
| --- | --- | --- | --- | --- | --- | --- |
| 600 | 35% | 30% | 44% | 38% | 28% | 27% |

| T (K) | All atoms of ordering F2-207 | Zn | Sb | Se | Cl | S |
| --- | --- | --- | --- | --- | --- | --- |
| 600 | 34% | 37% | 29% | 28% | 43% | 32% |

The bars cover the sampling alone. Incoherent scattering, absorption, scattering by several phonons and the modes' widths are left out, as is which Q and E an instrument can reach. For Cl in ordering F2-1 44% of the rms force isn't harmonic at 600 K, so that element's motion is rough from there. For Cl in ordering F2-207 43% of the rms force isn't harmonic at 600 K, so that element's motion is rough from there. No separate long-range electric term is added to the phonons, so the splitting of longitudinal from transverse optical modes is missing at Γ and rough near it.

## Powder patterns and thermal motion of polymorph F2

DFT here is VASP in r²SCAN+rVV10.

The phonons here are calculated in the learned interatomic potential that was used for the structure search.

A powder pattern is how a laboratory would recognise the phase. The lines' places follow from the cell by Bragg's law, λ = 2d sin θ, and their strengths from the structure factor F = Σ f·exp(−2π² g·U·g)·exp(2πi g·r), summed over the atoms. Here g is the reciprocal vector of length 1/d, r an atom's place, U its tensor of mean square displacements, and f its scattering strength. For X-rays f starts at the atomic number and falls with sin θ/λ, and for neutrons it's a fixed length, which doesn't grow with the atomic number. Both come from standard tables for neutral, natural atoms. The wavelength is set to λ = 1.5406 Å (copper Kα₁) throughout.

Polymorph F2 is an ensemble of orderings. Patterns were simulated for ordering F2-1 (P1, 56 atoms) and ordering F2-207 (P1, 56 atoms), which stand for 65% and 35% of its weight at 300 K, each for itself and for any uncalculated orderings that are assigned to it. The drawn pattern is their sum with those weights. Each is a periodic ordering, so disorder within a crystal isn't included.

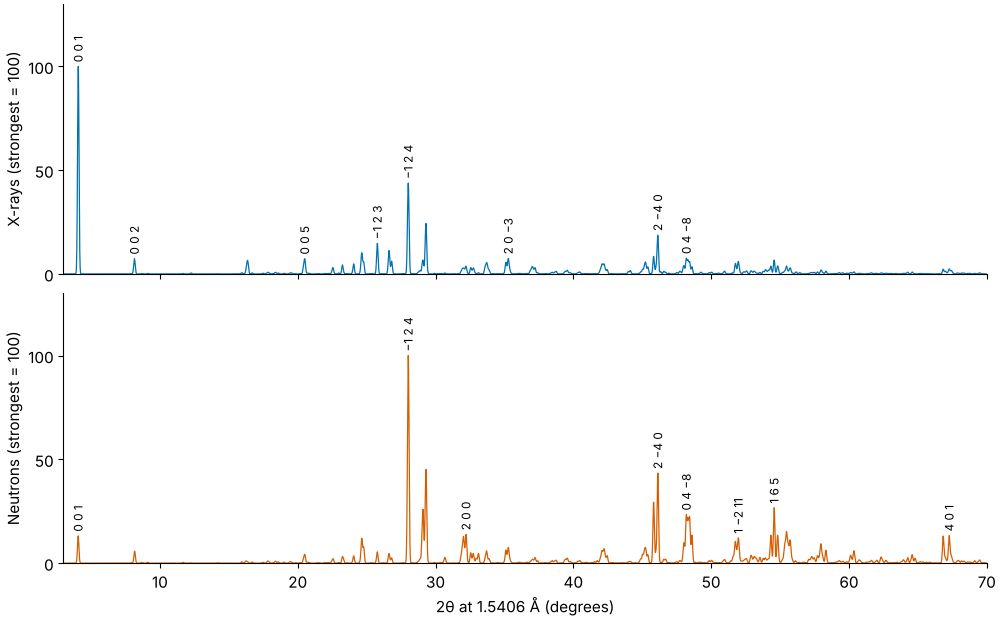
The calculated powder pattern of ordering F2-1 and ordering F2-207, added by their weights as separate crystallites, for X-rays (top) and neutrons (bottom). Lines are given a full width of 0.12°, and some strong peaks are labelled, in the conventional cell of ordering F2-1, by the reflection that adds the most at their top.

### Ordering F2-1

DFT's static cell, in P1, has a = 5.547, b = 11.159 and c = 21.519 Å, with α = 86.5°, β = 86.6° and γ = 89.7°. The thermal strain comes from the learned potential's phonons in twelve strained cells. To first order it is the elastic compliance times Σ E·γ/V, where E is a mode's energy with its zero-point part, γ its Grüneisen tensor and V the volume. At 300 K that gives 0.26%, 0.29% and 0.85% along a, b and c. The cell then has a = 5.562, b = 11.191 and c = 21.702 Å, with α = 86.5°, β = 86.6° and γ = 89.6°, which is 1.4% larger in volume. The fractional coordinates are left as DFT's.

#### Thermal motion

An atom of mass m has U = Σ E·e·e*/(m·ω²), averaged over the mesh's wave vectors and summed over the branches, where E is a mode's energy with its zero-point part and e the atom's part of its eigenvector. These come from the learned potential's harmonic phonons, on a mesh of 14×6×4. A finite mesh misses a little of the longest waves' motion. At 300 K the distinct sites have the following, in Å², with B = 8π²U for the mean.

| Element and Wyckoff letter | x | y | z | Least U | Middle | Greatest | Mean U | B |
| --- | --- | --- | --- | --- | --- | --- | --- | --- |
| S a | 0.1484 | 0.3239 | 0.7054 | 0.0100 | 0.0102 | 0.0126 | 0.0109 | 0.86 |
| S a | 0.1784 | 0.0876 | 0.5785 | 0.0093 | 0.0101 | 0.0112 | 0.0102 | 0.81 |
| S a | 0.6483 | 0.5730 | 0.7052 | 0.0099 | 0.0101 | 0.0126 | 0.0109 | 0.86 |
| S a | 0.1505 | 0.8211 | 0.7053 | 0.0100 | 0.0103 | 0.0124 | 0.0109 | 0.86 |
| Cl a | 0.1188 | 0.5609 | 0.8219 | 0.0121 | 0.0160 | 0.0290 | 0.0191 | 1.51 |
| Cl a | 0.1194 | 0.8062 | 0.9333 | 0.0228 | 0.0239 | 0.0366 | 0.0277 | 2.19 |
| Cl a | 0.0944 | 0.5245 | 0.0414 | 0.0229 | 0.0235 | 0.0339 | 0.0268 | 2.11 |
| Cl a | 0.6189 | 0.3148 | 0.8230 | 0.0119 | 0.0151 | 0.0284 | 0.0185 | 1.46 |
| Cl a | 0.6037 | 0.0557 | 0.9250 | 0.0170 | 0.0236 | 0.0387 | 0.0264 | 2.09 |
| Cl a | 0.5734 | 0.2739 | 0.0452 | 0.0178 | 0.0220 | 0.0406 | 0.0268 | 2.11 |
| Cl a | 0.1236 | 0.0578 | 0.8239 | 0.0119 | 0.0153 | 0.0291 | 0.0188 | 1.48 |
| Cl a | 0.0913 | 0.2921 | 0.9257 | 0.0170 | 0.0236 | 0.0389 | 0.0265 | 2.09 |
| Cl a | 0.0682 | 0.0436 | 0.0446 | 0.0177 | 0.0222 | 0.0407 | 0.0268 | 2.12 |
| Cl a | 0.6286 | 0.8024 | 0.8244 | 0.0122 | 0.0157 | 0.0299 | 0.0193 | 1.52 |
| Cl a | 0.5755 | 0.5368 | 0.9337 | 0.0225 | 0.0240 | 0.0366 | 0.0277 | 2.18 |
| Cl a | 0.5523 | 0.7965 | 0.0408 | 0.0229 | 0.0233 | 0.0330 | 0.0264 | 2.08 |
| Zn a | 0.9106 | 0.7049 | 0.6455 | 0.0120 | 0.0130 | 0.0144 | 0.0131 | 1.04 |
| Zn a | 0.9647 | 0.7318 | 0.3785 | 0.0142 | 0.0146 | 0.0167 | 0.0151 | 1.20 |
| Zn a | 0.3783 | 0.1954 | 0.7668 | 0.0132 | 0.0138 | 0.0162 | 0.0144 | 1.14 |
| Zn a | 0.3368 | 0.6659 | 0.9878 | 0.0153 | 0.0337 | 0.0348 | 0.0279 | 2.21 |
| Zn a | 0.4358 | 0.2152 | 0.5146 | 0.0125 | 0.0132 | 0.0141 | 0.0133 | 1.05 |
| Zn a | 0.4144 | 0.4544 | 0.6455 | 0.0120 | 0.0129 | 0.0144 | 0.0131 | 1.04 |
| Zn a | 0.4620 | 0.4795 | 0.3786 | 0.0140 | 0.0147 | 0.0165 | 0.0150 | 1.19 |
| Zn a | 0.8919 | 0.9340 | 0.7672 | 0.0132 | 0.0138 | 0.0164 | 0.0145 | 1.14 |
| Zn a | 0.3327 | 0.3933 | 0.9856 | 0.0159 | 0.0210 | 0.0342 | 0.0237 | 1.87 |
| Zn a | 0.9513 | 0.9753 | 0.5145 | 0.0126 | 0.0131 | 0.0142 | 0.0133 | 1.05 |
| Zn a | 0.9295 | 0.2048 | 0.6417 | 0.0117 | 0.0132 | 0.0145 | 0.0132 | 1.04 |
| Zn a | 0.9613 | 0.2310 | 0.3789 | 0.0142 | 0.0145 | 0.0164 | 0.0151 | 1.19 |
| Zn a | 0.3877 | 0.6904 | 0.7644 | 0.0129 | 0.0137 | 0.0165 | 0.0144 | 1.13 |
| Zn a | 0.8345 | 0.1662 | 0.9840 | 0.0182 | 0.0189 | 0.0294 | 0.0222 | 1.75 |
| Zn a | 0.4453 | 0.7207 | 0.5120 | 0.0126 | 0.0137 | 0.0144 | 0.0136 | 1.07 |
| Zn a | 0.3969 | 0.9550 | 0.6416 | 0.0117 | 0.0132 | 0.0143 | 0.0131 | 1.03 |
| Zn a | 0.4652 | 0.9807 | 0.3788 | 0.0141 | 0.0146 | 0.0166 | 0.0151 | 1.19 |
| Zn a | 0.8853 | 0.4426 | 0.7635 | 0.0128 | 0.0135 | 0.0162 | 0.0141 | 1.12 |
| Zn a | 0.3373 | 0.9394 | 0.9846 | 0.0161 | 0.0205 | 0.0349 | 0.0238 | 1.88 |
| Zn a | 0.9423 | 0.4704 | 0.5121 | 0.0127 | 0.0138 | 0.0143 | 0.0136 | 1.07 |
| Se a | 0.0683 | 0.7841 | 0.1622 | 0.0108 | 0.0120 | 0.0226 | 0.0151 | 1.20 |
| Se a | 0.2847 | 0.1416 | 0.3156 | 0.0116 | 0.0121 | 0.0148 | 0.0128 | 1.01 |
| Se a | 0.2031 | 0.3484 | 0.4469 | 0.0099 | 0.0113 | 0.0119 | 0.0110 | 0.87 |
| Se a | 0.5711 | 0.0340 | 0.1636 | 0.0104 | 0.0118 | 0.0216 | 0.0146 | 1.15 |
| Se a | 0.7851 | 0.8915 | 0.3148 | 0.0116 | 0.0121 | 0.0149 | 0.0129 | 1.02 |
| Se a | 0.6788 | 0.8392 | 0.5784 | 0.0095 | 0.0103 | 0.0114 | 0.0104 | 0.82 |
| Se a | 0.7029 | 0.6003 | 0.4454 | 0.0099 | 0.0114 | 0.0119 | 0.0111 | 0.87 |
| Se a | 0.0720 | 0.2844 | 0.1639 | 0.0103 | 0.0120 | 0.0211 | 0.0144 | 1.14 |
| Se a | 0.2846 | 0.6408 | 0.3150 | 0.0117 | 0.0121 | 0.0147 | 0.0129 | 1.02 |
| Se a | 0.1781 | 0.5876 | 0.5789 | 0.0096 | 0.0105 | 0.0113 | 0.0105 | 0.83 |
| Se a | 0.2020 | 0.8519 | 0.4468 | 0.0099 | 0.0114 | 0.0120 | 0.0111 | 0.87 |
| Se a | 0.5750 | 0.5349 | 0.1629 | 0.0107 | 0.0123 | 0.0222 | 0.0151 | 1.19 |
| Se a | 0.7851 | 0.3917 | 0.3150 | 0.0114 | 0.0122 | 0.0145 | 0.0127 | 1.00 |
| Se a | 0.6496 | 0.0720 | 0.7055 | 0.0102 | 0.0104 | 0.0130 | 0.0112 | 0.88 |
| Se a | 0.6778 | 0.3360 | 0.5786 | 0.0095 | 0.0103 | 0.0115 | 0.0104 | 0.82 |
| Se a | 0.7029 | 0.1000 | 0.4472 | 0.0098 | 0.0112 | 0.0119 | 0.0110 | 0.87 |
| Sb a | 0.1273 | 0.5628 | 0.2111 | 0.0098 | 0.0104 | 0.0172 | 0.0125 | 0.98 |
| Sb a | 0.6263 | 0.3130 | 0.2119 | 0.0097 | 0.0104 | 0.0166 | 0.0122 | 0.96 |
| Sb a | 0.1261 | 0.0624 | 0.2125 | 0.0098 | 0.0104 | 0.0161 | 0.0121 | 0.95 |
| Sb a | 0.6248 | 0.8119 | 0.2118 | 0.0098 | 0.0104 | 0.0167 | 0.0123 | 0.97 |

| T (K) | Mean U of S | Mean U of Cl | Mean U of Zn | Mean U of Se | Mean U of Sb |
| --- | --- | --- | --- | --- | --- |
| 0 | 0.0025 | 0.0041 | 0.0025 | 0.0020 | 0.0016 |
| 100 | 0.0045 | 0.0090 | 0.0059 | 0.0045 | 0.0044 |
| 200 | 0.0075 | 0.0165 | 0.0109 | 0.0084 | 0.0083 |
| 300 | 0.0107 | 0.0242 | 0.0161 | 0.0123 | 0.0123 |
| 400 | 0.0141 | 0.0321 | 0.0213 | 0.0163 | 0.0163 |
| 600 | 0.0209 | 0.0479 | 0.0318 | 0.0244 | 0.0244 |
| 900 | 0.0311 | 0.0717 | 0.0477 | 0.0365 | 0.0365 |

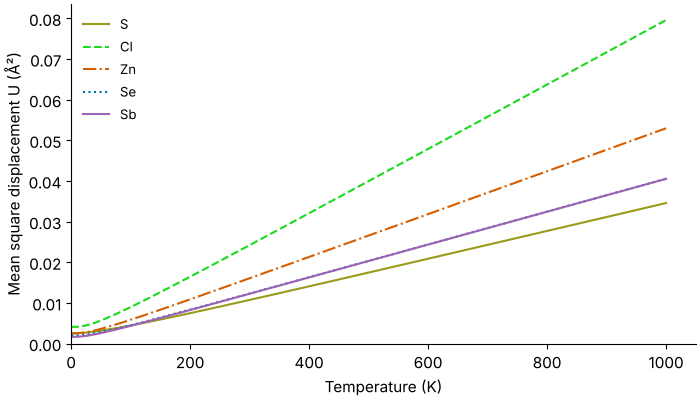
The harmonic mean square displacement along one direction in ordering F2-1, averaged over directions and over each element's atoms. What remains at 0 K is zero-point motion.

#### The strongest X-ray line, worked through

For 0 0 1, d = 21.6256 Å, so 2θ = 4.08° and sin θ/λ = 0.0231 per Å. Each element's sum is over its atoms in the calculated cell of 56, and holds their phases and thermal factors.

| Element | f (electrons) | Sum, real part | Imaginary part |
| --- | --- | --- | --- |
| S | 15.89 | −1.712 | −3.354 |
| Cl | 16.89 | 9.235 | −4.228 |
| Zn | 29.86 | −4.987 | −5.052 |
| Se | 33.83 | −6.206 | 6.019 |
| Sb | 50.76 | 0.950 | 3.883 |

Adding f times each sum gives |F| = 220.8 electrons. The line's strength is |F|² times the number of equivalent reflections, 2, times the Lorentz and polarisation factor (1 + cos²2θ)/(sin²θ·cos θ) = 1573.3. Neutrons have the same form without the factor 1 + cos²2θ.

#### Lines

From 2θ = 3.1° to 70°, 177 distinct reflections reach 1% of the strongest for X-rays or for neutrons. These are the 150 strongest. Reflections that overlap are listed apart.

| h k l | d (Å) | 2θ (°) | Equivalents | X-ray F (electrons) | X-ray strength (strongest = 100) | Neutron F (fm) | Neutron strength (strongest = 100) |
| --- | --- | --- | --- | --- | --- | --- | --- |
| 0 0 1 | 21.6256 | 4.08 | 2 | 220.8 | 100.0 | 14.4 | 13.8 |
| 0 0 2 | 10.8128 | 8.17 | 2 | 105.1 | 5.6 | 28.7 | 13.8 |
| 1 0 1 | 5.4553 | 16.23 | 2 | 84.9 | 0.9 | 22.6 | 2.2 |
| 0 0 4 | 5.4064 | 16.38 | 2 | 238.9 | 7.1 | 17.2 | 1.2 |
| 1 −1 0 | 4.9667 | 17.84 | 2 | 74.9 | 0.6 | 20.1 | 1.4 |
| 0 0 5 | 4.3251 | 20.52 | 2 | 345.2 | 9.3 | 62.3 | 10.6 |
| 1 2 0 | 3.9431 | 22.53 | 2 | 144.0 | 1.3 | 27.9 | 1.8 |
| 1 2 1 | 3.9378 | 22.56 | 2 | 128.6 | 1.1 | 26.1 | 1.5 |
| 1 −2 0 | 3.9323 | 22.59 | 2 | 97.6 | 0.6 | 26.4 | 1.6 |
| 1 2 −1 | 3.8231 | 23.25 | 2 | 242.9 | 3.6 | 48.0 | 4.9 |
| 1 2 2 | 3.8086 | 23.34 | 2 | 77.0 | 0.4 | 30.3 | 1.9 |
| −1 2 2 | 3.6966 | 24.05 | 2 | 220.1 | 2.7 | 45.5 | 4.1 |
| 1 −2 2 | 3.6945 | 24.07 | 2 | 215.0 | 2.6 | 43.9 | 3.9 |
| 1 2 −2 | 3.6085 | 24.65 | 2 | 413.6 | 9.2 | 105.7 | 21.4 |
| 0 0 6 | 3.6043 | 24.68 | 2 | 187.9 | 1.9 | 47.3 | 4.3 |
| 1 2 3 | 3.5882 | 24.79 | 2 | 306.6 | 5.0 | 87.9 | 14.6 |
| −1 2 3 | 3.4534 | 25.78 | 2 | 365.8 | 6.5 | 45.3 | 3.6 |
| 1 −2 3 | 3.4508 | 25.80 | 2 | 369.2 | 6.6 | 46.2 | 3.7 |
| 1 2 −3 | 3.3435 | 26.64 | 2 | 502.9 | 11.5 | 72.9 | 8.7 |
| 1 2 4 | 3.3210 | 26.82 | 2 | 373.3 | 6.2 | 48.9 | 3.9 |
| −1 2 4 | 3.1815 | 28.02 | 2 | 740.3 | 22.4 | 258.6 | 100.0 |
| 1 −2 4 | 3.1788 | 28.05 | 2 | 736.0 | 22.1 | 257.6 | 99.1 |
| 0 0 7 | 3.0894 | 28.88 | 2 | 212.1 | 1.7 | 56.4 | 4.5 |
| 1 2 −4 | 3.0659 | 29.10 | 2 | 426.6 | 6.8 | 197.3 | 54.2 |
| 1 2 5 | 3.0436 | 29.32 | 2 | 804.5 | 24.0 | 253.3 | 88.1 |
| −1 2 5 | 2.9109 | 30.69 | 2 | 75.2 | 0.2 | 43.6 | 2.4 |
| 1 −2 5 | 2.9083 | 30.72 | 2 | 75.0 | 0.2 | 44.4 | 2.5 |
| 1 2 −5 | 2.7995 | 31.94 | 2 | 298.0 | 2.7 | 115.2 | 15.5 |
| 0 4 0 | 2.7926 | 32.02 | 2 | 158.9 | 0.8 | 101.3 | 11.9 |
| 0 4 1 | 2.7909 | 32.04 | 2 | 194.4 | 1.2 | 77.8 | 7.0 |
| 1 2 6 | 2.7787 | 32.19 | 2 | 275.0 | 2.3 | 88.7 | 9.1 |
| 2 0 0 | 2.7763 | 32.22 | 2 | 154.4 | 0.7 | 100.4 | 11.6 |
| 2 0 1 | 2.7742 | 32.24 | 2 | 193.6 | 1.1 | 77.2 | 6.8 |
| 0 4 −1 | 2.7487 | 32.55 | 2 | 292.7 | 2.5 | 90.2 | 9.2 |
| 0 4 2 | 2.7440 | 32.61 | 2 | 165.9 | 0.8 | 38.6 | 1.7 |
| 2 0 −1 | 2.7336 | 32.73 | 2 | 288.2 | 2.4 | 88.6 | 8.8 |
| 2 0 2 | 2.7276 | 32.81 | 2 | 173.5 | 0.9 | 37.9 | 1.6 |
| 0 0 8 | 2.7032 | 33.11 | 2 | 145.1 | 0.6 | 106.5 | 12.4 |
| 0 4 −2 | 2.6655 | 33.60 | 2 | 265.6 | 1.9 | 34.6 | 1.3 |
| 0 4 3 | 2.6582 | 33.69 | 2 | 263.9 | 1.9 | 61.3 | 4.0 |
| −1 2 6 | 2.6582 | 33.69 | 2 | 227.8 | 1.4 | 63.4 | 4.3 |
| 1 −2 6 | 2.6559 | 33.72 | 2 | 223.3 | 1.4 | 63.2 | 4.2 |
| 2 0 −2 | 2.6520 | 33.77 | 2 | 269.7 | 2.0 | 36.2 | 1.4 |
| 2 0 3 | 2.6430 | 33.89 | 2 | 267.6 | 1.9 | 62.3 | 4.1 |
| 1 2 −6 | 2.5559 | 35.08 | 2 | 167.1 | 0.7 | 51.1 | 2.6 |
| 0 4 −3 | 2.5530 | 35.12 | 2 | 460.9 | 5.3 | 107.5 | 11.3 |
| 0 4 4 | 2.5441 | 35.25 | 2 | 167.2 | 0.7 | 40.8 | 1.6 |
| 2 0 −3 | 2.5415 | 35.29 | 2 | 466.3 | 5.4 | 108.4 | 11.4 |
| 1 2 7 | 2.5372 | 35.35 | 2 | 311.7 | 2.4 | 65.9 | 4.2 |
| 2 0 4 | 2.5304 | 35.45 | 2 | 170.4 | 0.7 | 42.1 | 1.7 |
| −1 2 7 | 2.4304 | 36.96 | 2 | 259.6 | 1.5 | 36.7 | 1.2 |
| 1 −2 7 | 2.4283 | 36.99 | 2 | 258.0 | 1.5 | 35.9 | 1.1 |
| 0 4 −4 | 2.4226 | 37.08 | 2 | 346.2 | 2.7 | 56.6 | 2.8 |
| 2 0 −4 | 2.4131 | 37.23 | 2 | 340.6 | 2.6 | 54.9 | 2.7 |
| 0 0 9 | 2.4028 | 37.40 | 2 | 170.4 | 0.6 | 51.7 | 2.3 |
| 1 2 −7 | 2.3386 | 38.46 | 2 | 222.8 | 1.0 | 59.7 | 3.0 |
| 1 2 8 | 2.3221 | 38.75 | 2 | 288.4 | 1.7 | 66.4 | 3.6 |
| 0 4 −5 | 2.2845 | 39.41 | 2 | 267.4 | 1.4 | 69.9 | 3.9 |
| 2 0 −5 | 2.2768 | 39.55 | 2 | 266.6 | 1.4 | 70.5 | 3.9 |
| 0 4 6 | 2.2745 | 39.59 | 2 | 173.8 | 0.6 | 43.8 | 1.5 |
| 2 0 6 | 2.2642 | 39.78 | 2 | 177.6 | 0.6 | 45.0 | 1.6 |
| −1 2 8 | 2.2286 | 40.44 | 2 | 196.4 | 0.7 | 48.0 | 1.7 |
| 1 −2 8 | 2.2267 | 40.48 | 2 | 194.9 | 0.7 | 48.0 | 1.7 |
| 0 0 10 | 2.1626 | 41.73 | 2 | 51.6 | 0.0 | 64.8 | 3.0 |
| 1 2 −8 | 2.1473 | 42.04 | 2 | 233.7 | 0.9 | 50.0 | 1.8 |
| 0 4 −6 | 2.1461 | 42.07 | 2 | 485.5 | 4.0 | 120.0 | 10.2 |
| 2 0 −6 | 2.1399 | 42.20 | 2 | 484.8 | 3.9 | 119.7 | 10.1 |
| 0 4 7 | 2.1363 | 42.27 | 2 | 394.3 | 2.6 | 110.6 | 8.6 |
| 2 0 7 | 2.1276 | 42.45 | 2 | 405.0 | 2.7 | 113.4 | 9.0 |
| 0 4 −7 | 2.0125 | 45.01 | 2 | 349.3 | 1.8 | 100.2 | 6.3 |
| 2 0 −7 | 2.0076 | 45.13 | 2 | 343.4 | 1.7 | 98.8 | 6.1 |
| 0 4 8 | 2.0032 | 45.23 | 2 | 578.7 | 4.8 | 133.1 | 11.0 |
| 2 0 8 | 1.9958 | 45.41 | 2 | 573.9 | 4.7 | 132.3 | 10.8 |
| 2 4 1 | 1.9785 | 45.83 | 2 | 730.6 | 7.4 | 290.2 | 51.3 |
| 2 4 0 | 1.9716 | 46.00 | 2 | 347.8 | 1.7 | 111.7 | 7.5 |
| 2 4 2 | 1.9689 | 46.06 | 2 | 408.0 | 2.3 | 62.2 | 2.3 |
| 1 2 10 | 1.9668 | 46.11 | 2 | 232.7 | 0.7 | 54.9 | 1.8 |
| 2 −4 0 | 1.9662 | 46.13 | 2 | 1070.2 | 15.7 | 352.3 | 74.7 |
| 2 4 −1 | 1.9487 | 46.57 | 2 | 298.0 | 1.2 | 75.7 | 3.4 |
| 2 4 3 | 1.9436 | 46.70 | 2 | 252.7 | 0.8 | 81.6 | 3.9 |
| 2 4 4 | 1.9043 | 47.72 | 2 | 283.0 | 1.0 | 55.4 | 1.7 |
| −1 2 10 | 1.8956 | 47.95 | 2 | 370.1 | 1.7 | 90.3 | 4.6 |
| 1 −2 10 | 1.8942 | 47.99 | 2 | 371.4 | 1.7 | 89.9 | 4.5 |
| 0 4 −8 | 1.8866 | 48.20 | 2 | 724.6 | 6.5 | 263.2 | 38.7 |
| 2 0 −8 | 1.8827 | 48.30 | 2 | 731.8 | 6.6 | 266.7 | 39.6 |
| 0 4 9 | 1.8779 | 48.43 | 2 | 638.4 | 5.0 | 259.5 | 37.3 |
| 2 0 9 | 1.8717 | 48.61 | 2 | 631.6 | 4.8 | 257.5 | 36.5 |
| 1 2 11 | 1.8214 | 50.04 | 2 | 313.9 | 1.1 | 77.5 | 3.2 |
| 2 4 6 | 1.7941 | 50.85 | 2 | 158.4 | 0.3 | 55.8 | 1.6 |
| −2 4 5 | 1.7905 | 50.96 | 2 | 247.4 | 0.7 | 57.0 | 1.7 |
| 2 −4 5 | 1.7893 | 51.00 | 2 | 250.1 | 0.7 | 56.0 | 1.6 |
| 0 4 −9 | 1.7697 | 51.60 | 2 | 77.8 | 0.1 | 104.5 | 5.4 |
| 2 0 −9 | 1.7666 | 51.70 | 2 | 77.6 | 0.1 | 105.6 | 5.5 |
| 1 6 2 | 1.7648 | 51.76 | 2 | 322.7 | 1.1 | 82.1 | 3.3 |
| 0 4 10 | 1.7617 | 51.86 | 2 | 189.6 | 0.4 | 105.5 | 5.5 |
| −1 2 11 | 1.7591 | 51.94 | 2 | 599.0 | 3.7 | 168.0 | 13.9 |
| 1 −2 11 | 1.7578 | 51.98 | 2 | 597.0 | 3.7 | 168.3 | 14.0 |
| 2 0 10 | 1.7564 | 52.02 | 2 | 194.5 | 0.4 | 107.1 | 5.6 |
| 3 2 2 | 1.7563 | 52.03 | 2 | 326.0 | 1.1 | 81.8 | 3.3 |
| 2 4 −5 | 1.7398 | 52.56 | 2 | 341.9 | 1.2 | 87.9 | 3.7 |
| 1 −6 2 | 1.7302 | 52.87 | 2 | 309.1 | 1.0 | 96.4 | 4.5 |
| −1 6 3 | 1.7285 | 52.93 | 2 | 220.4 | 0.5 | 77.6 | 2.9 |
| −3 2 2 | 1.7228 | 53.12 | 2 | 300.2 | 0.9 | 95.0 | 4.3 |
| 3 −2 3 | 1.7201 | 53.21 | 2 | 231.7 | 0.5 | 80.8 | 3.1 |
| 1 6 4 | 1.7179 | 53.28 | 2 | 117.3 | 0.1 | 74.3 | 2.6 |
| 3 2 4 | 1.7099 | 53.55 | 2 | 119.8 | 0.1 | 74.9 | 2.6 |
| 1 2 −11 | 1.7034 | 53.77 | 2 | 424.5 | 1.7 | 112.1 | 5.9 |
| 1 −6 3 | 1.6982 | 53.95 | 2 | 398.6 | 1.5 | 76.1 | 2.7 |
| 1 2 12 | 1.6936 | 54.11 | 2 | 246.7 | 0.6 | 73.8 | 2.5 |
| −3 2 3 | 1.6915 | 54.18 | 2 | 392.9 | 1.5 | 72.3 | 2.4 |
| 1 6 −3 | 1.6867 | 54.35 | 2 | 566.7 | 3.0 | 231.3 | 24.5 |
| 1 6 5 | 1.6804 | 54.57 | 2 | 614.9 | 3.5 | 237.8 | 25.8 |
| 3 2 −3 | 1.6798 | 54.59 | 2 | 564.0 | 3.0 | 231.9 | 24.5 |
| 3 2 5 | 1.6728 | 54.84 | 2 | 614.6 | 3.5 | 238.1 | 25.6 |
| 0 0 13 | 1.6635 | 55.17 | 2 | 288.3 | 0.8 | 80.5 | 2.9 |
| 1 −6 4 | 1.6581 | 55.36 | 2 | 293.1 | 0.8 | 172.8 | 13.3 |
| −1 6 5 | 1.6554 | 55.46 | 2 | 596.9 | 3.2 | 229.1 | 23.3 |
| −3 2 4 | 1.6520 | 55.59 | 2 | 304.3 | 0.8 | 176.8 | 13.8 |
| 3 −2 5 | 1.6477 | 55.75 | 2 | 584.8 | 3.0 | 225.9 | 22.5 |
| 1 −6 5 | 1.6117 | 57.10 | 2 | 202.5 | 0.3 | 96.7 | 4.0 |
| −1 6 6 | 1.6087 | 57.22 | 2 | 224.0 | 0.4 | 76.3 | 2.5 |
| −3 2 5 | 1.6063 | 57.31 | 2 | 214.9 | 0.4 | 98.8 | 4.1 |
| 2 4 −7 | 1.6022 | 57.47 | 2 | 287.7 | 0.7 | 98.7 | 4.1 |
| 3 −2 6 | 1.6014 | 57.50 | 2 | 217.8 | 0.4 | 77.4 | 2.5 |
| 2 4 9 | 1.5909 | 57.92 | 2 | 45.6 | 0.0 | 79.8 | 2.6 |
| −2 4 8 | 1.5907 | 57.93 | 2 | 109.0 | 0.1 | 94.7 | 3.7 |
| 1 2 −12 | 1.5895 | 57.97 | 2 | 545.3 | 2.4 | 196.3 | 16.0 |
| 2 −4 8 | 1.5894 | 57.98 | 2 | 113.1 | 0.1 | 94.0 | 3.7 |
| 1 2 13 | 1.5808 | 58.32 | 2 | 468.5 | 1.8 | 202.7 | 16.9 |
| −1 6 7 | 1.5575 | 59.28 | 2 | 250.0 | 0.5 | 61.3 | 1.5 |
| 3 −2 7 | 1.5508 | 59.57 | 2 | 246.3 | 0.5 | 61.9 | 1.5 |
| 2 4 −8 | 1.5330 | 60.33 | 2 | 195.5 | 0.3 | 102.6 | 4.1 |
| −1 2 13 | 1.5326 | 60.35 | 2 | 271.6 | 0.5 | 131.4 | 6.7 |
| 1 −2 13 | 1.5316 | 60.39 | 2 | 268.2 | 0.5 | 129.2 | 6.5 |
| 3 −2 8 | 1.4974 | 61.92 | 2 | 231.5 | 0.4 | 63.7 | 1.5 |
| 1 2 −13 | 1.4887 | 62.32 | 2 | 269.3 | 0.5 | 134.7 | 6.7 |
| 1 2 14 | 1.4810 | 62.68 | 2 | 111.1 | 0.1 | 70.7 | 1.8 |
| 2 4 11 | 1.4543 | 63.96 | 2 | 210.1 | 0.3 | 79.9 | 2.3 |
| 0 0 15 | 1.4417 | 64.59 | 2 | 432.9 | 1.2 | 169.7 | 10.2 |
| −1 2 14 | 1.4382 | 64.77 | 2 | 128.6 | 0.1 | 100.6 | 3.6 |
| 1 −2 14 | 1.4373 | 64.81 | 2 | 131.3 | 0.1 | 100.0 | 3.5 |
| 0 8 1 | 1.3988 | 66.83 | 2 | 554.5 | 1.8 | 257.7 | 22.3 |
| 0 8 0 | 1.3963 | 66.96 | 2 | 273.0 | 0.4 | 96.8 | 3.1 |
| 0 8 2 | 1.3955 | 67.01 | 2 | 357.6 | 0.8 | 71.0 | 1.7 |
| 4 0 1 | 1.3905 | 67.28 | 2 | 569.2 | 1.9 | 263.0 | 23.0 |
| 4 0 0 | 1.3881 | 67.41 | 2 | 271.2 | 0.4 | 98.2 | 3.2 |
| 0 8 3 | 1.3864 | 67.50 | 2 | 193.5 | 0.2 | 70.6 | 1.6 |
| 4 0 −1 | 1.3801 | 67.85 | 2 | 245.0 | 0.3 | 70.0 | 1.6 |
| 4 0 3 | 1.3781 | 67.97 | 2 | 203.8 | 0.2 | 74.4 | 1.8 |
| 0 0 16 | 1.3516 | 69.49 | 2 | 346.2 | 0.7 | 103.5 | 3.4 |

### Ordering F2-207

DFT's static cell, in P1, has a = 5.551, b = 11.166 and c = 21.592 Å, with α = 86.6°, β = 86.6° and γ = 89.7°. The thermal strain comes from the learned potential's phonons in twelve strained cells. To first order it is the elastic compliance times Σ E·γ/V, where E is a mode's energy with its zero-point part, γ its Grüneisen tensor and V the volume. At 300 K that gives 0.24%, 0.20% and 0.97% along a, b and c. The cell then has a = 5.564, b = 11.188 and c = 21.800 Å, with α = 86.6°, β = 86.6° and γ = 89.6°, which is 1.4% larger in volume. The fractional coordinates are left as DFT's.

#### Thermal motion

An atom of mass m has U = Σ E·e·e*/(m·ω²), averaged over the mesh's wave vectors and summed over the branches, where E is a mode's energy with its zero-point part and e the atom's part of its eigenvector. These come from the learned potential's harmonic phonons, on a mesh of 14×6×4. A finite mesh misses a little of the longest waves' motion. At 300 K the distinct sites have the following, in Å², with B = 8π²U for the mean.

| Element and Wyckoff letter | x | y | z | Least U | Middle | Greatest | Mean U | B |
| --- | --- | --- | --- | --- | --- | --- | --- | --- |
| Zn a | 0.9035 | 0.7115 | 0.6366 | 0.0124 | 0.0137 | 0.0153 | 0.0138 | 1.09 |
| Zn a | 0.9767 | 0.7357 | 0.3802 | 0.0141 | 0.0149 | 0.0157 | 0.0149 | 1.18 |
| Zn a | 0.3947 | 0.1853 | 0.7653 | 0.0135 | 0.0142 | 0.0171 | 0.0150 | 1.18 |
| Sb a | 0.1248 | 0.5620 | 0.2138 | 0.0100 | 0.0102 | 0.0191 | 0.0131 | 1.03 |
| Zn a | 0.3355 | 0.6655 | 0.9894 | 0.0157 | 0.0339 | 0.0350 | 0.0282 | 2.23 |
| Zn a | 0.4397 | 0.2196 | 0.5089 | 0.0129 | 0.0138 | 0.0150 | 0.0139 | 1.10 |
| Se a | 0.0666 | 0.7811 | 0.1636 | 0.0111 | 0.0123 | 0.0222 | 0.0152 | 1.20 |
| Cl a | 0.1145 | 0.5625 | 0.8275 | 0.0127 | 0.0163 | 0.0320 | 0.0204 | 1.61 |
| Se a | 0.2795 | 0.1378 | 0.3170 | 0.0116 | 0.0123 | 0.0143 | 0.0127 | 1.01 |
| Se a | 0.1489 | 0.3209 | 0.7043 | 0.0104 | 0.0110 | 0.0139 | 0.0118 | 0.93 |
| Cl a | 0.1206 | 0.8076 | 0.9361 | 0.0228 | 0.0240 | 0.0364 | 0.0277 | 2.19 |
| Se a | 0.1778 | 0.0843 | 0.5748 | 0.0099 | 0.0102 | 0.0121 | 0.0107 | 0.85 |
| Se a | 0.2044 | 0.3514 | 0.4423 | 0.0102 | 0.0112 | 0.0124 | 0.0113 | 0.89 |
| Cl a | 0.0969 | 0.5234 | 0.0432 | 0.0233 | 0.0239 | 0.0344 | 0.0272 | 2.15 |
| Zn a | 0.4116 | 0.4569 | 0.6391 | 0.0128 | 0.0139 | 0.0157 | 0.0141 | 1.12 |
| Zn a | 0.4778 | 0.4795 | 0.3762 | 0.0137 | 0.0151 | 0.0162 | 0.0150 | 1.18 |
| Zn a | 0.8790 | 0.9447 | 0.7652 | 0.0137 | 0.0142 | 0.0171 | 0.0150 | 1.18 |
| Sb a | 0.6268 | 0.3124 | 0.2183 | 0.0101 | 0.0104 | 0.0167 | 0.0124 | 0.98 |
| Zn a | 0.3351 | 0.3926 | 0.9871 | 0.0163 | 0.0210 | 0.0354 | 0.0242 | 1.91 |
| Zn a | 0.9453 | 0.9628 | 0.5090 | 0.0124 | 0.0130 | 0.0144 | 0.0133 | 1.05 |
| Se a | 0.5695 | 0.0324 | 0.1651 | 0.0107 | 0.0120 | 0.0218 | 0.0149 | 1.17 |
| Cl a | 0.6224 | 0.3068 | 0.8239 | 0.0122 | 0.0161 | 0.0297 | 0.0194 | 1.53 |
| Se a | 0.7807 | 0.8911 | 0.3168 | 0.0119 | 0.0123 | 0.0143 | 0.0129 | 1.02 |
| Se a | 0.6477 | 0.5758 | 0.7046 | 0.0105 | 0.0112 | 0.0136 | 0.0118 | 0.93 |
| Cl a | 0.6058 | 0.0548 | 0.9289 | 0.0169 | 0.0240 | 0.0394 | 0.0268 | 2.11 |
| S a | 0.6792 | 0.8401 | 0.5731 | 0.0098 | 0.0100 | 0.0117 | 0.0105 | 0.83 |
| Se a | 0.7046 | 0.6047 | 0.4442 | 0.0100 | 0.0112 | 0.0125 | 0.0112 | 0.89 |
| Cl a | 0.5753 | 0.2754 | 0.0477 | 0.0181 | 0.0233 | 0.0406 | 0.0273 | 2.16 |
| Zn a | 0.9055 | 0.2001 | 0.6410 | 0.0128 | 0.0133 | 0.0154 | 0.0138 | 1.09 |
| Zn a | 0.9536 | 0.2339 | 0.3762 | 0.0135 | 0.0150 | 0.0162 | 0.0149 | 1.18 |
| Zn a | 0.3787 | 0.6929 | 0.7696 | 0.0143 | 0.0150 | 0.0175 | 0.0156 | 1.23 |
| Sb a | 0.1249 | 0.0607 | 0.2137 | 0.0100 | 0.0104 | 0.0168 | 0.0124 | 0.98 |
| Zn a | 0.8364 | 0.1666 | 0.9872 | 0.0186 | 0.0190 | 0.0300 | 0.0225 | 1.78 |
| Zn a | 0.4454 | 0.7299 | 0.5091 | 0.0123 | 0.0129 | 0.0147 | 0.0133 | 1.05 |
| Se a | 0.0681 | 0.2837 | 0.1679 | 0.0107 | 0.0122 | 0.0220 | 0.0150 | 1.18 |
| Cl a | 0.1242 | 0.0580 | 0.8233 | 0.0122 | 0.0159 | 0.0287 | 0.0190 | 1.50 |
| Se a | 0.2882 | 0.6408 | 0.3158 | 0.0117 | 0.0126 | 0.0159 | 0.0134 | 1.06 |
| Se a | 0.1506 | 0.8258 | 0.7023 | 0.0104 | 0.0111 | 0.0134 | 0.0116 | 0.92 |
| Cl a | 0.0943 | 0.2897 | 0.9280 | 0.0171 | 0.0244 | 0.0397 | 0.0271 | 2.14 |
| Se a | 0.1795 | 0.5928 | 0.5736 | 0.0099 | 0.0104 | 0.0122 | 0.0108 | 0.85 |
| S a | 0.2039 | 0.8504 | 0.4458 | 0.0097 | 0.0110 | 0.0119 | 0.0109 | 0.86 |
| Cl a | 0.0703 | 0.0443 | 0.0479 | 0.0182 | 0.0220 | 0.0411 | 0.0271 | 2.14 |
| Zn a | 0.4327 | 0.9555 | 0.6382 | 0.0123 | 0.0130 | 0.0151 | 0.0135 | 1.06 |
| Zn a | 0.4519 | 0.9757 | 0.3809 | 0.0137 | 0.0146 | 0.0160 | 0.0148 | 1.17 |
| Zn a | 0.8872 | 0.4423 | 0.7687 | 0.0141 | 0.0146 | 0.0175 | 0.0154 | 1.21 |
| Sb a | 0.6245 | 0.8108 | 0.2135 | 0.0101 | 0.0104 | 0.0168 | 0.0125 | 0.99 |
| Zn a | 0.3390 | 0.9388 | 0.9885 | 0.0163 | 0.0211 | 0.0349 | 0.0241 | 1.90 |
| Zn a | 0.9462 | 0.4720 | 0.5088 | 0.0129 | 0.0136 | 0.0152 | 0.0139 | 1.10 |
| Se a | 0.5716 | 0.5316 | 0.1668 | 0.0109 | 0.0126 | 0.0225 | 0.0154 | 1.21 |
| Cl a | 0.6241 | 0.8125 | 0.8249 | 0.0127 | 0.0168 | 0.0308 | 0.0201 | 1.59 |
| S a | 0.7778 | 0.3866 | 0.3167 | 0.0115 | 0.0127 | 0.0155 | 0.0132 | 1.04 |
| S a | 0.6495 | 0.0712 | 0.7032 | 0.0102 | 0.0108 | 0.0132 | 0.0114 | 0.90 |
| Cl a | 0.5756 | 0.5367 | 0.9351 | 0.0230 | 0.0247 | 0.0360 | 0.0279 | 2.20 |
| Se a | 0.6791 | 0.3371 | 0.5744 | 0.0100 | 0.0106 | 0.0123 | 0.0110 | 0.87 |
| Se a | 0.7038 | 0.0975 | 0.4444 | 0.0099 | 0.0112 | 0.0123 | 0.0111 | 0.88 |
| Cl a | 0.5518 | 0.7941 | 0.0435 | 0.0230 | 0.0237 | 0.0332 | 0.0267 | 2.11 |

| T (K) | Mean U of Zn | Mean U of Sb | Mean U of Se | Mean U of Cl | Mean U of S |
| --- | --- | --- | --- | --- | --- |
| 0 | 0.0025 | 0.0016 | 0.0019 | 0.0041 | 0.0026 |
| 100 | 0.0060 | 0.0045 | 0.0046 | 0.0091 | 0.0047 |
| 200 | 0.0111 | 0.0085 | 0.0085 | 0.0168 | 0.0080 |
| 300 | 0.0165 | 0.0126 | 0.0125 | 0.0247 | 0.0115 |
| 400 | 0.0218 | 0.0167 | 0.0166 | 0.0327 | 0.0151 |
| 600 | 0.0326 | 0.0250 | 0.0248 | 0.0489 | 0.0224 |
| 900 | 0.0488 | 0.0375 | 0.0372 | 0.0731 | 0.0334 |

#### The strongest X-ray line, worked through

For 0 0 1, d = 21.7254 Å, so 2θ = 4.06° and sin θ/λ = 0.0230 per Å. Each element's sum is over its atoms in the calculated cell of 56, and holds their phases and thermal factors.

| Element | f (electrons) | Sum, real part | Imaginary part |
| --- | --- | --- | --- |
| Zn | 29.86 | −5.035 | −4.791 |
| Sb | 50.76 | 0.876 | 3.900 |
| Se | 33.83 | −5.550 | 3.009 |
| Cl | 16.89 | 9.281 | −4.088 |
| S | 15.89 | −2.534 | −0.153 |

Adding f times each sum gives |F| = 196.6 electrons. The line's strength is |F|² times the number of equivalent reflections, 2, times the Lorentz and polarisation factor (1 + cos²2θ)/(sin²θ·cos θ) = 1587.9. Neutrons have the same form without the factor 1 + cos²2θ.

#### Lines

From 2θ = 3.1° to 70°, 181 distinct reflections reach 1% of the strongest for X-rays or for neutrons. These are the 150 strongest. Reflections that overlap are listed apart.

| h k l | d (Å) | 2θ (°) | Equivalents | X-ray F (electrons) | X-ray strength (strongest = 100) | Neutron F (fm) | Neutron strength (strongest = 100) |
| --- | --- | --- | --- | --- | --- | --- | --- |
| 0 0 1 | 21.7254 | 4.06 | 2 | 196.6 | 100.0 | 25.2 | 43.7 |
| 0 0 2 | 10.8627 | 8.13 | 2 | 140.3 | 12.7 | 17.2 | 5.1 |
| 0 1 −2 | 7.5701 | 11.68 | 2 | 46.5 | 0.7 | 14.6 | 1.8 |
| 1 0 0 | 5.5546 | 15.94 | 2 | 80.5 | 1.1 | 21.1 | 2.0 |
| 0 0 4 | 5.4313 | 16.31 | 2 | 264.2 | 11.0 | 23.5 | 2.4 |
| 1 0 −1 | 5.3074 | 16.69 | 2 | 72.4 | 0.8 | 18.5 | 1.4 |
| 1 1 1 | 4.9391 | 17.94 | 2 | 78.6 | 0.8 | 22.0 | 1.7 |
| −1 1 1 | 4.8146 | 18.41 | 2 | 79.9 | 0.8 | 22.2 | 1.7 |
| 1 −1 2 | 4.5634 | 19.44 | 2 | 89.7 | 0.9 | 25.5 | 2.0 |
| 0 0 5 | 4.3451 | 20.42 | 2 | 336.8 | 11.2 | 59.9 | 10.1 |
| 1 0 −3 | 4.2877 | 20.70 | 2 | 92.2 | 0.8 | 25.0 | 1.7 |
| 1 2 0 | 3.9445 | 22.52 | 2 | 133.9 | 1.4 | 25.3 | 1.5 |
| 1 2 1 | 3.9387 | 22.56 | 2 | 162.7 | 2.1 | 19.5 | 0.9 |
| 1 2 −1 | 3.8258 | 23.23 | 2 | 268.7 | 5.5 | 49.6 | 5.4 |
| 1 2 2 | 3.8101 | 23.33 | 2 | 69.2 | 0.4 | 33.3 | 2.4 |
| 1 −2 2 | 3.6979 | 24.05 | 2 | 159.8 | 1.8 | 27.7 | 1.6 |
| −1 2 2 | 3.6966 | 24.05 | 2 | 158.5 | 1.8 | 26.3 | 1.4 |
| 0 0 6 | 3.6209 | 24.57 | 2 | 196.8 | 2.6 | 44.4 | 3.9 |
| 1 2 −2 | 3.6130 | 24.62 | 2 | 353.5 | 8.4 | 87.6 | 15.0 |
| 1 2 3 | 3.5910 | 24.77 | 2 | 311.3 | 6.4 | 75.2 | 10.9 |
| 1 −2 3 | 3.4563 | 25.76 | 2 | 402.1 | 9.9 | 66.5 | 7.9 |
| −1 2 3 | 3.4547 | 25.77 | 2 | 403.4 | 9.9 | 64.7 | 7.5 |
| 1 2 −3 | 3.3495 | 26.59 | 2 | 499.8 | 14.2 | 78.5 | 10.4 |
| 1 2 4 | 3.3251 | 26.79 | 2 | 325.9 | 6.0 | 59.0 | 5.8 |
| 1 −2 4 | 3.1858 | 27.98 | 2 | 736.3 | 27.7 | 255.8 | 100.0 |
| −1 2 4 | 3.1842 | 28.00 | 2 | 738.0 | 27.8 | 255.5 | 99.6 |
| 0 0 7 | 3.1036 | 28.74 | 2 | 177.0 | 1.5 | 42.1 | 2.6 |
| 1 2 −4 | 3.0730 | 29.03 | 2 | 480.3 | 10.9 | 210.4 | 63.1 |
| 1 2 5 | 3.0488 | 29.27 | 2 | 829.3 | 32.0 | 258.8 | 94.0 |
| −1 3 2 | 2.9827 | 29.93 | 2 | 121.8 | 0.7 | 32.8 | 1.4 |
| 1 3 3 | 2.9350 | 30.43 | 2 | 120.7 | 0.6 | 33.8 | 1.5 |
| 1 −2 5 | 2.9162 | 30.63 | 2 | 35.4 | 0.1 | 51.6 | 3.4 |
| −1 2 5 | 2.9147 | 30.65 | 2 | 37.9 | 0.1 | 53.2 | 3.6 |
| 1 2 −5 | 2.8073 | 31.85 | 2 | 275.3 | 2.9 | 105.8 | 13.4 |
| 0 4 0 | 2.7922 | 32.03 | 2 | 191.6 | 1.4 | 111.0 | 14.6 |
| 0 4 1 | 2.7901 | 32.05 | 2 | 198.3 | 1.5 | 86.5 | 8.8 |
| 1 2 6 | 2.7847 | 32.12 | 2 | 236.6 | 2.1 | 76.2 | 6.8 |
| 2 0 0 | 2.7773 | 32.20 | 2 | 186.7 | 1.3 | 110.6 | 14.4 |
| 2 0 1 | 2.7754 | 32.23 | 2 | 198.1 | 1.5 | 84.5 | 8.4 |
| 0 4 −1 | 2.7493 | 32.54 | 2 | 242.2 | 2.2 | 73.5 | 6.2 |
| 2 0 −1 | 2.7348 | 32.72 | 2 | 239.6 | 2.1 | 73.2 | 6.1 |
| 0 0 8 | 2.7157 | 32.96 | 2 | 137.2 | 0.7 | 105.3 | 12.5 |
| 0 4 −2 | 2.6672 | 33.57 | 2 | 293.8 | 3.0 | 44.5 | 2.1 |
| 1 −2 6 | 2.6643 | 33.61 | 2 | 195.8 | 1.3 | 52.2 | 3.0 |
| −1 2 6 | 2.6629 | 33.63 | 2 | 197.0 | 1.3 | 53.1 | 3.1 |
| 0 4 3 | 2.6577 | 33.70 | 2 | 219.9 | 1.7 | 48.5 | 2.5 |
| 2 0 −2 | 2.6537 | 33.75 | 2 | 296.9 | 3.0 | 44.2 | 2.1 |
| 2 0 3 | 2.6455 | 33.86 | 2 | 225.0 | 1.7 | 49.3 | 2.6 |
| 1 2 −6 | 2.5639 | 34.97 | 2 | 147.1 | 0.7 | 42.3 | 1.8 |
| 0 4 −3 | 2.5558 | 35.08 | 2 | 419.8 | 5.5 | 93.2 | 8.7 |
| 2 0 −3 | 2.5438 | 35.25 | 2 | 422.7 | 5.6 | 94.5 | 8.8 |
| 1 2 7 | 2.5435 | 35.26 | 2 | 294.0 | 2.7 | 55.7 | 3.1 |
| 1 −2 7 | 2.4368 | 36.86 | 2 | 278.4 | 2.2 | 42.6 | 1.7 |
| −1 2 7 | 2.4355 | 36.88 | 2 | 275.2 | 2.1 | 41.1 | 1.5 |
| 0 4 −4 | 2.4265 | 37.02 | 2 | 357.0 | 3.6 | 59.2 | 3.2 |
| 2 0 −4 | 2.4160 | 37.18 | 2 | 352.6 | 3.4 | 58.8 | 3.1 |
| 0 0 9 | 2.4139 | 37.22 | 2 | 112.8 | 0.4 | 67.2 | 4.1 |
| 1 2 −7 | 2.3466 | 38.33 | 2 | 193.9 | 1.0 | 47.4 | 1.9 |
| 1 2 8 | 2.3286 | 38.63 | 2 | 272.6 | 1.9 | 59.9 | 3.0 |
| 0 4 −5 | 2.2892 | 39.33 | 2 | 206.3 | 1.0 | 52.9 | 2.3 |
| 2 0 −5 | 2.2802 | 39.49 | 2 | 201.7 | 1.0 | 52.3 | 2.2 |
| 0 4 6 | 2.2761 | 39.56 | 2 | 216.3 | 1.1 | 48.6 | 1.9 |
| 2 0 6 | 2.2689 | 39.69 | 2 | 221.3 | 1.2 | 48.9 | 1.9 |
| 0 0 10 | 2.1725 | 41.53 | 2 | 84.0 | 0.2 | 57.9 | 2.5 |
| 1 2 −8 | 2.1551 | 41.89 | 2 | 237.2 | 1.2 | 48.3 | 1.7 |
| 0 4 −6 | 2.1514 | 41.96 | 2 | 497.8 | 5.2 | 116.1 | 9.8 |
| 2 0 −6 | 2.1439 | 42.12 | 2 | 503.2 | 5.3 | 118.6 | 10.1 |
| 0 4 7 | 2.1386 | 42.22 | 2 | 342.6 | 2.4 | 98.3 | 6.9 |
| 2 0 7 | 2.1327 | 42.35 | 2 | 343.7 | 2.4 | 97.7 | 6.8 |
| 1 −2 9 | 2.0577 | 43.97 | 2 | 299.8 | 1.7 | 43.9 | 1.3 |
| −1 2 9 | 2.0567 | 43.99 | 2 | 300.1 | 1.7 | 44.5 | 1.3 |
| 0 4 −7 | 2.0182 | 44.87 | 2 | 383.5 | 2.7 | 117.9 | 8.9 |
| 2 0 −7 | 2.0119 | 45.02 | 2 | 377.6 | 2.6 | 115.2 | 8.5 |
| 0 4 8 | 2.0060 | 45.16 | 2 | 605.0 | 6.6 | 152.2 | 14.7 |
| 2 0 8 | 2.0012 | 45.28 | 2 | 604.6 | 6.5 | 154.5 | 15.1 |
| 2 4 1 | 1.9790 | 45.82 | 2 | 745.5 | 9.6 | 294.7 | 53.9 |
| 2 4 0 | 1.9722 | 45.98 | 2 | 364.6 | 2.3 | 117.2 | 8.5 |
| 2 4 2 | 1.9694 | 46.05 | 2 | 394.1 | 2.7 | 59.8 | 2.2 |
| 2 −4 0 | 1.9660 | 46.13 | 2 | 1065.5 | 19.4 | 351.0 | 75.6 |
| 2 4 −1 | 1.9497 | 46.54 | 2 | 280.9 | 1.3 | 67.5 | 2.8 |
| 2 4 3 | 1.9441 | 46.68 | 2 | 205.2 | 0.7 | 64.0 | 2.5 |
| 2 4 4 | 1.9051 | 47.70 | 2 | 284.0 | 1.3 | 56.5 | 1.9 |
| 1 −2 10 | 1.9020 | 47.78 | 2 | 254.5 | 1.0 | 54.3 | 1.7 |
| −1 2 10 | 1.9012 | 47.80 | 2 | 257.4 | 1.0 | 54.7 | 1.7 |
| 0 4 −8 | 1.8925 | 48.04 | 2 | 728.7 | 8.3 | 268.8 | 41.4 |
| 2 0 −8 | 1.8872 | 48.18 | 2 | 727.3 | 8.2 | 267.9 | 40.9 |
| 0 4 9 | 1.8811 | 48.35 | 2 | 634.8 | 6.2 | 252.7 | 36.2 |
| 2 0 9 | 1.8772 | 48.45 | 2 | 639.6 | 6.3 | 254.9 | 36.7 |
| 1 2 11 | 1.8276 | 49.86 | 2 | 356.6 | 1.8 | 92.6 | 4.6 |
| 2 −4 5 | 1.7915 | 50.93 | 2 | 244.8 | 0.8 | 55.7 | 1.6 |
| −2 4 5 | 1.7908 | 50.95 | 2 | 236.9 | 0.8 | 52.9 | 1.4 |
| 0 4 −9 | 1.7757 | 51.42 | 2 | 64.0 | 0.1 | 96.0 | 4.7 |
| 2 0 −9 | 1.7712 | 51.56 | 2 | 62.1 | 0.1 | 96.9 | 4.8 |
| 1 −2 11 | 1.7653 | 51.74 | 2 | 623.2 | 5.1 | 166.7 | 14.1 |
| 0 4 10 | 1.7652 | 51.75 | 2 | 185.7 | 0.5 | 104.8 | 5.6 |
| 1 6 2 | 1.7646 | 51.77 | 2 | 281.3 | 1.0 | 67.2 | 2.3 |
| −1 2 11 | 1.7645 | 51.77 | 2 | 621.1 | 5.1 | 167.3 | 14.2 |
| 2 0 10 | 1.7620 | 51.85 | 2 | 186.9 | 0.5 | 105.6 | 5.6 |
| 3 2 2 | 1.7572 | 52.00 | 2 | 288.4 | 1.1 | 68.7 | 2.4 |
| 1 6 3 | 1.7463 | 52.35 | 2 | 272.3 | 1.0 | 54.5 | 1.5 |
| 2 4 −5 | 1.7425 | 52.47 | 2 | 296.0 | 1.1 | 70.5 | 2.5 |
| 1 −6 2 | 1.7306 | 52.86 | 2 | 253.3 | 0.8 | 77.7 | 2.9 |
| −1 6 3 | 1.7278 | 52.95 | 2 | 226.0 | 0.6 | 66.8 | 2.2 |
| −3 2 2 | 1.7232 | 53.10 | 2 | 255.7 | 0.8 | 79.0 | 3.0 |
| 3 −2 3 | 1.7211 | 53.17 | 2 | 235.6 | 0.7 | 68.2 | 2.2 |
| 1 6 4 | 1.7178 | 53.29 | 2 | 135.4 | 0.2 | 80.3 | 3.1 |
| 3 2 4 | 1.7111 | 53.51 | 2 | 149.8 | 0.3 | 85.8 | 3.5 |
| 1 2 −11 | 1.7103 | 53.54 | 2 | 376.2 | 1.7 | 109.8 | 5.8 |
| 1 2 12 | 1.6996 | 53.90 | 2 | 333.3 | 1.3 | 102.2 | 4.9 |
| 1 −6 3 | 1.6991 | 53.92 | 2 | 391.4 | 1.8 | 80.4 | 3.1 |
| −1 6 4 | 1.6954 | 54.04 | 2 | 261.2 | 0.8 | 56.7 | 1.5 |
| −3 2 3 | 1.6920 | 54.16 | 2 | 389.1 | 1.8 | 75.7 | 2.7 |
| 3 −2 4 | 1.6892 | 54.26 | 2 | 253.5 | 0.8 | 57.2 | 1.5 |
| 1 6 −3 | 1.6879 | 54.31 | 2 | 564.3 | 3.8 | 234.4 | 25.7 |
| 3 2 −3 | 1.6811 | 54.54 | 2 | 561.6 | 3.7 | 233.2 | 25.3 |
| 1 6 5 | 1.6805 | 54.57 | 2 | 607.2 | 4.3 | 235.3 | 25.7 |
| 3 2 5 | 1.6742 | 54.79 | 2 | 603.9 | 4.2 | 235.5 | 25.6 |
| 0 0 13 | 1.6712 | 54.89 | 2 | 228.2 | 0.6 | 58.4 | 1.6 |
| 1 −6 4 | 1.6595 | 55.32 | 2 | 340.0 | 1.3 | 187.0 | 15.9 |
| −1 6 5 | 1.6551 | 55.47 | 2 | 606.5 | 4.1 | 231.2 | 24.2 |
| −3 2 4 | 1.6527 | 55.56 | 2 | 336.2 | 1.3 | 185.4 | 15.5 |
| 3 −2 5 | 1.6494 | 55.68 | 2 | 609.3 | 4.1 | 232.5 | 24.3 |
| 1 −2 12 | 1.6448 | 55.85 | 2 | 166.7 | 0.3 | 86.4 | 3.3 |
| −1 2 12 | 1.6442 | 55.87 | 2 | 163.5 | 0.3 | 83.3 | 3.1 |
| 1 −6 5 | 1.6135 | 57.03 | 2 | 185.0 | 0.4 | 86.8 | 3.3 |
| −1 6 6 | 1.6086 | 57.22 | 2 | 196.6 | 0.4 | 66.3 | 1.9 |
| −3 2 5 | 1.6072 | 57.28 | 2 | 200.8 | 0.4 | 91.2 | 3.6 |
| 2 4 −7 | 1.6055 | 57.34 | 2 | 261.7 | 0.7 | 98.6 | 4.2 |
| 3 −2 6 | 1.6035 | 57.42 | 2 | 184.9 | 0.4 | 63.7 | 1.7 |
| 1 2 −12 | 1.5961 | 57.71 | 2 | 542.2 | 3.0 | 194.0 | 16.0 |
| 2 4 9 | 1.5932 | 57.83 | 2 | 42.9 | 0.0 | 82.8 | 2.9 |
| 2 −4 8 | 1.5929 | 57.84 | 2 | 109.9 | 0.1 | 95.6 | 3.9 |
| −2 4 8 | 1.5921 | 57.87 | 2 | 104.7 | 0.1 | 91.9 | 3.6 |
| 1 2 13 | 1.5866 | 58.09 | 2 | 391.3 | 1.5 | 181.8 | 13.9 |
| 1 −2 13 | 1.5383 | 60.10 | 2 | 283.1 | 0.8 | 139.2 | 7.7 |
| −1 2 13 | 1.5377 | 60.12 | 2 | 280.6 | 0.7 | 137.5 | 7.5 |
| 2 4 −8 | 1.5365 | 60.18 | 2 | 219.2 | 0.4 | 111.5 | 5.0 |
| 2 4 10 | 1.5244 | 60.71 | 2 | 90.4 | 0.1 | 72.6 | 2.1 |
| 1 2 −13 | 1.4950 | 62.03 | 2 | 282.3 | 0.7 | 136.7 | 7.1 |
| 1 2 14 | 1.4866 | 62.42 | 2 | 119.3 | 0.1 | 81.3 | 2.5 |
| 2 4 11 | 1.4571 | 63.83 | 2 | 160.4 | 0.2 | 62.0 | 1.4 |
| 0 0 15 | 1.4484 | 64.26 | 2 | 465.7 | 1.8 | 174.4 | 11.0 |
| 1 −2 14 | 1.4437 | 64.49 | 2 | 96.7 | 0.1 | 89.6 | 2.9 |
| −1 2 14 | 1.4432 | 64.52 | 2 | 95.6 | 0.1 | 89.1 | 2.9 |
| 0 8 1 | 1.3985 | 66.85 | 2 | 566.6 | 2.4 | 262.0 | 23.5 |
| 0 8 0 | 1.3961 | 66.97 | 2 | 279.8 | 0.6 | 98.9 | 3.3 |
| 0 8 2 | 1.3950 | 67.03 | 2 | 335.6 | 0.8 | 64.4 | 1.4 |
| 4 0 1 | 1.3910 | 67.25 | 2 | 575.2 | 2.4 | 264.9 | 23.8 |
| 4 0 0 | 1.3887 | 67.38 | 2 | 291.5 | 0.6 | 107.1 | 3.9 |
| 0 0 16 | 1.3578 | 69.12 | 2 | 327.6 | 0.7 | 118.4 | 4.6 |

### Limits

As a test, six supercells were drawn from the harmonic phonons' own distribution of displacements, with zero-point motion. This is the rms force that the harmonic constants miss in them, as a share of the whole, at the first of 100, 300 and 600 K where it passes 40%. The test's supercell is smaller than the phonons', and has harmonic constants of its own. A large share need not shift an element's mean frequency much.

| T (K) | All atoms of ordering F2-1 | S | Cl | Zn | Se | Sb |
| --- | --- | --- | --- | --- | --- | --- |
| 600 | 35% | 30% | 44% | 38% | 28% | 27% |

| T (K) | All atoms of ordering F2-207 | Zn | Sb | Se | Cl | S |
| --- | --- | --- | --- | --- | --- | --- |
| 600 | 34% | 37% | 29% | 28% | 43% | 32% |

Texture, absorption, anomalous scattering and diffuse scattering are left out. Each ordering is periodic, so lines that come only from its order would be weaker, broader or absent in a disordered sample. For Cl in ordering F2-1 44% of the rms force isn't harmonic at 600 K, so that element's motion is rough from there. For Cl in ordering F2-207 43% of the rms force isn't harmonic at 600 K, so that element's motion is rough from there. No separate long-range electric term is added to the phonons, so the splitting of longitudinal from transverse optical modes is missing at Γ and rough near it.

## Local structure and the atoms' vibrations of polymorph F2

The phonons here are calculated in the learned interatomic potential that was used for the structure search.

Total scattering and X-ray absorption fine structure see distances between atoms, blurred by vibration. Neighbours tend to move together, so the blur is less than their separate motions would give. For two atoms joined by the unit vector d, the mean square relative displacement is σ² = d·U₁·d + d·U₂·d − 2⟨(d·u₁)(d·u₂)⟩, where U is an atom's own mean square displacement and the last term is summed over all the phonons with their phases.

Polymorph F2 is an ensemble of orderings. This covers ordering F2-1 (P1, 56 atoms) and ordering F2-207 (P1, 56 atoms), which stand for 65% and 35% of its weight at 300 K, each for itself and for any uncalculated orderings that are assigned to it.

### Ordering F2-1

The phonons are the learned potential's, from a supercell of 2184 atoms and a mesh of 14×6×4 wave vectors. Distances are those of its static structure, with no thermal expansion.

#### Near contacts

Each row is a set of contacts that symmetry makes equal, in the first shell of its two elements. Two elements are listed if their shortest distance is within 1.25 times the larger of their nearest-neighbour distances. A shell ends at the widest gap in their distances that begins within 1.35 times the shortest. σ² is in Å². The last column is the share of the two atoms' separate motion at 300 K that their moving together removes.

| Pair | Length (Å) | In the primitive cell | σ² at 20 K | σ² at 100 K | σ² at 200 K | σ² at 300 K | σ² at 450 K | σ² at 600 K | Correlation |
| --- | --- | --- | --- | --- | --- | --- | --- | --- | --- |
| Zn–S | 2.330 | 1 | 0.0027 | 0.0029 | 0.0037 | 0.0049 | 0.0069 | 0.0089 | 80% |
| Zn–S | 2.331 | 1 | 0.0027 | 0.0029 | 0.0038 | 0.0050 | 0.0070 | 0.0091 | 80% |
| Zn–S | 2.331 | 1 | 0.0027 | 0.0029 | 0.0038 | 0.0050 | 0.0070 | 0.0091 | 81% |
| Zn–S | 2.334 | 1 | 0.0027 | 0.0029 | 0.0038 | 0.0050 | 0.0070 | 0.0091 | 81% |
| Zn–S | 2.339 | 1 | 0.0027 | 0.0030 | 0.0039 | 0.0052 | 0.0072 | 0.0094 | 81% |
| Zn–S | 2.340 | 1 | 0.0028 | 0.0030 | 0.0039 | 0.0052 | 0.0073 | 0.0095 | 80% |
| Zn–S | 2.341 | 1 | 0.0027 | 0.0030 | 0.0039 | 0.0051 | 0.0071 | 0.0093 | 78% |
| Zn–S | 2.341 | 1 | 0.0027 | 0.0030 | 0.0039 | 0.0051 | 0.0072 | 0.0093 | 79% |
| Zn–S | 2.351 | 1 | 0.0028 | 0.0031 | 0.0041 | 0.0054 | 0.0076 | 0.0099 | 77% |
| Zn–S | 2.355 | 1 | 0.0028 | 0.0031 | 0.0041 | 0.0055 | 0.0077 | 0.0100 | 78% |
| Zn–S | 2.355 | 1 | 0.0028 | 0.0031 | 0.0041 | 0.0055 | 0.0077 | 0.0100 | 77% |
| Zn–S | 2.357 | 1 | 0.0029 | 0.0031 | 0.0042 | 0.0056 | 0.0078 | 0.0102 | 78% |
| Zn–S | 2.360 | 1 | 0.0029 | 0.0032 | 0.0042 | 0.0056 | 0.0079 | 0.0103 | 78% |
| Zn–S | 2.360 | 1 | 0.0029 | 0.0032 | 0.0042 | 0.0056 | 0.0079 | 0.0103 | 78% |
| Zn–S | 2.361 | 1 | 0.0029 | 0.0032 | 0.0042 | 0.0056 | 0.0079 | 0.0103 | 77% |
| Zn–S | 2.362 | 1 | 0.0029 | 0.0032 | 0.0043 | 0.0057 | 0.0080 | 0.0104 | 77% |
| Zn–Cl | 2.267 | 1 | 0.0025 | 0.0027 | 0.0034 | 0.0044 | 0.0062 | 0.0080 | 89% |
| Zn–Cl | 2.268 | 1 | 0.0025 | 0.0027 | 0.0034 | 0.0045 | 0.0062 | 0.0081 | 89% |
| Zn–Cl | 2.277 | 1 | 0.0026 | 0.0028 | 0.0035 | 0.0047 | 0.0065 | 0.0085 | 89% |
| Zn–Cl | 2.277 | 1 | 0.0026 | 0.0028 | 0.0035 | 0.0046 | 0.0065 | 0.0084 | 89% |
| Zn–Cl | 2.280 | 1 | 0.0026 | 0.0028 | 0.0036 | 0.0048 | 0.0067 | 0.0087 | 88% |
| Zn–Cl | 2.281 | 1 | 0.0026 | 0.0028 | 0.0036 | 0.0048 | 0.0067 | 0.0087 | 88% |
| Zn–Cl | 2.282 | 1 | 0.0026 | 0.0028 | 0.0037 | 0.0049 | 0.0069 | 0.0090 | 90% |
| Zn–Cl | 2.282 | 1 | 0.0026 | 0.0028 | 0.0037 | 0.0049 | 0.0069 | 0.0090 | 91% |
| Zn–Cl | 2.287 | 1 | 0.0027 | 0.0029 | 0.0037 | 0.0049 | 0.0069 | 0.0089 | 88% |
| Zn–Cl | 2.288 | 1 | 0.0027 | 0.0029 | 0.0037 | 0.0049 | 0.0069 | 0.0090 | 89% |
| Zn–Cl | 2.293 | 1 | 0.0027 | 0.0030 | 0.0039 | 0.0052 | 0.0073 | 0.0095 | 90% |
| Zn–Cl | 2.293 | 1 | 0.0027 | 0.0029 | 0.0038 | 0.0051 | 0.0072 | 0.0093 | 89% |
| Zn–Cl | 2.293 | 1 | 0.0027 | 0.0029 | 0.0039 | 0.0052 | 0.0073 | 0.0095 | 89% |
| Zn–Cl | 2.296 | 1 | 0.0027 | 0.0030 | 0.0039 | 0.0052 | 0.0073 | 0.0095 | 89% |
| Zn–Cl | 2.310 | 1 | 0.0028 | 0.0031 | 0.0042 | 0.0056 | 0.0079 | 0.0103 | 89% |
| Zn–Cl | 2.310 | 1 | 0.0028 | 0.0031 | 0.0042 | 0.0056 | 0.0079 | 0.0103 | 89% |
| Zn–Cl | 2.324 | 1 | 0.0030 | 0.0032 | 0.0043 | 0.0058 | 0.0082 | 0.0107 | 80% |
| Zn–Cl | 2.327 | 1 | 0.0030 | 0.0032 | 0.0044 | 0.0059 | 0.0083 | 0.0109 | 79% |
| Zn–Cl | 2.329 | 1 | 0.0030 | 0.0033 | 0.0044 | 0.0059 | 0.0084 | 0.0110 | 78% |
| Zn–Cl | 2.331 | 1 | 0.0030 | 0.0033 | 0.0044 | 0.0060 | 0.0085 | 0.0111 | 79% |
| Zn–Cl | 2.332 | 1 | 0.0030 | 0.0033 | 0.0045 | 0.0060 | 0.0085 | 0.0111 | 79% |
| Zn–Cl | 2.332 | 1 | 0.0030 | 0.0033 | 0.0044 | 0.0060 | 0.0085 | 0.0111 | 79% |
| Zn–Cl | 2.336 | 1 | 0.0030 | 0.0033 | 0.0046 | 0.0062 | 0.0088 | 0.0115 | 78% |
| Zn–Cl | 2.337 | 1 | 0.0030 | 0.0033 | 0.0046 | 0.0062 | 0.0088 | 0.0115 | 77% |
| Zn–Se | 2.417 | 1 | 0.0021 | 0.0024 | 0.0034 | 0.0047 | 0.0067 | 0.0088 | 83% |
| Zn–Se | 2.418 | 1 | 0.0021 | 0.0024 | 0.0034 | 0.0047 | 0.0067 | 0.0088 | 83% |
| Zn–Se | 2.420 | 1 | 0.0021 | 0.0024 | 0.0034 | 0.0047 | 0.0068 | 0.0089 | 83% |
| Zn–Se | 2.422 | 1 | 0.0021 | 0.0024 | 0.0035 | 0.0048 | 0.0068 | 0.0090 | 83% |
| Zn–Se | 2.425 | 1 | 0.0022 | 0.0024 | 0.0034 | 0.0047 | 0.0068 | 0.0089 | 81% |
| Zn–Se | 2.425 | 1 | 0.0022 | 0.0024 | 0.0034 | 0.0047 | 0.0068 | 0.0089 | 81% |
| Zn–Se | 2.426 | 1 | 0.0022 | 0.0024 | 0.0035 | 0.0048 | 0.0069 | 0.0090 | 82% |
| Zn–Se | 2.428 | 1 | 0.0022 | 0.0025 | 0.0035 | 0.0048 | 0.0069 | 0.0090 | 80% |
| Zn–Se | 2.428 | 1 | 0.0022 | 0.0025 | 0.0035 | 0.0048 | 0.0069 | 0.0091 | 81% |
| Zn–Se | 2.429 | 1 | 0.0022 | 0.0025 | 0.0035 | 0.0049 | 0.0070 | 0.0092 | 82% |
| Zn–Se | 2.429 | 1 | 0.0022 | 0.0024 | 0.0034 | 0.0047 | 0.0068 | 0.0089 | 81% |
| Zn–Se | 2.430 | 1 | 0.0022 | 0.0025 | 0.0035 | 0.0048 | 0.0069 | 0.0091 | 81% |
| Zn–Se | 2.430 | 1 | 0.0022 | 0.0024 | 0.0034 | 0.0047 | 0.0068 | 0.0089 | 80% |
| Zn–Se | 2.431 | 1 | 0.0022 | 0.0025 | 0.0035 | 0.0048 | 0.0069 | 0.0091 | 80% |
| Zn–Se | 2.432 | 1 | 0.0022 | 0.0025 | 0.0035 | 0.0048 | 0.0069 | 0.0090 | 80% |
| Zn–Se | 2.432 | 1 | 0.0022 | 0.0025 | 0.0037 | 0.0050 | 0.0073 | 0.0095 | 81% |
| Zn–Se | 2.432 | 1 | 0.0022 | 0.0024 | 0.0035 | 0.0048 | 0.0069 | 0.0090 | 80% |
| Zn–Se | 2.433 | 1 | 0.0022 | 0.0025 | 0.0035 | 0.0048 | 0.0069 | 0.0091 | 80% |
| Zn–Se | 2.433 | 1 | 0.0022 | 0.0025 | 0.0037 | 0.0051 | 0.0073 | 0.0096 | 82% |
| Zn–Se | 2.434 | 1 | 0.0022 | 0.0025 | 0.0035 | 0.0048 | 0.0069 | 0.0091 | 80% |
| Zn–Se | 2.434 | 1 | 0.0022 | 0.0025 | 0.0037 | 0.0051 | 0.0073 | 0.0096 | 82% |
| Zn–Se | 2.434 | 1 | 0.0022 | 0.0025 | 0.0037 | 0.0051 | 0.0073 | 0.0096 | 81% |
| Zn–Se | 2.436 | 1 | 0.0023 | 0.0026 | 0.0037 | 0.0051 | 0.0074 | 0.0097 | 82% |
| Zn–Se | 2.437 | 1 | 0.0022 | 0.0025 | 0.0036 | 0.0050 | 0.0071 | 0.0094 | 80% |
| Zn–Se | 2.437 | 1 | 0.0022 | 0.0025 | 0.0036 | 0.0050 | 0.0072 | 0.0094 | 80% |
| Zn–Se | 2.438 | 1 | 0.0023 | 0.0026 | 0.0038 | 0.0052 | 0.0075 | 0.0098 | 81% |
| Zn–Se | 2.438 | 1 | 0.0023 | 0.0026 | 0.0038 | 0.0052 | 0.0075 | 0.0099 | 81% |
| Zn–Se | 2.438 | 1 | 0.0022 | 0.0025 | 0.0036 | 0.0050 | 0.0072 | 0.0095 | 80% |
| Zn–Se | 2.438 | 1 | 0.0023 | 0.0026 | 0.0038 | 0.0052 | 0.0075 | 0.0098 | 81% |
| Zn–Se | 2.442 | 1 | 0.0022 | 0.0026 | 0.0037 | 0.0051 | 0.0074 | 0.0097 | 79% |
| Zn–Se | 2.445 | 1 | 0.0023 | 0.0026 | 0.0037 | 0.0051 | 0.0074 | 0.0097 | 79% |
| Zn–Se | 2.445 | 1 | 0.0023 | 0.0026 | 0.0037 | 0.0052 | 0.0074 | 0.0098 | 80% |
| Zn–Se | 2.450 | 1 | 0.0023 | 0.0026 | 0.0038 | 0.0053 | 0.0077 | 0.0101 | 80% |
| Zn–Se | 2.452 | 1 | 0.0023 | 0.0026 | 0.0038 | 0.0053 | 0.0076 | 0.0100 | 79% |
| Zn–Se | 2.453 | 1 | 0.0023 | 0.0026 | 0.0038 | 0.0053 | 0.0076 | 0.0100 | 80% |
| Zn–Se | 2.453 | 1 | 0.0023 | 0.0026 | 0.0038 | 0.0053 | 0.0076 | 0.0100 | 79% |
| Zn–Se | 2.483 | 1 | 0.0025 | 0.0030 | 0.0044 | 0.0062 | 0.0090 | 0.0119 | 78% |
| Zn–Se | 2.485 | 1 | 0.0025 | 0.0030 | 0.0045 | 0.0063 | 0.0092 | 0.0121 | 77% |
| Zn–Se | 2.487 | 1 | 0.0025 | 0.0030 | 0.0045 | 0.0064 | 0.0093 | 0.0122 | 77% |
| Zn–Se | 2.490 | 1 | 0.0025 | 0.0030 | 0.0046 | 0.0065 | 0.0094 | 0.0124 | 77% |
| Sb–Se | 2.611 | 1 | 0.0017 | 0.0019 | 0.0028 | 0.0039 | 0.0056 | 0.0073 | 86% |
| Sb–Se | 2.613 | 1 | 0.0017 | 0.0019 | 0.0028 | 0.0039 | 0.0056 | 0.0074 | 86% |
| Sb–Se | 2.616 | 1 | 0.0017 | 0.0020 | 0.0029 | 0.0039 | 0.0057 | 0.0075 | 86% |
| Sb–Se | 2.618 | 1 | 0.0017 | 0.0020 | 0.0029 | 0.0040 | 0.0058 | 0.0076 | 86% |
| Sb–Se | 2.633 | 1 | 0.0019 | 0.0022 | 0.0033 | 0.0045 | 0.0066 | 0.0087 | 81% |
| Sb–Se | 2.635 | 1 | 0.0019 | 0.0022 | 0.0033 | 0.0046 | 0.0066 | 0.0088 | 81% |
| Sb–Se | 2.636 | 1 | 0.0019 | 0.0022 | 0.0033 | 0.0046 | 0.0067 | 0.0088 | 80% |
| Sb–Se | 2.636 | 1 | 0.0019 | 0.0022 | 0.0033 | 0.0046 | 0.0066 | 0.0087 | 80% |
| Sb–Se | 2.638 | 1 | 0.0019 | 0.0022 | 0.0033 | 0.0046 | 0.0067 | 0.0089 | 80% |
| Sb–Se | 2.638 | 1 | 0.0019 | 0.0022 | 0.0033 | 0.0047 | 0.0068 | 0.0089 | 80% |
| Sb–Se | 2.640 | 1 | 0.0019 | 0.0022 | 0.0033 | 0.0046 | 0.0067 | 0.0089 | 80% |
| Sb–Se | 2.642 | 1 | 0.0019 | 0.0022 | 0.0034 | 0.0047 | 0.0069 | 0.0090 | 81% |
| Sb–Se | 3.324 | 1 | 0.0035 | 0.0065 | 0.0118 | 0.0174 | 0.0258 | 0.0344 | 33% |
| Sb–Se | 3.333 | 1 | 0.0035 | 0.0064 | 0.0117 | 0.0172 | 0.0256 | 0.0340 | 34% |
| Sb–Se | 3.338 | 1 | 0.0032 | 0.0056 | 0.0101 | 0.0147 | 0.0219 | 0.0291 | 46% |
| Sb–Se | 3.342 | 1 | 0.0035 | 0.0065 | 0.0118 | 0.0173 | 0.0257 | 0.0342 | 34% |
| Sb–Se | 3.349 | 1 | 0.0032 | 0.0055 | 0.0099 | 0.0145 | 0.0215 | 0.0286 | 46% |
| Sb–Se | 3.352 | 1 | 0.0036 | 0.0068 | 0.0124 | 0.0183 | 0.0271 | 0.0361 | 30% |
| Sb–Se | 3.353 | 1 | 0.0036 | 0.0068 | 0.0124 | 0.0182 | 0.0271 | 0.0361 | 33% |
| Sb–Se | 3.358 | 1 | 0.0035 | 0.0065 | 0.0119 | 0.0175 | 0.0260 | 0.0345 | 31% |
| Sb–Se | 3.359 | 1 | 0.0034 | 0.0060 | 0.0108 | 0.0159 | 0.0236 | 0.0314 | 43% |
| Sb–Se | 3.359 | 1 | 0.0033 | 0.0059 | 0.0107 | 0.0157 | 0.0233 | 0.0309 | 44% |
| Sb–Se | 3.373 | 1 | 0.0036 | 0.0067 | 0.0122 | 0.0180 | 0.0268 | 0.0356 | 30% |
| Sb–Se | 3.380 | 1 | 0.0037 | 0.0071 | 0.0130 | 0.0191 | 0.0285 | 0.0378 | 28% |

Where a shell is narrow, a measurement sees its thermal σ² and the static variance of its lengths added together. By kind, and split at any gap of over 0.2 Å, these are:

| Pair | Contacts in the primitive cell | Mean length (Å) | Static variance (Å²) | Thermal σ² at 20 K (Å²) | At 300 K | Range of lengths (Å) | Range of σ² at 300 K |
| --- | --- | --- | --- | --- | --- | --- | --- |
| Zn–S | 16 | 2.347 | 0.0001 | 0.0028 | 0.0053 | 2.330 to 2.362 | 0.0049 to 0.0057 |
| Zn–Cl | 24 | 2.301 | 0.0005 | 0.0028 | 0.0053 | 2.267 to 2.337 | 0.0044 to 0.0062 |
| Zn–Se | 40 | 2.439 | 0.0003 | 0.0022 | 0.0051 | 2.417 to 2.490 | 0.0047 to 0.0065 |
| Sb–Se from 2.61 Å | 12 | 2.630 | 0.0001 | 0.0018 | 0.0044 | 2.611 to 2.642 | 0.0039 to 0.0047 |
| Sb–Se from 3.32 Å | 12 | 3.352 | 0.0002 | 0.0035 | 0.0170 | 3.324 to 3.380 | 0.0145 to 0.0191 |

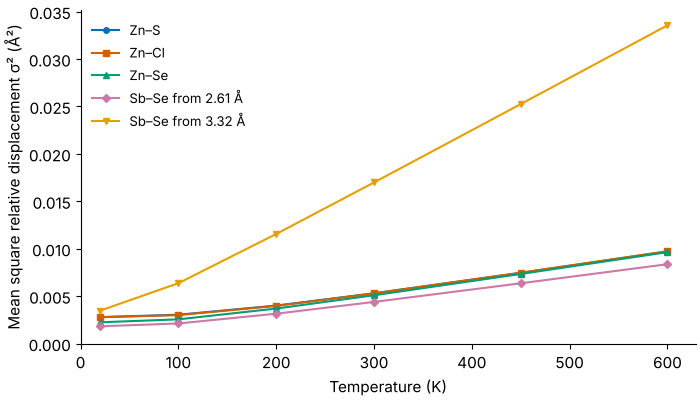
The mean σ² of each kind of near contact in ordering F2-1. A stiff bond has a small value that rises slowly.

#### Pair distribution

Every pair within 13.5 Å adds a Gaussian of variance σ² at its distance. With ρᵢⱼ(r) the pairs of two elements per Å and per atom, each counted from both of its atoms, ρ the atoms per Å³ and w an element's weight, G(r) = Σ wᵢ·wⱼ·ρᵢⱼ(r)/(⟨w⟩²·r) − 4πr·ρ. Here ρ = 1/23.792. For X-rays w is taken as the atomic number, and for neutrons it is the natural element's scattering length in pymatgen's table. At 300 K, in 1/Å²:

| r (Å) | X-rays | neutrons |
| --- | --- | --- |
| 1.20 | −0.63 | −0.63 |
| 1.30 | −0.69 | −0.69 |
| 1.40 | −0.74 | −0.74 |
| 1.50 | −0.79 | −0.79 |
| 1.60 | −0.85 | −0.85 |
| 1.70 | −0.90 | −0.90 |
| 1.80 | −0.95 | −0.95 |
| 1.90 | −1.00 | −1.00 |
| 2.00 | −1.06 | −1.06 |
| 2.10 | −1.07 | −1.04 |
| 2.20 | −0.51 | −0.11 |
| 2.30 | 1.29 | 1.86 |
| 2.40 | 3.29 | 2.62 |
| 2.50 | 1.76 | 0.96 |
| 2.60 | 0.84 | −0.29 |
| 2.70 | −0.29 | −0.92 |
| 2.80 | −1.39 | −1.44 |
| 2.90 | −1.50 | −1.51 |
| 3.00 | −1.47 | −1.51 |
| 3.10 | −1.40 | −1.50 |
| 3.20 | −1.20 | −1.38 |
| 3.30 | −0.90 | −1.09 |
| 3.40 | −0.84 | −0.71 |
| 3.50 | −0.96 | −0.33 |
| 3.60 | −0.59 | 0.50 |
| 3.70 | 0.68 | 1.91 |
| 3.80 | 2.68 | 3.39 |
| 3.90 | 4.21 | 4.05 |
| 4.00 | 3.46 | 2.99 |
| 4.10 | 1.39 | 1.13 |
| 4.20 | −0.02 | −0.05 |
| 4.30 | −0.61 | −0.50 |
| 4.40 | −0.36 | −0.32 |
| 4.50 | 0.59 | 0.34 |
| 4.60 | 1.26 | 0.76 |
| 4.70 | 0.83 | 0.36 |
| 4.80 | −0.31 | −0.56 |
| 4.90 | −1.19 | −1.32 |
| 5.00 | −1.47 | −1.68 |
| 5.10 | −1.48 | −1.77 |
| 5.20 | −1.45 | −1.69 |
| 5.30 | −1.13 | −1.31 |
| 5.40 | −0.26 | −0.57 |
| 5.50 | 0.65 | 0.13 |
| 5.60 | 0.68 | 0.20 |
| 5.70 | −0.02 | −0.23 |
| 5.80 | −0.45 | −0.50 |
| 5.90 | −0.12 | −0.25 |
| 6.00 | 0.63 | 0.28 |
| 6.10 | 0.89 | 0.45 |
| 6.20 | 0.24 | 0.06 |
| 6.30 | −0.63 | −0.35 |
| 6.40 | −1.00 | −0.35 |
| 6.50 | −0.84 | 0.06 |
| 6.60 | −0.14 | 0.77 |
| 6.70 | 1.03 | 1.57 |
| 6.80 | 1.87 | 1.90 |
| 6.90 | 1.61 | 1.36 |
| 7.00 | 0.76 | 0.52 |
| 7.10 | 0.27 | 0.11 |
| 7.20 | 0.20 | 0.09 |
| 7.30 | −0.10 | −0.12 |
| 7.40 | −0.71 | −0.60 |
| 7.50 | −1.10 | −0.91 |
| 7.60 | −0.94 | −0.78 |
| 7.70 | −0.23 | −0.28 |
| 7.80 | 0.59 | 0.26 |
| 7.90 | 0.90 | 0.42 |
| 8.00 | 0.81 | 0.30 |

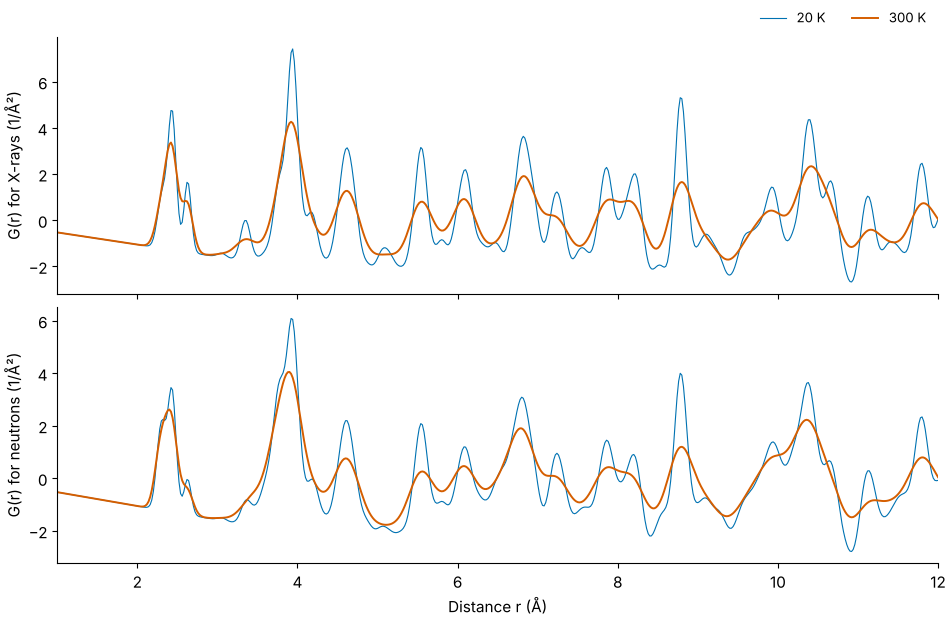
The reduced pair distribution function of ordering F2-1 at 20 and 300 K, weighted for X-rays and for neutrons. The peaks' widths come from harmonic vibration alone, with no instrument's blur.

#### Kinetic energies and isotopes

An atom's kinetic energy K is half of its share of every mode's energy, and its mean force constant is its mass times its mean square angular frequency. K exceeds the classical 3kT/2 by an amount that, when hot, goes as the force constant over the mass, so among one element's sites the stiffest draws the heavy isotopes most. Modes too soft to count elsewhere are given their classical energy here. For a nominal isotope one unit heavier than the element's mean mass m, whether or not it has one, ln β = (K/kT − 3/2)/(m + 1), to first order in the mass. For the first site below at 300 K that is (44.778/25.852 − 1.5)/(32.06 + 1) = 7.02×10⁻³. Between two phases at equilibrium the difference of their 1000 ln β is the vibrational part of the fractionation, per thousand. In the heaviest elements the nucleus's size matters more.

| Element | Atoms | Nearest neighbour (Å) | K at 20 K (meV) | K at 300 K | K at 600 K | Force constant (N/m) | 1000 ln β at 300 K | At 600 K |
| --- | --- | --- | --- | --- | --- | --- | --- | --- |
| S | 1 | 2.331 | 25.758 | 44.778 | 80.638 | 158 | 7.02 | 1.80 |
| S | 1 | 2.341 | 25.612 | 44.679 | 80.585 | 155 | 6.90 | 1.77 |
| S | 1 | 2.330 | 25.955 | 44.877 | 80.690 | 161 | 7.14 | 1.83 |
| S | 1 | 2.331 | 25.787 | 44.791 | 80.644 | 158 | 7.04 | 1.81 |
| Cl | 1 | 2.327 | 15.674 | 41.335 | 78.856 | 73 | 2.71 | 0.69 |
| Cl | 1 | 2.282 | 16.907 | 41.914 | 79.158 | 91 | 3.33 | 0.85 |
| Cl | 1 | 2.293 | 16.607 | 41.754 | 79.074 | 86 | 3.16 | 0.81 |
| Cl | 1 | 2.329 | 15.849 | 41.372 | 78.874 | 75 | 2.75 | 0.70 |
| Cl | 1 | 2.267 | 17.167 | 42.036 | 79.221 | 94 | 3.46 | 0.88 |
| Cl | 1 | 2.280 | 16.813 | 41.879 | 79.139 | 90 | 3.29 | 0.84 |
| Cl | 1 | 2.336 | 15.685 | 41.309 | 78.842 | 73 | 2.69 | 0.68 |
| Cl | 1 | 2.268 | 17.158 | 42.032 | 79.219 | 94 | 3.45 | 0.88 |
| Cl | 1 | 2.281 | 16.823 | 41.883 | 79.141 | 90 | 3.30 | 0.84 |
| Cl | 1 | 2.324 | 15.703 | 41.345 | 78.861 | 74 | 2.72 | 0.69 |
| Cl | 1 | 2.282 | 16.964 | 41.940 | 79.171 | 91 | 3.36 | 0.86 |
| Cl | 1 | 2.293 | 16.621 | 41.760 | 79.077 | 86 | 3.16 | 0.81 |
| Zn | 1 | 2.355 | 14.317 | 40.927 | 78.647 | 114 | 1.25 | 0.32 |
| Zn | 1 | 2.418 | 14.073 | 40.823 | 78.591 | 108 | 1.19 | 0.30 |
| Zn | 1 | 2.329 | 13.856 | 40.870 | 78.618 | 111 | 1.22 | 0.31 |
| Zn | 1 | 2.282 | 13.897 | 41.235 | 78.812 | 131 | 1.43 | 0.37 |
| Zn | 1 | 2.357 | 14.335 | 40.899 | 78.631 | 112 | 1.24 | 0.31 |
| Zn | 1 | 2.355 | 14.328 | 40.931 | 78.649 | 114 | 1.25 | 0.32 |
| Zn | 1 | 2.422 | 14.063 | 40.817 | 78.588 | 107 | 1.19 | 0.30 |
| Zn | 1 | 2.324 | 13.867 | 40.875 | 78.621 | 111 | 1.22 | 0.31 |
| Zn | 1 | 2.268 | 14.056 | 41.183 | 78.783 | 128 | 1.40 | 0.36 |
| Zn | 1 | 2.351 | 14.325 | 40.897 | 78.630 | 112 | 1.23 | 0.31 |
| Zn | 1 | 2.341 | 14.289 | 40.921 | 78.643 | 113 | 1.25 | 0.32 |
| Zn | 1 | 2.420 | 14.099 | 40.827 | 78.594 | 108 | 1.19 | 0.30 |
| Zn | 1 | 2.331 | 13.718 | 40.869 | 78.619 | 111 | 1.22 | 0.31 |
| Zn | 1 | 2.277 | 14.141 | 41.178 | 78.780 | 128 | 1.40 | 0.36 |
| Zn | 1 | 2.425 | 14.544 | 40.938 | 78.650 | 114 | 1.26 | 0.32 |
| Zn | 1 | 2.341 | 14.306 | 40.926 | 78.646 | 114 | 1.25 | 0.32 |
| Zn | 1 | 2.417 | 14.093 | 40.828 | 78.594 | 108 | 1.19 | 0.30 |
| Zn | 1 | 2.327 | 13.798 | 40.890 | 78.630 | 112 | 1.23 | 0.31 |
| Zn | 1 | 2.267 | 14.042 | 41.179 | 78.781 | 128 | 1.40 | 0.36 |
| Zn | 1 | 2.425 | 14.549 | 40.939 | 78.651 | 114 | 1.26 | 0.32 |
| Se | 1 | 2.633 | 11.638 | 40.196 | 78.272 | 90 | 0.69 | 0.17 |
| Se | 1 | 2.438 | 14.016 | 40.784 | 78.571 | 128 | 0.97 | 0.25 |
| Se | 1 | 2.422 | 15.496 | 41.159 | 78.762 | 152 | 1.15 | 0.29 |
| Se | 1 | 2.636 | 11.779 | 40.221 | 78.284 | 91 | 0.70 | 0.18 |
| Se | 1 | 2.432 | 14.082 | 40.803 | 78.581 | 129 | 0.98 | 0.25 |
| Se | 1 | 2.429 | 15.668 | 41.210 | 78.788 | 155 | 1.18 | 0.30 |
| Se | 1 | 2.418 | 15.580 | 41.189 | 78.777 | 154 | 1.17 | 0.30 |
| Se | 1 | 2.635 | 11.786 | 40.216 | 78.282 | 91 | 0.70 | 0.18 |
| Se | 1 | 2.436 | 14.022 | 40.781 | 78.569 | 127 | 0.97 | 0.25 |
| Se | 1 | 2.433 | 15.618 | 41.193 | 78.779 | 154 | 1.17 | 0.30 |
| Se | 1 | 2.417 | 15.483 | 41.155 | 78.760 | 151 | 1.15 | 0.29 |
| Se | 1 | 2.638 | 11.612 | 40.178 | 78.262 | 89 | 0.68 | 0.17 |
| Se | 1 | 2.434 | 14.096 | 40.807 | 78.583 | 129 | 0.98 | 0.25 |
| Se | 1 | 2.426 | 15.651 | 41.232 | 78.800 | 156 | 1.19 | 0.30 |
| Se | 1 | 2.430 | 15.661 | 41.208 | 78.787 | 155 | 1.18 | 0.30 |
| Se | 1 | 2.420 | 15.508 | 41.163 | 78.764 | 152 | 1.15 | 0.29 |
| Sb | 1 | 2.618 | 11.108 | 40.111 | 78.229 | 130 | 0.42 | 0.11 |
| Sb | 1 | 2.611 | 11.157 | 40.124 | 78.236 | 132 | 0.42 | 0.11 |
| Sb | 1 | 2.613 | 11.168 | 40.124 | 78.236 | 132 | 0.42 | 0.11 |
| Sb | 1 | 2.616 | 11.176 | 40.129 | 78.238 | 132 | 0.43 | 0.11 |

### Ordering F2-207

The phonons are the learned potential's, from a supercell of 2184 atoms and a mesh of 14×6×4 wave vectors. Distances are those of its static structure, with no thermal expansion.

#### Near contacts

Each row is a set of contacts that symmetry makes equal, in the first shell of its two elements. Two elements are listed if their shortest distance is within 1.25 times the larger of their nearest-neighbour distances. A shell ends at the widest gap in their distances that begins within 1.35 times the shortest. σ² is in Å². The last column is the share of the two atoms' separate motion at 300 K that their moving together removes.

| Pair | Length (Å) | In the primitive cell | σ² at 20 K | σ² at 100 K | σ² at 200 K | σ² at 300 K | σ² at 450 K | σ² at 600 K | Correlation |
| --- | --- | --- | --- | --- | --- | --- | --- | --- | --- |
| Zn–S | 2.326 | 1 | 0.0027 | 0.0029 | 0.0037 | 0.0049 | 0.0069 | 0.0089 | 80% |
| Zn–S | 2.328 | 1 | 0.0027 | 0.0029 | 0.0037 | 0.0049 | 0.0069 | 0.0089 | 81% |
| Zn–S | 2.329 | 1 | 0.0027 | 0.0029 | 0.0038 | 0.0050 | 0.0069 | 0.0090 | 80% |
| Zn–S | 2.333 | 1 | 0.0028 | 0.0030 | 0.0039 | 0.0052 | 0.0073 | 0.0095 | 79% |
| Zn–S | 2.334 | 1 | 0.0028 | 0.0030 | 0.0039 | 0.0052 | 0.0073 | 0.0095 | 80% |
| Zn–S | 2.341 | 1 | 0.0028 | 0.0030 | 0.0039 | 0.0052 | 0.0073 | 0.0094 | 78% |
| Zn–S | 2.341 | 1 | 0.0028 | 0.0030 | 0.0039 | 0.0051 | 0.0072 | 0.0094 | 77% |
| Zn–S | 2.343 | 1 | 0.0028 | 0.0030 | 0.0039 | 0.0052 | 0.0073 | 0.0095 | 77% |
| Zn–S | 2.346 | 1 | 0.0028 | 0.0030 | 0.0040 | 0.0052 | 0.0074 | 0.0096 | 77% |
| Zn–S | 2.349 | 1 | 0.0028 | 0.0031 | 0.0040 | 0.0053 | 0.0075 | 0.0098 | 79% |
| Zn–S | 2.357 | 1 | 0.0028 | 0.0031 | 0.0041 | 0.0055 | 0.0078 | 0.0101 | 77% |
| Zn–S | 2.362 | 1 | 0.0029 | 0.0032 | 0.0042 | 0.0056 | 0.0079 | 0.0103 | 76% |
| Zn–S | 2.362 | 1 | 0.0029 | 0.0032 | 0.0042 | 0.0056 | 0.0080 | 0.0104 | 76% |
| Zn–S | 2.396 | 1 | 0.0031 | 0.0036 | 0.0050 | 0.0067 | 0.0096 | 0.0125 | 75% |
| Sb–S | 2.491 | 1 | 0.0022 | 0.0024 | 0.0030 | 0.0039 | 0.0055 | 0.0071 | 86% |
| Zn–Cl | 2.266 | 1 | 0.0025 | 0.0027 | 0.0034 | 0.0044 | 0.0062 | 0.0080 | 89% |
| Zn–Cl | 2.267 | 1 | 0.0025 | 0.0027 | 0.0034 | 0.0044 | 0.0062 | 0.0080 | 89% |
| Zn–Cl | 2.277 | 1 | 0.0026 | 0.0028 | 0.0035 | 0.0046 | 0.0065 | 0.0084 | 89% |
| Zn–Cl | 2.278 | 1 | 0.0026 | 0.0028 | 0.0035 | 0.0047 | 0.0065 | 0.0085 | 89% |
| Zn–Cl | 2.280 | 1 | 0.0026 | 0.0028 | 0.0036 | 0.0048 | 0.0067 | 0.0087 | 88% |
| Zn–Cl | 2.281 | 1 | 0.0026 | 0.0028 | 0.0037 | 0.0049 | 0.0069 | 0.0089 | 90% |
| Zn–Cl | 2.282 | 1 | 0.0026 | 0.0028 | 0.0036 | 0.0048 | 0.0067 | 0.0087 | 88% |
| Zn–Cl | 2.284 | 1 | 0.0027 | 0.0029 | 0.0038 | 0.0050 | 0.0070 | 0.0091 | 90% |
| Zn–Cl | 2.286 | 1 | 0.0027 | 0.0029 | 0.0037 | 0.0049 | 0.0069 | 0.0089 | 88% |
| Zn–Cl | 2.288 | 1 | 0.0027 | 0.0029 | 0.0037 | 0.0049 | 0.0069 | 0.0090 | 88% |
| Zn–Cl | 2.293 | 1 | 0.0027 | 0.0029 | 0.0039 | 0.0052 | 0.0073 | 0.0095 | 90% |
| Zn–Cl | 2.294 | 1 | 0.0027 | 0.0030 | 0.0039 | 0.0052 | 0.0073 | 0.0096 | 89% |
| Zn–Cl | 2.295 | 1 | 0.0027 | 0.0029 | 0.0039 | 0.0052 | 0.0073 | 0.0095 | 89% |
| Zn–Cl | 2.296 | 1 | 0.0027 | 0.0030 | 0.0039 | 0.0052 | 0.0073 | 0.0095 | 89% |
| Zn–Cl | 2.309 | 1 | 0.0028 | 0.0031 | 0.0041 | 0.0055 | 0.0078 | 0.0102 | 89% |
| Zn–Cl | 2.310 | 1 | 0.0028 | 0.0031 | 0.0042 | 0.0056 | 0.0079 | 0.0103 | 88% |
| Zn–Cl | 2.328 | 1 | 0.0030 | 0.0033 | 0.0045 | 0.0060 | 0.0085 | 0.0112 | 79% |
| Zn–Cl | 2.331 | 1 | 0.0030 | 0.0033 | 0.0045 | 0.0061 | 0.0086 | 0.0113 | 79% |
| Zn–Cl | 2.331 | 1 | 0.0030 | 0.0033 | 0.0045 | 0.0061 | 0.0087 | 0.0113 | 79% |
| Zn–Cl | 2.332 | 1 | 0.0030 | 0.0033 | 0.0045 | 0.0061 | 0.0086 | 0.0113 | 78% |
| Zn–Cl | 2.333 | 1 | 0.0030 | 0.0033 | 0.0045 | 0.0061 | 0.0087 | 0.0113 | 78% |
| Zn–Cl | 2.336 | 1 | 0.0031 | 0.0034 | 0.0046 | 0.0062 | 0.0089 | 0.0116 | 78% |
| Zn–Cl | 2.338 | 1 | 0.0031 | 0.0034 | 0.0046 | 0.0063 | 0.0089 | 0.0117 | 78% |
| Zn–Cl | 2.339 | 1 | 0.0031 | 0.0034 | 0.0047 | 0.0063 | 0.0090 | 0.0118 | 78% |
| Zn–Se | 2.417 | 1 | 0.0021 | 0.0024 | 0.0034 | 0.0046 | 0.0066 | 0.0086 | 82% |
| Zn–Se | 2.418 | 1 | 0.0021 | 0.0024 | 0.0034 | 0.0046 | 0.0066 | 0.0086 | 82% |
| Zn–Se | 2.420 | 1 | 0.0021 | 0.0024 | 0.0034 | 0.0047 | 0.0067 | 0.0088 | 82% |
| Zn–Se | 2.421 | 1 | 0.0022 | 0.0024 | 0.0034 | 0.0047 | 0.0068 | 0.0089 | 82% |
| Zn–Se | 2.423 | 1 | 0.0022 | 0.0024 | 0.0035 | 0.0048 | 0.0068 | 0.0090 | 82% |
| Zn–Se | 2.424 | 1 | 0.0022 | 0.0024 | 0.0035 | 0.0048 | 0.0069 | 0.0090 | 82% |
| Zn–Se | 2.424 | 1 | 0.0022 | 0.0024 | 0.0035 | 0.0048 | 0.0069 | 0.0090 | 82% |
| Zn–Se | 2.427 | 1 | 0.0022 | 0.0024 | 0.0034 | 0.0047 | 0.0068 | 0.0089 | 80% |
| Zn–Se | 2.427 | 1 | 0.0022 | 0.0024 | 0.0035 | 0.0048 | 0.0069 | 0.0090 | 80% |
| Zn–Se | 2.427 | 1 | 0.0022 | 0.0024 | 0.0035 | 0.0048 | 0.0069 | 0.0090 | 79% |
| Zn–Se | 2.428 | 1 | 0.0022 | 0.0024 | 0.0035 | 0.0048 | 0.0069 | 0.0090 | 80% |
| Zn–Se | 2.428 | 1 | 0.0022 | 0.0024 | 0.0035 | 0.0048 | 0.0069 | 0.0090 | 80% |
| Zn–Se | 2.429 | 1 | 0.0022 | 0.0025 | 0.0035 | 0.0048 | 0.0069 | 0.0091 | 79% |
| Zn–Se | 2.429 | 1 | 0.0022 | 0.0025 | 0.0036 | 0.0049 | 0.0071 | 0.0093 | 82% |
| Zn–Se | 2.429 | 1 | 0.0022 | 0.0025 | 0.0035 | 0.0048 | 0.0069 | 0.0091 | 80% |
| Zn–Se | 2.432 | 1 | 0.0022 | 0.0025 | 0.0036 | 0.0050 | 0.0072 | 0.0094 | 81% |
| Zn–Se | 2.433 | 1 | 0.0022 | 0.0024 | 0.0035 | 0.0048 | 0.0069 | 0.0090 | 79% |
| Zn–Se | 2.433 | 1 | 0.0022 | 0.0025 | 0.0035 | 0.0049 | 0.0070 | 0.0092 | 80% |
| Zn–Se | 2.434 | 1 | 0.0022 | 0.0025 | 0.0037 | 0.0051 | 0.0073 | 0.0096 | 80% |
| Zn–Se | 2.434 | 1 | 0.0022 | 0.0025 | 0.0036 | 0.0049 | 0.0071 | 0.0093 | 80% |
| Zn–Se | 2.435 | 1 | 0.0022 | 0.0026 | 0.0037 | 0.0051 | 0.0073 | 0.0096 | 80% |
| Zn–Se | 2.435 | 1 | 0.0022 | 0.0025 | 0.0037 | 0.0051 | 0.0073 | 0.0096 | 80% |
| Zn–Se | 2.435 | 1 | 0.0022 | 0.0025 | 0.0036 | 0.0049 | 0.0071 | 0.0093 | 79% |
| Zn–Se | 2.439 | 1 | 0.0022 | 0.0025 | 0.0037 | 0.0050 | 0.0073 | 0.0095 | 80% |
| Zn–Se | 2.440 | 1 | 0.0023 | 0.0026 | 0.0037 | 0.0052 | 0.0074 | 0.0098 | 80% |
| Zn–Se | 2.440 | 1 | 0.0022 | 0.0025 | 0.0037 | 0.0051 | 0.0073 | 0.0096 | 80% |
| Zn–Se | 2.440 | 1 | 0.0022 | 0.0025 | 0.0036 | 0.0050 | 0.0072 | 0.0094 | 78% |
| Zn–Se | 2.440 | 1 | 0.0022 | 0.0025 | 0.0036 | 0.0050 | 0.0072 | 0.0094 | 78% |
| Zn–Se | 2.441 | 1 | 0.0023 | 0.0026 | 0.0038 | 0.0052 | 0.0075 | 0.0099 | 80% |
| Zn–Se | 2.441 | 1 | 0.0022 | 0.0026 | 0.0037 | 0.0051 | 0.0073 | 0.0096 | 79% |
| Zn–Se | 2.443 | 1 | 0.0022 | 0.0026 | 0.0037 | 0.0051 | 0.0074 | 0.0097 | 79% |
| Zn–Se | 2.445 | 1 | 0.0023 | 0.0026 | 0.0037 | 0.0051 | 0.0074 | 0.0097 | 79% |
| Zn–Se | 2.446 | 1 | 0.0023 | 0.0027 | 0.0039 | 0.0054 | 0.0077 | 0.0102 | 79% |
| Zn–Se | 2.447 | 1 | 0.0023 | 0.0026 | 0.0038 | 0.0052 | 0.0075 | 0.0098 | 80% |
| Zn–Se | 2.447 | 1 | 0.0023 | 0.0026 | 0.0037 | 0.0051 | 0.0074 | 0.0097 | 78% |
| Zn–Se | 2.448 | 1 | 0.0023 | 0.0026 | 0.0038 | 0.0052 | 0.0075 | 0.0099 | 79% |
| Zn–Se | 2.450 | 1 | 0.0023 | 0.0026 | 0.0038 | 0.0052 | 0.0075 | 0.0098 | 78% |
| Zn–Se | 2.450 | 1 | 0.0023 | 0.0026 | 0.0038 | 0.0052 | 0.0075 | 0.0099 | 79% |
| Zn–Se | 2.452 | 1 | 0.0023 | 0.0027 | 0.0039 | 0.0054 | 0.0078 | 0.0102 | 79% |
| Zn–Se | 2.485 | 1 | 0.0025 | 0.0030 | 0.0045 | 0.0062 | 0.0090 | 0.0119 | 77% |
| Zn–Se | 2.489 | 1 | 0.0025 | 0.0030 | 0.0045 | 0.0064 | 0.0092 | 0.0122 | 77% |
| Zn–Se | 2.489 | 1 | 0.0025 | 0.0030 | 0.0046 | 0.0064 | 0.0093 | 0.0122 | 76% |
| Sb–Se | 2.605 | 1 | 0.0017 | 0.0019 | 0.0027 | 0.0038 | 0.0054 | 0.0071 | 86% |
| Sb–Se | 2.607 | 1 | 0.0017 | 0.0019 | 0.0028 | 0.0038 | 0.0055 | 0.0073 | 87% |
| Sb–Se | 2.618 | 1 | 0.0017 | 0.0020 | 0.0029 | 0.0040 | 0.0058 | 0.0076 | 85% |
| Sb–Se | 2.633 | 1 | 0.0019 | 0.0022 | 0.0032 | 0.0045 | 0.0066 | 0.0086 | 81% |
| Sb–Se | 2.635 | 1 | 0.0019 | 0.0022 | 0.0033 | 0.0046 | 0.0066 | 0.0087 | 79% |
| Sb–Se | 2.635 | 1 | 0.0019 | 0.0022 | 0.0033 | 0.0046 | 0.0066 | 0.0087 | 79% |
| Sb–Se | 2.636 | 1 | 0.0019 | 0.0022 | 0.0033 | 0.0046 | 0.0067 | 0.0088 | 79% |
| Sb–Se | 2.638 | 1 | 0.0019 | 0.0022 | 0.0033 | 0.0046 | 0.0066 | 0.0087 | 80% |
| Sb–Se | 2.638 | 1 | 0.0019 | 0.0022 | 0.0033 | 0.0046 | 0.0066 | 0.0087 | 79% |
| Sb–Se | 2.639 | 1 | 0.0019 | 0.0022 | 0.0033 | 0.0046 | 0.0067 | 0.0089 | 80% |
| Sb–Se | 2.640 | 1 | 0.0019 | 0.0022 | 0.0033 | 0.0047 | 0.0068 | 0.0089 | 79% |
| Sb–Se | 3.316 | 1 | 0.0035 | 0.0064 | 0.0116 | 0.0171 | 0.0253 | 0.0337 | 33% |
| Sb–Se | 3.320 | 1 | 0.0033 | 0.0057 | 0.0102 | 0.0150 | 0.0222 | 0.0295 | 43% |
| Sb–Se | 3.332 | 1 | 0.0035 | 0.0065 | 0.0117 | 0.0172 | 0.0256 | 0.0341 | 33% |
| Sb–Se | 3.339 | 1 | 0.0035 | 0.0065 | 0.0118 | 0.0173 | 0.0257 | 0.0342 | 31% |
| Sb–Se | 3.341 | 1 | 0.0031 | 0.0053 | 0.0095 | 0.0139 | 0.0206 | 0.0273 | 45% |
| Sb–Se | 3.352 | 1 | 0.0036 | 0.0066 | 0.0121 | 0.0177 | 0.0264 | 0.0351 | 30% |
| Sb–Se | 3.354 | 1 | 0.0033 | 0.0057 | 0.0102 | 0.0149 | 0.0222 | 0.0295 | 42% |
| Sb–Se | 3.359 | 1 | 0.0036 | 0.0066 | 0.0120 | 0.0176 | 0.0262 | 0.0348 | 33% |
| Sb–Se | 3.365 | 1 | 0.0036 | 0.0066 | 0.0121 | 0.0178 | 0.0264 | 0.0351 | 32% |
| Sb–Se | 3.379 | 1 | 0.0036 | 0.0067 | 0.0123 | 0.0181 | 0.0269 | 0.0358 | 29% |
| Sb–Se | 3.413 | 1 | 0.0037 | 0.0069 | 0.0126 | 0.0185 | 0.0276 | 0.0367 | 28% |

Where a shell is narrow, a measurement sees its thermal σ² and the static variance of its lengths added together. By kind, and split at any gap of over 0.2 Å, these are:

| Pair | Contacts in the primitive cell | Mean length (Å) | Static variance (Å²) | Thermal σ² at 20 K (Å²) | At 300 K | Range of lengths (Å) | Range of σ² at 300 K |
| --- | --- | --- | --- | --- | --- | --- | --- |
| Zn–S | 14 | 2.346 | 0.0003 | 0.0028 | 0.0053 | 2.326 to 2.396 | 0.0049 to 0.0067 |
| Sb–S | 1 | 2.491 | 0.0000 | 0.0022 | 0.0039 | 2.491 to 2.491 | 0.0039 to 0.0039 |
| Zn–Cl | 24 | 2.302 | 0.0006 | 0.0028 | 0.0053 | 2.266 to 2.339 | 0.0044 to 0.0063 |
| Zn–Se | 42 | 2.438 | 0.0003 | 0.0022 | 0.0051 | 2.417 to 2.489 | 0.0046 to 0.0064 |
| Sb–Se from 2.60 Å | 11 | 2.629 | 0.0002 | 0.0018 | 0.0044 | 2.605 to 2.640 | 0.0038 to 0.0047 |
| Sb–Se from 3.32 Å | 11 | 3.352 | 0.0007 | 0.0035 | 0.0168 | 3.316 to 3.413 | 0.0139 to 0.0185 |

#### Pair distribution

Every pair within 13.5 Å adds a Gaussian of variance σ² at its distance. With ρᵢⱼ(r) the pairs of two elements per Å and per atom, each counted from both of its atoms, ρ the atoms per Å³ and w an element's weight, G(r) = Σ wᵢ·wⱼ·ρᵢⱼ(r)/(⟨w⟩²·r) − 4πr·ρ. Here ρ = 1/23.822. For X-rays w is taken as the atomic number, and for neutrons it is the natural element's scattering length in pymatgen's table. At 300 K, in 1/Å²:

| r (Å) | X-rays | neutrons |
| --- | --- | --- |
| 1.20 | −0.63 | −0.63 |
| 1.30 | −0.69 | −0.69 |
| 1.40 | −0.74 | −0.74 |
| 1.50 | −0.79 | −0.79 |
| 1.60 | −0.84 | −0.84 |
| 1.70 | −0.90 | −0.90 |
| 1.80 | −0.95 | −0.95 |
| 1.90 | −1.00 | −1.00 |
| 2.00 | −1.05 | −1.05 |
| 2.10 | −1.07 | −1.04 |
| 2.20 | −0.52 | −0.13 |
| 2.30 | 1.24 | 1.83 |
| 2.40 | 3.45 | 2.75 |
| 2.50 | 1.95 | 1.08 |
| 2.60 | 0.70 | −0.35 |
| 2.70 | −0.38 | −0.96 |
| 2.80 | −1.40 | −1.44 |
| 2.90 | −1.50 | −1.51 |
| 3.00 | −1.47 | −1.51 |
| 3.10 | −1.40 | −1.50 |
| 3.20 | −1.22 | −1.39 |
| 3.30 | −0.93 | −1.10 |
| 3.40 | −0.87 | −0.73 |
| 3.50 | −0.97 | −0.34 |
| 3.60 | −0.64 | 0.45 |
| 3.70 | 0.47 | 1.78 |
| 3.80 | 2.41 | 3.29 |
| 3.90 | 4.27 | 4.22 |
| 4.00 | 3.84 | 3.35 |
| 4.10 | 1.56 | 1.26 |
| 4.20 | −0.22 | −0.25 |
| 4.30 | −0.83 | −0.73 |
| 4.40 | −0.42 | −0.37 |
| 4.50 | 0.64 | 0.42 |
| 4.60 | 1.41 | 0.92 |
| 4.70 | 1.02 | 0.54 |
| 4.80 | −0.18 | −0.45 |
| 4.90 | −1.15 | −1.29 |
| 5.00 | −1.53 | −1.71 |
| 5.10 | −1.60 | −1.85 |
| 5.20 | −1.54 | −1.77 |
| 5.30 | −1.17 | −1.37 |
| 5.40 | −0.35 | −0.63 |
| 5.50 | 0.48 | 0.04 |
| 5.60 | 0.53 | 0.09 |
| 5.70 | −0.11 | −0.34 |
| 5.80 | −0.49 | −0.60 |
| 5.90 | −0.12 | −0.28 |
| 6.00 | 0.68 | 0.35 |
| 6.10 | 0.99 | 0.60 |
| 6.20 | 0.29 | 0.17 |
| 6.30 | −0.67 | −0.37 |
| 6.40 | −1.12 | −0.47 |
| 6.50 | −1.02 | −0.11 |
| 6.60 | −0.32 | 0.69 |
| 6.70 | 0.98 | 1.71 |
| 6.80 | 2.01 | 2.21 |
| 6.90 | 1.83 | 1.66 |
| 7.00 | 0.90 | 0.68 |
| 7.10 | 0.36 | 0.22 |
| 7.20 | 0.28 | 0.19 |
| 7.30 | −0.02 | −0.05 |
| 7.40 | −0.64 | −0.57 |
| 7.50 | −1.09 | −0.95 |
| 7.60 | −1.05 | −0.90 |
| 7.70 | −0.44 | −0.45 |
| 7.80 | 0.40 | 0.12 |
| 7.90 | 0.86 | 0.38 |
| 8.00 | 0.81 | 0.30 |

#### Kinetic energies and isotopes

An atom's kinetic energy K is half of its share of every mode's energy, and its mean force constant is its mass times its mean square angular frequency. K exceeds the classical 3kT/2 by an amount that, when hot, goes as the force constant over the mass, so among one element's sites the stiffest draws the heavy isotopes most. Modes too soft to count elsewhere are given their classical energy here. For a nominal isotope one unit heavier than the element's mean mass m, whether or not it has one, ln β = (K/kT − 3/2)/(m + 1), to first order in the mass. For the first site below at 300 K that is (44.600/25.852 − 1.5)/(32.06 + 1) = 6.81×10⁻³. Between two phases at equilibrium the difference of their 1000 ln β is the vibrational part of the fractionation, per thousand. In the heaviest elements the nucleus's size matters more.

| Element | Atoms | Nearest neighbour (Å) | K at 20 K (meV) | K at 300 K | K at 600 K | Force constant (N/m) | 1000 ln β at 300 K | At 600 K |
| --- | --- | --- | --- | --- | --- | --- | --- | --- |
| S | 1 | 2.341 | 25.447 | 44.600 | 80.543 | 153 | 6.81 | 1.75 |
| S | 1 | 2.326 | 25.406 | 44.594 | 80.540 | 153 | 6.81 | 1.75 |
| S | 1 | 2.333 | 23.176 | 43.848 | 80.156 | 133 | 5.93 | 1.52 |
| S | 1 | 2.328 | 26.002 | 44.895 | 80.699 | 161 | 7.16 | 1.84 |
| Cl | 1 | 2.328 | 15.575 | 41.297 | 78.835 | 72 | 2.67 | 0.68 |
| Cl | 1 | 2.281 | 16.950 | 41.923 | 79.162 | 91 | 3.34 | 0.85 |
| Cl | 1 | 2.293 | 16.602 | 41.756 | 79.075 | 86 | 3.16 | 0.81 |
| Cl | 1 | 2.336 | 15.637 | 41.293 | 78.833 | 72 | 2.67 | 0.68 |
| Cl | 1 | 2.266 | 17.164 | 42.036 | 79.221 | 94 | 3.46 | 0.88 |
| Cl | 1 | 2.280 | 16.811 | 41.880 | 79.140 | 90 | 3.29 | 0.84 |
| Cl | 1 | 2.332 | 15.804 | 41.349 | 78.862 | 74 | 2.73 | 0.69 |
| Cl | 1 | 2.267 | 17.167 | 42.038 | 79.222 | 94 | 3.46 | 0.88 |
| Cl | 1 | 2.282 | 16.805 | 41.873 | 79.136 | 89 | 3.28 | 0.84 |
| Cl | 1 | 2.331 | 15.492 | 41.262 | 78.817 | 71 | 2.64 | 0.67 |
| Cl | 1 | 2.284 | 16.904 | 41.904 | 79.153 | 90 | 3.32 | 0.85 |
| Cl | 1 | 2.294 | 16.634 | 41.761 | 79.077 | 86 | 3.17 | 0.81 |
| Zn | 1 | 2.341 | 14.426 | 40.937 | 78.651 | 114 | 1.26 | 0.32 |
| Zn | 1 | 2.396 | 13.995 | 40.816 | 78.589 | 108 | 1.19 | 0.30 |
| Zn | 1 | 2.329 | 13.891 | 40.883 | 78.625 | 111 | 1.23 | 0.31 |
| Zn | 1 | 2.281 | 13.888 | 41.231 | 78.810 | 131 | 1.43 | 0.37 |
| Zn | 1 | 2.427 | 14.557 | 40.941 | 78.651 | 114 | 1.26 | 0.32 |
| Zn | 1 | 2.428 | 14.627 | 40.968 | 78.665 | 115 | 1.28 | 0.32 |
| Zn | 1 | 2.333 | 13.976 | 40.826 | 78.594 | 108 | 1.19 | 0.30 |
| Zn | 1 | 2.328 | 13.946 | 40.903 | 78.636 | 113 | 1.24 | 0.31 |
| Zn | 1 | 2.267 | 14.048 | 41.180 | 78.782 | 128 | 1.40 | 0.36 |
| Zn | 1 | 2.341 | 14.192 | 40.883 | 78.624 | 111 | 1.23 | 0.31 |
| Zn | 1 | 2.349 | 14.435 | 40.937 | 78.651 | 114 | 1.26 | 0.32 |
| Zn | 1 | 2.334 | 13.958 | 40.819 | 78.591 | 108 | 1.19 | 0.30 |
| Zn | 1 | 2.331 | 13.889 | 40.850 | 78.607 | 109 | 1.21 | 0.31 |
| Zn | 1 | 2.277 | 14.136 | 41.176 | 78.779 | 128 | 1.40 | 0.36 |
| Zn | 1 | 2.343 | 14.162 | 40.874 | 78.619 | 111 | 1.22 | 0.31 |
| Zn | 1 | 2.346 | 14.276 | 40.915 | 78.641 | 113 | 1.25 | 0.32 |
| Zn | 1 | 2.326 | 13.943 | 40.814 | 78.588 | 108 | 1.19 | 0.30 |
| Zn | 1 | 2.328 | 13.941 | 40.861 | 78.612 | 110 | 1.21 | 0.31 |
| Zn | 1 | 2.266 | 14.033 | 41.175 | 78.779 | 128 | 1.40 | 0.36 |
| Zn | 1 | 2.427 | 14.537 | 40.936 | 78.649 | 114 | 1.26 | 0.32 |
| Se | 1 | 2.633 | 11.730 | 40.215 | 78.282 | 91 | 0.70 | 0.18 |
| Se | 1 | 2.435 | 14.210 | 40.837 | 78.598 | 131 | 1.00 | 0.25 |
| Se | 1 | 2.418 | 15.800 | 41.286 | 78.827 | 160 | 1.21 | 0.31 |
| Se | 1 | 2.433 | 15.632 | 41.197 | 78.782 | 154 | 1.17 | 0.30 |
| Se | 1 | 2.427 | 15.492 | 41.159 | 78.762 | 152 | 1.15 | 0.29 |
| Se | 1 | 2.636 | 11.770 | 40.214 | 78.281 | 91 | 0.69 | 0.18 |
| Se | 1 | 2.441 | 13.988 | 40.767 | 78.562 | 126 | 0.96 | 0.24 |
| Se | 1 | 2.424 | 15.751 | 41.266 | 78.817 | 159 | 1.20 | 0.30 |
| Se | 1 | 2.420 | 15.477 | 41.154 | 78.759 | 151 | 1.15 | 0.29 |
| Se | 1 | 2.635 | 11.745 | 40.213 | 78.281 | 91 | 0.69 | 0.18 |
| Se | 1 | 2.434 | 14.063 | 40.812 | 78.585 | 129 | 0.98 | 0.25 |
| Se | 1 | 2.417 | 15.760 | 41.270 | 78.819 | 159 | 1.21 | 0.31 |
| Se | 1 | 2.427 | 15.706 | 41.224 | 78.795 | 156 | 1.18 | 0.30 |
| Se | 1 | 2.638 | 11.660 | 40.193 | 78.270 | 90 | 0.68 | 0.17 |
| Se | 1 | 2.428 | 15.612 | 41.190 | 78.778 | 154 | 1.17 | 0.30 |
| Se | 1 | 2.429 | 15.444 | 41.140 | 78.752 | 150 | 1.14 | 0.29 |
| Sb | 1 | 2.607 | 11.185 | 40.140 | 78.244 | 133 | 0.43 | 0.11 |
| Sb | 1 | 2.491 | 11.113 | 40.169 | 78.260 | 137 | 0.44 | 0.11 |
| Sb | 1 | 2.605 | 11.230 | 40.142 | 78.245 | 133 | 0.43 | 0.11 |
| Sb | 1 | 2.618 | 11.149 | 40.119 | 78.233 | 131 | 0.42 | 0.11 |

### Limits

As a test, six supercells were drawn from the harmonic phonons' own distribution of displacements, with zero-point motion. This is the rms force that the harmonic constants miss in them, as a share of the whole, at the first of 100, 300 and 600 K where it passes 40%. The test's supercell is smaller than the phonons', and has harmonic constants of its own. A large share need not shift an element's mean frequency much.

| T (K) | All atoms of ordering F2-1 | S | Cl | Zn | Se | Sb |
| --- | --- | --- | --- | --- | --- | --- |
| 600 | 35% | 30% | 44% | 38% | 28% | 27% |

| T (K) | All atoms of ordering F2-207 | Zn | Sb | Se | Cl | S |
| --- | --- | --- | --- | --- | --- | --- |
| 600 | 34% | 37% | 29% | 28% | 43% | 32% |

The motion is harmonic, so the peaks are symmetric. These values have no error bar of their own. For Cl in ordering F2-1 44% of the rms force isn't harmonic at 600 K, so that element's motion is rough from there. For Cl in ordering F2-207 43% of the rms force isn't harmonic at 600 K, so that element's motion is rough from there. No separate long-range electric term is added to the phonons, so the splitting of longitudinal from transverse optical modes is missing at Γ and rough near it.

## Optical properties of Zn5SbSe4SCl3 in polymorph F2

Values are weighted means over 2 orderings of this polymorph, ordering F2-1 (P1) (65%) and ordering F2-207 (P1) (35%), which together stand for 99% of its weight at 300 K. Each one's share includes the orderings that it stands for, which have no DFT of their own.

### Ordering F2-1 (P1)

#### Set-up

The cell has 56 atoms, and these vectors in Å, which fix the axes x, y and z and all fractional coordinates: a₁ = (5.5474, -0.0121, -0.0091); a₂ = (0.0838, 11.1584, -0.0116); a₃ = (1.3057, 1.3142, 21.4392). The ground state is that of r²SCAN+rVV10 in VASP, at 600 eV on a 3×2×1 mesh, with 504 valence electrons.

```
       N       E                     dE             d eps       ncg     rms          rms(c)
DAV:   1    -0.648525265178E+03   -0.64853E+03   -0.12549E+01  4136   0.385E+01    0.386E+00
DAV:   2    -0.648226811439E+03    0.29845E+00   -0.32520E+00  3344   0.362E+01    0.181E+00
DAV:   3    -0.648346094661E+03   -0.11928E+00   -0.17021E+00  4032   0.172E+01    0.180E+00
DAV:   4    -0.648406574564E+03   -0.60480E-01   -0.76146E-01  4480   0.748E+00    0.165E+00
DAV:   5    -0.648408889407E+03   -0.23148E-02   -0.79343E-02  3792   0.358E+00    0.121E+00
DAV:   6    -0.648399471063E+03    0.94183E-02   -0.36986E-02  4272   0.448E+00    0.205E-01
DAV:   7    -0.648403844340E+03   -0.43733E-02   -0.48528E-02  4112   0.188E+00    0.214E-01
DAV:   8    -0.648406555774E+03   -0.27114E-02   -0.27160E-02  4648   0.945E-01    0.206E-01
DAV:   9    -0.648406681218E+03   -0.12544E-03   -0.20495E-03  4344   0.301E-01    0.207E-01
DAV:  10    -0.648406719632E+03   -0.38414E-04   -0.32825E-04  3224   0.113E-01    0.208E-01
DAV:  11    -0.648406715991E+03    0.36409E-05   -0.42351E-05  2216   0.189E-01
   1 F= -.64840672E+03 E0= -.64840672E+03  d E =-.463796E-23
```

Its density was then held while many empty bands were found on other meshes. ε₂ is the sum of the squared dipoles of all the vertical transitions at each energy, broadened by Gaussians of 0.1 eV, since tetrahedra need too much memory in so large a cell. This treats electrons and holes as independent, so it has no excitons, no local fields and no transitions that need a phonon. These are the optical run's main settings.

```
ENCUT = 600
NBANDS = 617
ISMEAR = 0
SIGMA = 0.1
METAGGA = R2SCAN
LUSE_VDW = True
BPARAM = 11.95
CPARAM = 0.0093
ICHARG = 11
LOPTICS = True
OMEGAMAX = 120
NEDOS = 12001
CSHIFT = 1e-06
```

#### Convergence

Both meshes are moved off Γ by half a step, along each axis that has more than one point. A point that lies right on a light band's edge gives that edge too much weight. Here the edge isn't at Γ, so the mesh whose least direct gap is nearer the true one may overshoot, and the other fall short.

On the 4×1×1 mesh VASP's real part begins with the static tensor:

```
  frequency dependent      REAL DIELECTRIC FUNCTION (independent particle, no local field effects) density-density
     E(ev)        X           Y           Z
    0.000000    6.750044    7.006994    6.011010
```

On the 5×2×1 mesh VASP's real part begins with the static tensor:

```
  frequency dependent      REAL DIELECTRIC FUNCTION (independent particle, no local field effects) density-density
     E(ev)        X           Y           Z
    0.000000    6.750430    6.926130    6.004980
```

| Mesh | Distinct points | Bands | Complete to (eV) | Least direct gap (eV) | ε₁(0) along x | Along y | Along z | Mean |
| --- | --- | --- | --- | --- | --- | --- | --- | --- |
| 4×1×1 | 2 | 624 | 22.72 | 1.920 | 6.750 | 7.006 | 6.010 | 6.589 |
| 5×2×1 | 5 | 624 | 22.49 | 1.579 | 6.748 | 6.922 | 6.004 | 6.558 |

A run is complete up to its top band's lowest level, measured from the valence top. VASP rounds the number of bands up to suit its processors, so two meshes can have unlike numbers. The finer mesh is the one used from here on. As a check, the static limit was also summed directly from the dipoles at the mesh's points, as ε = 1 + (8π e²/V) Σ w r²/ΔE, where r² is the squared dipole as a mean over x, y and z, with e² = 14.400 eV Å, V = 1327.32 Å³ and w each point's weight with its spins. That gives 6.559, against 6.561 from VASP. Up to 20 eV, where both runs are complete, this sum is 6.534 on the coarser mesh and 6.506 on the finer. The table shows how this sum and the oscillator strengths build up with the transitions' energy.

| Up to (eV) | ε₁(0) so far | Electrons' worth of strength |
| --- | --- | --- |
| 2 | 1.140 | 0.37 |
| 3 | 1.969 | 5.63 |
| 4 | 2.636 | 13.45 |
| 5 | 3.478 | 29.96 |
| 6 | 4.191 | 50.58 |
| 7 | 4.826 | 76.35 |
| 8 | 5.292 | 101.44 |
| 9 | 5.632 | 125.04 |
| 10 | 5.872 | 145.74 |
| 12 | 6.193 | 182.59 |
| 14 | 6.348 | 207.38 |
| 16 | 6.426 | 224.28 |
| 18 | 6.474 | 237.49 |
| 20 | 6.506 | 248.33 |
| 22 | 6.528 | 257.69 |
| 24 | 6.541 | 264.31 |
| 26 | 6.548 | 268.64 |
| 28 | 6.552 | 271.09 |
| 30 | 6.553 | 272.23 |
| all | 6.559 | 281.40 |

A complete set of bands would give about the cell's 504 electrons, so 223 are missing, all in transitions above 22.49 eV. One electron's strength at the energy ΔE adds (4π e² ħ²/mV)/ΔE² = 1.04 eV²/ΔE² to the static permittivity. So the permittivity here is too low, by at most 223 × 1.04/22.49² = 0.46, and by less as far as those transitions lie higher.

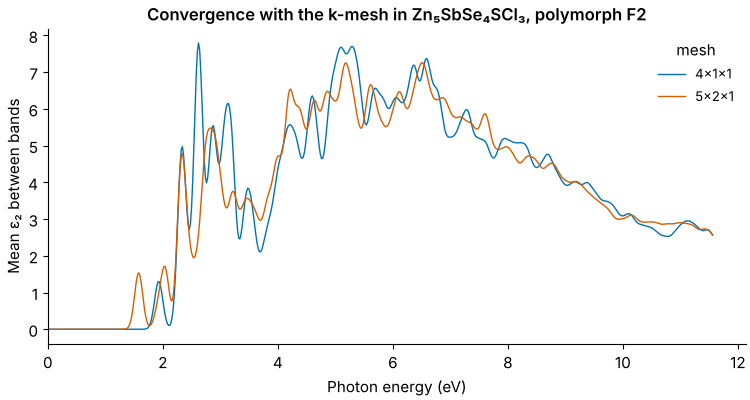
Ordering F2-1 (P1). The mean ε₂ of transitions between bands on each k-mesh, as calculated, with no shift and no further smoothing.

#### The gap

The band edges were sought on the finer mesh and in a further run at the held density, at Γ and at the band edges' own points. These are VASP's levels in eV round the gap, where the edges and the least direct gap lie.

```
 k-point     1 :      -0.3000    0.2500    0.0000
  band No.  band energies     occupation
    251       2.3048      2.00000
    252       2.7513      2.00000
    253       4.3304      0.00000
    254       4.6727      0.00000
```

So r²SCAN+rVV10 has the valence top at (-0.3, 0.25, 0) and the conduction bottom at (-0.3, 0.25, 0), and its gap is 4.3304 − 2.7513 = 1.579 eV. The least direct gap is 1.579 eV, at (-0.3, 0.25, 0).

A semilocal functional tends to make gaps too narrow, so the levels were calculated again in the hybrid HSE06. A gap needs fewer k-points than a spectrum does. It was run at 500 eV on a 3×2×1 mesh, with the band edges' own points added at no weight where the mesh lacks them. r²SCAN was run first with the same settings and no rVV10, to give the starting orbitals and a gap to compare with.

```
 k-point     4 :       0.3333    0.5000    0.0000
  band No.  band energies     occupation
    251       2.2128      2.00000
    252       2.7484      2.00000
    253       4.3858      0.00000
    254       4.5694      0.00000
 k-point     6 :       0.2500    0.5000    0.0000
  band No.  band energies     occupation
    251       2.2365      2.00000
    252       2.6189      2.00000
    253       4.3728      0.00000
    254       4.5541      0.00000
```

Its gap is 4.3728 − 2.7484 = 1.624 eV, and its least direct gap among these few points 1.637 eV. The hybrid then took these settings and cycles.

```
ENCUT = 500
NBANDS = 288
GGA = PE
LHFCALC = True
HFSCREEN = 0.20787
PRECFOCK = Fast
```

```
       N       E                     dE             d eps       ncg     rms          rms(c)
DAV:   1    -0.216254274375E+03   -0.21625E+03   -0.72146E+00  6912   0.453E+01    0.267E+00
DAV:   2    -0.216523528375E+03   -0.26925E+00   -0.27326E+00  6800   0.650E+00    0.253E+00
DAV:   3    -0.216512103118E+03    0.11425E-01   -0.15477E-01  5808   0.374E+00    0.204E+00
DAV:   4    -0.216508101012E+03    0.40021E-02   -0.46240E-02  6032   0.182E+00    0.150E+00
DAV:   5    -0.216507573594E+03    0.52742E-03   -0.91125E-03  4160   0.696E-01    0.115E+00
DAV:   6    -0.216507106587E+03    0.46701E-03   -0.16697E-03  2368   0.430E-01    0.866E-01
DAV:   7    -0.216506841198E+03    0.26539E-03   -0.10878E-03  2304   0.399E-01
   1 F= -.21650684E+03 E0= -.21650684E+03  d E =-.134439E-17
```

These are its levels at every point that was run.

```
 k-point     1 :       0.0000    0.0000    0.0000
  band No.  band energies     occupation
    251       2.1294      2.00000
    252       2.1332      2.00000
    253       4.5496      0.00000
    254       5.1577      0.00000
 k-point     2 :       0.3333    0.0000    0.0000
  band No.  band energies     occupation
    251       2.4043      2.00000
    252       2.4552      2.00000
    253       4.9129      0.00000
    254       5.2115      0.00000
 k-point     3 :       0.0000    0.5000    0.0000
  band No.  band energies     occupation
    251       2.0756      2.00000
    252       2.0879      2.00000
    253       5.1592      0.00000
    254       5.1665      0.00000
 k-point     4 :       0.3333    0.5000    0.0000
  band No.  band energies     occupation
    251       1.9144      2.00000
    252       2.5519      2.00000
    253       4.5313      0.00000
    254       4.7676      0.00000
 k-point     5 :       0.5000    0.0000    0.0000
  band No.  band energies     occupation
    251       2.1930      2.00000
    252       2.5442      2.00000
    253       4.5596      0.00000
    254       5.1605      0.00000
 k-point     6 :       0.2500    0.5000    0.0000
  band No.  band energies     occupation
    251       1.9061      2.00000
    252       2.4079      2.00000
    253       4.5204      0.00000
    254       4.7490      0.00000
```

The valence top lies at (0.333, 0.5, 0) and the conduction bottom at (0.25, 0.5, 0), so the gap is 4.5204 − 2.5519 = 1.969 eV. Among these points the least direct gap is 1.979 eV, at (0.333, 0.5, 0). At the same settings the hybrid thus changes the gap by +0.344 eV. Those settings, with no rVV10, a lower cutoff and fewer points, take the gap from r²SCAN+rVV10's 1.579 to 1.624 eV, which no error bar here covers. Against the gap of the spectrum's own bands, HSE06's lies 1.9685 − 1.5791 = 0.3894 eV higher. Moving all their empty levels up by that puts their least direct gap at 1.579 + 0.389 = 1.97 eV.

For an error bar both were run again on a 2×1×1 mesh. First r²SCAN, then HSE06:

```
 k-point     2 :       0.5000    0.0000    0.0000
  band No.  band energies     occupation
    251       2.3592      2.00000
    252       2.6902      2.00000
    253       4.3476      0.00000
    254       4.9100      0.00000
 k-point     3 :       0.2500    0.5000    0.0000
  band No.  band energies     occupation
    251       2.2587      2.00000
    252       2.5433      2.00000
    253       4.3271      0.00000
    254       4.5105      0.00000
```

```
 k-point     2 :       0.5000    0.0000    0.0000
  band No.  band energies     occupation
    251       2.1176      2.00000
    252       2.4779      2.00000
    253       4.5126      0.00000
    254       5.1169      0.00000
 k-point     3 :       0.2500    0.5000    0.0000
  band No.  band energies     occupation
    251       1.9261      2.00000
    252       2.3679      2.00000
    253       4.4508      0.00000
    254       4.6873      0.00000
```

Here the gaps are 4.3271 − 2.6902 = 1.637 eV and 4.4508 − 2.4779 = 1.973 eV, so the hybrid's change is +0.336 eV. HSE06's gaps on the two meshes differ by |1.9685 − 1.9729| = 0.0044 eV.

Heavy atoms' orbitals make up part of the band edges, so r²SCAN was also run with spinors and spin–orbit coupling, self-consistently on a 2×1×1 mesh with the band edges' own points added. Without the coupling it gave edges that are already printed above. These are the edges with it, where each level holds one electron.

```
 k-point     2 :       0.5000    0.0000    0.0000
  band No.  band energies     occupation
    501       2.3766      1.00000
    502       2.3766      1.00000
    503       2.7102      1.00000
    504       2.7102      1.00000
    505       4.3000      0.00000
    506       4.3000      0.00000
    507       4.8868      0.00000
    508       4.8868      0.00000
 k-point     3 :       0.2500    0.5000    0.0000
  band No.  band energies     occupation
    501       2.2540      1.00000
    502       2.2998      1.00000
    503       2.5351      1.00000
    504       2.5891      1.00000
    505       4.2281      0.00000
    506       4.3960      0.00000
    507       4.4095      0.00000
    508       4.6106      0.00000
```

The gap goes from 4.3271 − 2.6902 = 1.637 eV to 4.2281 − 2.7102 = 1.518 eV, a change of -0.119 eV. Added to HSE06's gap, that gives 1.85 eV. The spectrum below leaves the coupling out.

#### Which transitions are allowed

A transition's oscillator strength along an axis is f = ΔE |r|² / (ħ²/2m), with r the dipole between its two states, read from VASP's file WAVEDER. It is added up over degenerate levels, for one spin. ħ²/2m is 3.810 eV Å². Here and below, physical constants are CODATA's. V1 is the highest filled band and C1 the lowest empty one. Here a transition counts as allowed if f reaches 0.05 along some axis, as forbidden if it stays under 0.001, and as weak in between. These are the lowest at the points of the further run, among those from at most the 11 highest filled bands to at most the 7 lowest empty ones, with r²SCAN+rVV10's own energies.

At (-0.3, 0.25, 0):

| ΔE (eV) | From | To | r² along x, y, z (Å²) | f along x | f along y | f along z | Kind |
| --- | --- | --- | --- | --- | --- | --- | --- |
| 1.579 | V1 (Se p 70% and Sb s 16%) | C1 (Sb p 47%, Se p 23% and Se s 11%) | 0.5876, 3.7417, 0.4423 | 0.2435 | 1.5508 | 0.1833 | allowed |
| 1.921 | V1 (Se p 70% and Sb s 16%) | C2 (Sb p 46% and Se p 38%) | 0.0003, 0.0016, 0.0000 | 0.0002 | 0.0008 | 0.0000 | forbidden |
| 2.026 | V2 (Se p 71% and Sb p 13%) | C1 (Sb p 47%, Se p 23% and Se s 11%) | 0.0000, 0.0020, 0.0020 | 0.0000 | 0.0011 | 0.0011 | weak |
| 2.220 | V3 (Se p 72% and Sb p 13%) | C1 (Sb p 47%, Se p 23% and Se s 11%) | 0.0003, 0.0002, 0.0002 | 0.0002 | 0.0001 | 0.0001 | forbidden |
| 2.250 | V4 (Se p 82%) | C1 (Sb p 47%, Se p 23% and Se s 11%) | 0.0033, 0.0074, 0.0017 | 0.0020 | 0.0044 | 0.0010 | weak |
| 2.311 | V5 (Se p 76% and Zn d 12%) | C1 (Sb p 47%, Se p 23% and Se s 11%) | 0.1822, 0.3690, 0.1046 | 0.1105 | 0.2238 | 0.0635 | allowed |
| 2.368 | V1 (Se p 70% and Sb s 16%) | C3 (Sb p 45% and Se p 23%) | 0.0021, 0.0024, 0.0004 | 0.0013 | 0.0015 | 0.0003 | weak |
| 2.368 | V2 (Se p 71% and Sb p 13%) | C2 (Sb p 46% and Se p 38%) | 0.0021, 0.0002, 0.0000 | 0.0013 | 0.0001 | 0.0000 | weak |
| 2.427 | V1 (Se p 70% and Sb s 16%) | C4 (Sb p 46%, Se p 23% and Se s 12%) | 0.0031, 0.0013, 0.0005 | 0.0019 | 0.0008 | 0.0003 | weak |
| 2.494 | V6 (Se p 77%) | C1 (Sb p 47%, Se p 23% and Se s 11%) | 0.2189, 0.0786, 0.4410 | 0.1433 | 0.0515 | 0.2887 | allowed |
| 2.538 | V7 (Se p 66% and Zn d 15%) | C1 (Sb p 47%, Se p 23% and Se s 11%) | 0.0057, 0.0007, 0.0128 | 0.0038 | 0.0004 | 0.0085 | weak |
| 2.562 | V3 (Se p 72% and Sb p 13%) | C2 (Sb p 46% and Se p 38%) | 0.0000, 0.0003, 0.0000 | 0.0000 | 0.0002 | 0.0000 | forbidden |

At (0.5, 0, 0):

| ΔE (eV) | From | To | r² along x, y, z (Å²) | f along x | f along y | f along z | Kind |
| --- | --- | --- | --- | --- | --- | --- | --- |
| 1.695 | V1 (Se p 68% and Sb s 17%) | C1 (Sb p 43%, Se p 23% and Se s 12%) | 0.7720, 0.7493, 0.1461 | 0.3434 | 0.3333 | 0.0650 | allowed |
| 2.003 | V2 (Se p 69%, Sb s 13% and Sb p 13%) | C1 (Sb p 43%, Se p 23% and Se s 12%) | 0.0007, 0.0003, 0.0007 | 0.0003 | 0.0002 | 0.0003 | forbidden |
| 2.024 | V3 (Se p 70%, Sb s 13% and Sb p 12%) | C1 (Sb p 43%, Se p 23% and Se s 12%) | 0.0001, 0.0004, 0.0000 | 0.0001 | 0.0002 | 0.0000 | forbidden |
| 2.251 | V1 (Se p 68% and Sb s 17%) | C2 (Se p 37%, Sb p 34% and Se s 12%) | 0.0000, 0.0010, 0.0003 | 0.0000 | 0.0006 | 0.0001 | forbidden |
| 2.398 | V4 (Se p 92%) | C1 (Sb p 43%, Se p 23% and Se s 12%) | 0.0010, 0.0001, 0.0001 | 0.0006 | 0.0001 | 0.0000 | forbidden |
| 2.415 | V1 (Se p 68% and Sb s 17%) | C3 (Sb p 70% and Se p 22%) | 1.9632, 1.8094, 0.0002 | 1.2444 | 1.1470 | 0.0001 | allowed |
| 2.491 | V1 (Se p 68% and Sb s 17%) | C4 (Sb p 46% and Se p 37%) | 0.0003, 0.0002, 0.0012 | 0.0002 | 0.0001 | 0.0008 | forbidden |
| 2.497 | V5 (Se p 84%) | C1 (Sb p 43%, Se p 23% and Se s 12%) | 0.0001, 0.0024, 0.0013 | 0.0001 | 0.0016 | 0.0008 | weak |
| 2.531 | V1 (Se p 68% and Sb s 17%) | C5 (Sb p 47% and Se p 37%) | 0.0250, 0.0338, 0.0000 | 0.0166 | 0.0225 | 0.0000 | weak |
| 2.546 | V6 (Se p 49%, Sb p 32% and Sb s 13%) | C1 (Sb p 43%, Se p 23% and Se s 12%) | 0.0120, 0.0001, 0.0399 | 0.0080 | 0.0001 | 0.0267 | weak |
| 2.560 | V2 (Se p 69%, Sb s 13% and Sb p 13%) | C2 (Se p 37%, Sb p 34% and Se s 12%) | 0.0203, 0.0005, 0.0000 | 0.0136 | 0.0003 | 0.0000 | weak |
| 2.561 | V7 (Se p 78%) | C1 (Sb p 43%, Se p 23% and Se s 12%) | 0.0216, 0.1233, 0.9372 | 0.0145 | 0.0829 | 0.6301 | allowed |

At (0.25, 0.5, 0):

| ΔE (eV) | From | To | r² along x, y, z (Å²) | f along x | f along y | f along z | Kind |
| --- | --- | --- | --- | --- | --- | --- | --- |
| 1.738 | V1 (Se p 68% and Sb s 15%) | C1 (Sb p 47% and Se p 26%) | 1.1278, 1.0693, 0.3319 | 0.5145 | 0.4878 | 0.1514 | allowed |
| 1.913 | V1 (Se p 68% and Sb s 15%) | C2 (Sb p 48% and Se p 37%) | 0.0011, 0.0007, 0.0004 | 0.0005 | 0.0004 | 0.0002 | forbidden |
| 2.117 | V2 (Se p 83%) | C1 (Sb p 47% and Se p 26%) | 0.0013, 0.0033, 0.0008 | 0.0007 | 0.0019 | 0.0004 | weak |
| 2.174 | V3 (Se p 74% and Zn d 14%) | C1 (Sb p 47% and Se p 26%) | 0.2493, 0.2660, 0.0001 | 0.1422 | 0.1518 | 0.0000 | allowed |
| 2.292 | V2 (Se p 83%) | C2 (Sb p 48% and Se p 37%) | 0.0007, 0.0003, 0.0001 | 0.0004 | 0.0002 | 0.0000 | forbidden |
| 2.349 | V3 (Se p 74% and Zn d 14%) | C2 (Sb p 48% and Se p 37%) | 0.0001, 0.0003, 0.0001 | 0.0001 | 0.0002 | 0.0000 | forbidden |
| 2.361 | V4 (Se p 75%) | C1 (Sb p 47% and Se p 26%) | 0.0135, 0.0168, 0.0554 | 0.0083 | 0.0104 | 0.0343 | weak |
| 2.374 | V1 (Se p 68% and Sb s 15%) | C3 (Sb p 42%, Se p 22% and Se s 13%) | 0.0001, 0.0015, 0.0001 | 0.0001 | 0.0010 | 0.0000 | forbidden |
| 2.413 | V5 (Se p 77%) | C1 (Sb p 47% and Se p 26%) | 0.1233, 0.1337, 0.2935 | 0.0780 | 0.0847 | 0.1859 | allowed |
| 2.498 | V6 (Se p 68% and Zn d 11%) | C1 (Sb p 47% and Se p 26%) | 0.0028, 0.0012, 0.0143 | 0.0018 | 0.0008 | 0.0094 | weak |
| 2.535 | V4 (Se p 75%) | C2 (Sb p 48% and Se p 37%) | 0.0005, 0.0002, 0.0001 | 0.0003 | 0.0001 | 0.0000 | forbidden |
| 2.535 | V7 (Se p 84%) | C1 (Sb p 47% and Se p 26%) | 0.0005, 0.0014, 0.0005 | 0.0003 | 0.0009 | 0.0003 | forbidden |

At Γ:

| ΔE (eV) | From | To | r² along x, y, z (Å²) | f along x | f along y | f along z | Kind |
| --- | --- | --- | --- | --- | --- | --- | --- |
| 2.008 | V1 (Se p 70%, Sb s 12% and Sb p 12%) | C1 (Sb p 42%, Se p 21% and Se s 16%) | 0.0012, 0.0045, 0.0006 | 0.0006 | 0.0024 | 0.0003 | weak |
| 2.011 | V2 (Se p 70%, Sb s 12% and Sb p 12%) | C1 (Sb p 42%, Se p 21% and Se s 16%) | 0.0701, 0.0003, 0.0025 | 0.0370 | 0.0001 | 0.0013 | weak |
| 2.068 | V3 (Se p 72% and Zn d 16%) | C1 (Sb p 42%, Se p 21% and Se s 16%) | 0.7088, 0.6016, 0.0000 | 0.3847 | 0.3266 | 0.0000 | allowed |
| 2.106 | V4 (Se p 75% and Zn d 13%) | C1 (Sb p 42%, Se p 21% and Se s 16%) | 1.8875, 2.0484, 0.2892 | 1.0436 | 1.1325 | 0.1599 | allowed |
| 2.300 | V5 (Se p 68% and Zn d 14%) | C1 (Sb p 42%, Se p 21% and Se s 16%) | 0.1619, 0.1645, 1.0499 | 0.0977 | 0.0993 | 0.6338 | allowed |
| 2.551 | V1 (Se p 70%, Sb s 12% and Sb p 12%) | C2 (Zn s 41%, Se s 16% and Sb p 11%) | 0.0013, 0.0006, 0.0006 | 0.0008 | 0.0004 | 0.0004 | forbidden |
| 2.554 | V2 (Se p 70%, Sb s 12% and Sb p 12%) | C2 (Zn s 41%, Se s 16% and Sb p 11%) | 0.0590, 0.0108, 0.0045 | 0.0395 | 0.0072 | 0.0030 | weak |
| 2.610 | V3 (Se p 72% and Zn d 16%) | C2 (Zn s 41%, Se s 16% and Sb p 11%) | 1.5607, 1.4702, 0.0000 | 1.0693 | 1.0073 | 0.0000 | allowed |
| 2.614 | V6 (Se p 82%) | C1 (Sb p 42%, Se p 21% and Se s 16%) | 0.0007, 0.0002, 0.0004 | 0.0005 | 0.0001 | 0.0003 | forbidden |
| 2.632 | V7 (Se p 82%) | C1 (Sb p 42%, Se p 21% and Se s 16%) | 0.0010, 0.0017, 0.0005 | 0.0007 | 0.0012 | 0.0004 | weak |
| 2.649 | V4 (Se p 75% and Zn d 13%) | C2 (Zn s 41%, Se s 16% and Sb p 11%) | 0.3887, 0.5084, 0.4363 | 0.2702 | 0.3535 | 0.3033 | allowed |
| 2.715 | V1 (Se p 70%, Sb s 12% and Sb p 12%) | C3 (Se p 41% and Sb p 32%) | 0.0001, 0.0018, 0.0003 | 0.0001 | 0.0013 | 0.0002 | weak |

The lowest transition, at (-0.3, 0.25, 0), goes from Se p 70% and Sb s 16% to Sb p 47%, Se p 23% and Se s 11%. It is allowed, with f = 1.551 along y.

#### The spectrum

These are rows of VASP's imaginary part, every 0.1 eV and then every 0.5, on the 5×2×1 mesh, from just under the gap, before any shift.

```
  frequency dependent IMAGINARY DIELECTRIC FUNCTION (independent particle, no local field effects) density-density
     E(ev)      X         Y         Z
    1.300000    0.000239    0.001521    0.000180
    1.400000    0.023134    0.147311    0.017414
    1.500000    0.304187    1.936974    0.228975
    1.600000    0.543130    3.458342    0.408826
    1.700000    0.137855    0.841066    0.100875
    1.800000    0.222573    0.112727    0.061484
    1.900000    1.644554    0.389876    0.314123
    2.000000    4.393729    0.325807    0.484704
    2.100000    2.673867    0.242229    0.255965
    2.200000    0.824195    2.816633    0.343034
    2.300000    3.467046    8.264913    1.254141
    2.400000    4.387050    5.332854    1.311671
    2.500000    3.312794    1.950202    1.214929
    2.600000    3.719677    1.754710    1.353214
    2.700000    4.797318    6.378758    1.816057
    2.800000    6.271535    8.602605    1.779343
    2.900000    6.603979    6.918732    2.119027
    3.000000    4.683731    4.903324    2.789687
    3.100000    3.752004    3.190764    3.153072
    3.200000    4.430393    3.106401    3.818182
    3.300000    3.242538    2.786740    4.046770
    3.400000    3.203940    2.885057    3.997833
    3.500000    4.164294    2.982039    3.375213
    3.600000    3.957530    3.082002    2.877390
    3.700000    3.311487    3.182899    2.394525
    3.800000    3.253153    3.338398    3.745134
    3.900000    4.022597    3.991515    3.896262
    4.000000    5.642245    5.212981    3.282455
    4.100000    5.409318    5.413482    4.496637
    4.200000    5.835867    6.493323    7.219398
    4.300000    5.343356    6.170045    6.921453
    4.400000    5.482656    6.037846    6.335722
    4.500000    5.252300    5.516750    5.795037
    4.600000    5.748167    6.103757    6.446467
    4.700000    5.798204    6.337674    5.875968
    4.800000    6.294096    6.069914    6.364026
    4.900000    6.425414    5.940880    6.748692
    5.000000    5.641145    5.503411    7.477194
    5.100000    5.931369    5.651064    8.743887
    5.200000    5.890025    6.195663    9.543203
    5.300000    5.580058    5.975874    8.095625
    5.400000    5.255103    5.428012    6.255626
    5.500000    5.893695    5.687061    5.634072
    5.600000    6.818329    6.864590    6.306143
    5.700000    6.284259    6.717309    5.699785
    5.800000    5.774460    6.062328    5.220764
    5.900000    5.565994    5.705018    5.193923
    6.000000    6.044738    6.083219    5.692225
    6.100000    6.575916    6.626617    6.164668
    6.200000    6.007023    6.316296    6.116132
    6.300000    5.678133    6.229580    6.521077
    6.400000    6.743714    6.680162    6.937566
    6.500000    7.746318    7.320005    6.769697
    6.600000    7.244586    7.191628    6.252025
    6.700000    6.183318    6.491582    6.195052
    6.800000    5.985228    6.188937    6.664287
    6.900000    6.049619    6.292839    6.500729
    7.000000    5.872819    5.899974    6.014039
    7.100000    5.560669    5.842252    5.898563
    7.200000    5.714950    6.286841    5.338669
    7.300000    5.929238    5.973037    5.027020
    7.400000    5.613125    5.816811    5.124713
    7.500000    5.496098    5.960526    5.079299
    7.600000    5.906153    6.535814    5.196906
    7.700000    5.782675    5.628114    4.602300
    7.800000    5.539889    4.774079    4.404422
    7.900000    5.460914    4.783648    4.568229
    8.000000    5.167474    4.960682    4.706170
    8.100000    4.948757    4.697606    4.560799
    8.200000    4.798387    4.527933    4.279360
    8.300000    4.716982    4.626054    4.634379
    8.400000    4.566240    4.797034    4.755759
    8.500000    4.406530    4.921545    4.416290
    8.600000    4.310482    4.681007    4.190783
    8.700000    4.277250    4.604401    4.552476
    8.800000    4.086623    4.627951    4.784278
    8.900000    3.848939    4.247748    4.601345
    9.000000    3.815475    3.939529    4.418817
    9.100000    3.785584    3.967806    4.238583
    9.200000    3.891991    4.048949    4.088753
    9.300000    3.827231    3.865084    3.962903
    9.400000    3.862925    3.633046    3.685170
    9.500000    3.860586    3.439444    3.465788
    9.600000    3.583947    3.462585    3.297576
    9.700000    3.365159    3.371002    3.266497
    9.800000    3.109993    3.209674    3.166826
    9.900000    3.006840    2.948870    3.076390
   10.000000    3.049160    2.897814    3.079185
   10.100000    3.043274    2.979722    3.209667
   10.200000    2.941980    3.031078    3.219037
   10.300000    2.851323    2.960658    3.019511
   10.400000    2.896504    2.943554    2.902531
   10.500000    2.958388    2.887543    2.923576
   10.600000    2.828238    2.855689    3.005177
   10.700000    2.707904    2.862123    3.012398
   10.800000    2.726826    2.821392    3.031658
   10.900000    2.867656    2.782856    2.990351
   11.000000    2.909745    2.849137    2.957051
   11.100000    2.840671    2.836885    2.965087
   11.200000    2.776641    2.789032    2.972274
   11.300000    2.664103    2.753557    2.783614
   11.400000    2.630000    2.766044    2.801493
   11.500000    2.575772    2.711494    2.753264
   12.000000    2.042968    2.056654    2.088163
   12.500000    1.812031    1.712014    1.851718
   13.000000    1.613338    1.476295    1.654229
   13.500000    1.384164    1.246800    1.364255
   14.000000    1.112977    1.099165    1.258747
   14.500000    0.937597    0.928475    1.102831
   15.000000    0.865739    0.873865    0.959969
   15.500000    0.798025    0.791080    0.858045
   16.000000    0.747684    0.750000    0.817883
   16.500000    0.687129    0.681711    0.680692
   17.000000    0.650394    0.638883    0.599082
   17.500000    0.594917    0.590582    0.575862
   18.000000    0.548609    0.529658    0.514361
   18.500000    0.517475    0.500370    0.478629
   19.000000    0.446064    0.438082    0.424278
   19.500000    0.449969    0.447526    0.427240
   20.000000    0.428972    0.424673    0.420870
   20.500000    0.420003    0.407375    0.395076
   21.000000    0.347927    0.357149    0.353279
   21.500000    0.329761    0.317060    0.347619
   22.000000    0.313499    0.291612    0.288978
```

Every transition under 30 eV was moved up by the 0.389 eV that brings the gap to HSE06's, with its dipole kept, and ε₁ was found again. That takes the mean static permittivity from 6.56 to 6.14, with principal values from 5.66 to 6.47.

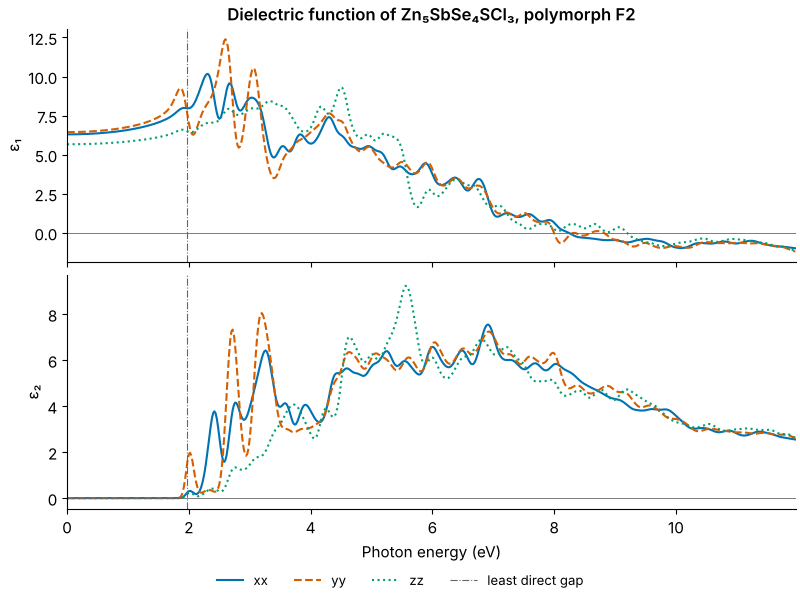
Ordering F2-1 (P1). The real (top) and imaginary (bottom) diagonal parts of the dielectric tensor from independent transitions in r²SCAN+rVV10, moved up by 0.39 eV to HSE06's gap, smoothed by 0.05 eV.

The table gives the tensor that results, in the axes above, each value as a mean over 0.02 eV. The complex index is n + ik = √ε, the absorption coefficient is α = 4πk/λ, and the reflectance face on is |(√ε − 1)/(√ε + 1)|². In the table n, k and α are those of the mean of the tensor's diagonal, and R is the mean over its three principal polarisations.

| Energy (eV) | ε₁ xx | ε₁ yy | ε₁ zz | ε₁ xy | ε₁ xz | ε₁ yz | ε₂ xx | ε₂ yy | ε₂ zz | ε₂ xy | ε₂ xz | ε₂ yz | n | k | α (1/µm) | R (%) |
| --- | --- | --- | --- | --- | --- | --- | --- | --- | --- | --- | --- | --- | --- | --- | --- | --- |
| 0.0 | 6.30 | 6.44 | 5.67 | -0.06 | -0.05 | -0.05 | 0.00 | 0.00 | 0.00 | 0.00 | 0.00 | 0.00 | 2.477 | 0.000 | 0.00 | 18.0 |
| 0.5 | 6.36 | 6.52 | 5.71 | -0.06 | -0.05 | -0.06 | 0.00 | 0.00 | 0.00 | 0.00 | 0.00 | 0.00 | 2.489 | 0.000 | 0.00 | 18.2 |
| 1.0 | 6.58 | 6.77 | 5.84 | -0.05 | -0.06 | -0.07 | 0.00 | 0.00 | 0.00 | 0.00 | 0.00 | 0.00 | 2.530 | 0.000 | 0.00 | 18.8 |
| 1.1 | 6.65 | 6.85 | 5.88 | -0.04 | -0.07 | -0.07 | 0.00 | 0.00 | 0.00 | 0.00 | 0.00 | 0.00 | 2.542 | 0.000 | 0.00 | 18.9 |
| 1.2 | 6.73 | 6.95 | 5.93 | -0.04 | -0.07 | -0.08 | 0.00 | 0.00 | 0.00 | 0.00 | 0.00 | 0.00 | 2.557 | 0.000 | 0.00 | 19.1 |
| 1.3 | 6.82 | 7.07 | 5.98 | -0.03 | -0.08 | -0.08 | 0.00 | 0.00 | 0.00 | 0.00 | 0.00 | 0.00 | 2.574 | 0.000 | 0.00 | 19.4 |
| 1.4 | 6.93 | 7.21 | 6.05 | -0.01 | -0.09 | -0.09 | 0.00 | 0.00 | 0.00 | 0.00 | 0.00 | 0.00 | 2.594 | 0.000 | 0.00 | 19.6 |
| 1.5 | 7.06 | 7.39 | 6.12 | 0.01 | -0.10 | -0.11 | 0.00 | 0.00 | 0.00 | 0.00 | 0.00 | 0.00 | 2.619 | 0.000 | 0.00 | 20.0 |
| 1.6 | 7.22 | 7.64 | 6.20 | 0.05 | -0.12 | -0.13 | 0.00 | 0.00 | 0.00 | 0.00 | 0.00 | 0.00 | 2.650 | 0.000 | 0.00 | 20.4 |
| 1.7 | 7.42 | 8.03 | 6.31 | 0.14 | -0.15 | -0.17 | 0.00 | 0.00 | 0.00 | 0.00 | 0.00 | 0.00 | 2.694 | 0.000 | 0.00 | 20.9 |
| 1.8 | 7.73 | 8.90 | 6.49 | 0.40 | -0.22 | -0.26 | 0.00 | 0.00 | 0.00 | 0.00 | 0.00 | 0.00 | 2.776 | 0.000 | 0.00 | 22.0 |
| 1.9 | 8.06 | 9.58 | 6.66 | 0.57 | -0.28 | -0.33 | 0.00 | 0.00 | 0.00 | 0.00 | 0.00 | 0.00 | 2.846 | 0.000 | 0.00 | 22.8 |
| 2.0 | 7.89 | 6.66 | 6.41 | -0.62 | -0.06 | 0.01 | 0.51 | 3.27 | 0.39 | 1.23 | -0.27 | -0.37 | 2.657 | 0.261 | 5.30 | 21.7 |
| 2.1 | 8.28 | 6.17 | 6.49 | -0.91 | -0.06 | 0.06 | 0.12 | 0.68 | 0.08 | 0.26 | -0.06 | -0.08 | 2.643 | 0.055 | 1.18 | 20.2 |
| 2.2 | 9.37 | 7.57 | 6.86 | -0.50 | -0.30 | -0.14 | 0.30 | 0.14 | 0.08 | 0.18 | -0.11 | -0.08 | 2.817 | 0.031 | 0.70 | 22.5 |
| 2.3 | 10.44 | 8.26 | 7.05 | -0.83 | -0.33 | -0.11 | 1.71 | 0.41 | 0.33 | 0.48 | -0.46 | -0.26 | 2.933 | 0.139 | 3.24 | 24.0 |
| 2.4 | 9.26 | 8.86 | 7.04 | -1.18 | 0.04 | 0.01 | 4.28 | 0.28 | 0.45 | -0.17 | -0.72 | -0.17 | 2.910 | 0.287 | 6.99 | 24.5 |
| 2.5 | 6.59 | 10.48 | 7.16 | -0.91 | 0.44 | -0.16 | 2.64 | 0.26 | 0.25 | -0.30 | -0.39 | -0.07 | 2.848 | 0.185 | 4.68 | 23.3 |
| 2.6 | 8.93 | 13.22 | 7.88 | -1.59 | 0.20 | -0.51 | 1.06 | 3.08 | 0.39 | -0.79 | -0.09 | -0.38 | 3.173 | 0.238 | 6.27 | 26.8 |
| 2.7 | 9.88 | 9.62 | 7.93 | -0.22 | -0.04 | -0.14 | 3.85 | 8.51 | 1.32 | -2.83 | -0.33 | -1.12 | 3.111 | 0.733 | 20.06 | 29.1 |
| 2.8 | 7.67 | 4.74 | 7.45 | 2.16 | 0.30 | 0.71 | 4.21 | 5.15 | 1.30 | -0.57 | -0.79 | -1.09 | 2.658 | 0.668 | 18.96 | 25.1 |
| 2.9 | 8.02 | 6.42 | 7.66 | 0.25 | 1.05 | 1.28 | 3.16 | 1.72 | 1.21 | 0.61 | -0.50 | -0.54 | 2.739 | 0.370 | 10.88 | 22.4 |
| 3.0 | 8.72 | 9.98 | 7.98 | 0.14 | 1.19 | 1.39 | 3.92 | 2.01 | 1.41 | -0.23 | 0.34 | 0.25 | 3.009 | 0.407 | 12.36 | 25.7 |
| 3.1 | 8.57 | 10.89 | 7.93 | 0.40 | 0.56 | 0.93 | 4.98 | 6.65 | 1.82 | -0.07 | 0.89 | 0.95 | 3.107 | 0.722 | 22.67 | 28.3 |
| 3.2 | 7.86 | 6.63 | 8.06 | 0.19 | -0.06 | 0.17 | 6.18 | 8.44 | 1.77 | 0.23 | 0.74 | 1.16 | 2.899 | 0.942 | 30.56 | 28.8 |
| 3.3 | 5.57 | 4.30 | 8.47 | 0.37 | -0.31 | -0.56 | 6.55 | 6.95 | 2.23 | -0.50 | 0.18 | 0.58 | 2.661 | 0.985 | 32.95 | 27.8 |
| 3.4 | 4.55 | 3.21 | 8.34 | 1.37 | 0.15 | -0.09 | 4.61 | 4.77 | 2.96 | 0.67 | -0.13 | -0.03 | 2.462 | 0.835 | 28.77 | 23.8 |
| 3.5 | 5.59 | 4.24 | 8.14 | 0.31 | 0.51 | 0.08 | 3.75 | 3.03 | 3.15 | 1.65 | 0.12 | 0.30 | 2.532 | 0.653 | 23.17 | 21.5 |
| 3.6 | 5.39 | 5.13 | 7.98 | -0.75 | 0.54 | -0.10 | 4.39 | 3.07 | 3.77 | 1.62 | 0.72 | 0.20 | 2.586 | 0.724 | 26.40 | 23.3 |
| 3.7 | 5.14 | 5.43 | 7.38 | -1.36 | -0.16 | 0.24 | 3.13 | 2.80 | 4.10 | 0.94 | 1.02 | 0.22 | 2.534 | 0.660 | 24.74 | 22.1 |
| 3.8 | 6.49 | 5.95 | 6.63 | -1.66 | -0.62 | -0.08 | 3.39 | 2.99 | 3.98 | 0.41 | 0.54 | 0.82 | 2.607 | 0.662 | 25.50 | 22.8 |
| 3.9 | 6.04 | 6.07 | 6.43 | -1.52 | -0.48 | -0.76 | 4.21 | 3.00 | 3.34 | -0.55 | 0.28 | 0.44 | 2.578 | 0.682 | 26.96 | 22.3 |
| 4.0 | 5.61 | 6.44 | 6.59 | -0.66 | -0.69 | -0.76 | 3.81 | 3.05 | 2.79 | -0.66 | 0.23 | -0.21 | 2.570 | 0.626 | 25.38 | 21.7 |
| 4.1 | 5.96 | 6.75 | 7.74 | -0.53 | -0.75 | -0.23 | 3.29 | 3.22 | 2.43 | -0.09 | -0.33 | -0.59 | 2.670 | 0.558 | 23.19 | 22.5 |
| 4.2 | 6.77 | 7.19 | 8.21 | -1.13 | -0.09 | 0.32 | 3.29 | 3.42 | 3.92 | 0.20 | -0.75 | -0.42 | 2.791 | 0.634 | 26.99 | 24.4 |
| 4.3 | 7.68 | 7.82 | 7.37 | -1.92 | 0.41 | 0.49 | 4.33 | 4.24 | 3.79 | -0.67 | -0.11 | 0.24 | 2.853 | 0.721 | 31.44 | 25.5 |
| 4.4 | 6.68 | 7.22 | 8.27 | -1.04 | 0.06 | -0.11 | 5.62 | 5.19 | 3.34 | -1.66 | 0.03 | 0.49 | 2.842 | 0.830 | 37.00 | 26.4 |
| 4.5 | 6.29 | 7.30 | 9.74 | -0.72 | 0.38 | -0.33 | 5.33 | 5.43 | 4.90 | -1.50 | 0.17 | 0.04 | 2.928 | 0.891 | 40.66 | 27.8 |
| 4.6 | 5.77 | 6.47 | 8.14 | 0.11 | -0.18 | 0.17 | 5.78 | 6.51 | 7.29 | -1.90 | 0.67 | -0.05 | 2.847 | 1.145 | 53.40 | 29.3 |
| 4.7 | 5.49 | 5.62 | 6.53 | 0.53 | -0.49 | 0.04 | 5.39 | 6.22 | 6.76 | -0.85 | 0.04 | 0.59 | 2.680 | 1.142 | 54.42 | 27.9 |
| 4.8 | 5.32 | 5.11 | 5.94 | -0.07 | -0.10 | -0.69 | 5.44 | 5.91 | 6.25 | -0.74 | 0.14 | 0.42 | 2.595 | 1.130 | 54.99 | 27.0 |
| 4.9 | 5.52 | 5.43 | 6.31 | -0.14 | -0.51 | -0.52 | 5.23 | 5.47 | 5.73 | -1.03 | 0.27 | -0.31 | 2.616 | 1.046 | 51.94 | 26.1 |
| 5.0 | 5.52 | 5.53 | 6.14 | -0.03 | -0.64 | -0.04 | 5.82 | 6.19 | 6.49 | -1.52 | -0.25 | 0.03 | 2.660 | 1.159 | 58.75 | 27.7 |
| 5.1 | 5.18 | 4.74 | 5.84 | 1.13 | -0.27 | -0.68 | 5.83 | 6.31 | 5.80 | -1.77 | -0.40 | 0.16 | 2.570 | 1.163 | 60.12 | 27.6 |
| 5.2 | 5.12 | 4.49 | 6.48 | 1.73 | -0.17 | -0.62 | 6.36 | 6.11 | 6.45 | -0.36 | -0.41 | -0.70 | 2.612 | 1.208 | 63.66 | 28.5 |
| 5.3 | 4.08 | 4.14 | 6.18 | 0.72 | 0.10 | 0.12 | 6.35 | 5.91 | 6.90 | 0.34 | -0.44 | -0.75 | 2.529 | 1.263 | 67.83 | 28.1 |
| 5.4 | 4.11 | 4.25 | 6.09 | 0.34 | 0.31 | 0.52 | 5.61 | 5.47 | 7.59 | -0.14 | -0.14 | -0.24 | 2.518 | 1.236 | 67.62 | 27.5 |
| 5.5 | 4.31 | 4.65 | 5.59 | 0.62 | 0.13 | 0.12 | 5.98 | 5.74 | 8.88 | 0.02 | 0.07 | 0.23 | 2.574 | 1.333 | 74.31 | 29.0 |
| 5.6 | 3.77 | 4.24 | 3.20 | 0.09 | 0.06 | -0.06 | 5.90 | 6.22 | 9.40 | 0.40 | 0.12 | -0.03 | 2.432 | 1.475 | 83.73 | 30.1 |
| 5.7 | 3.72 | 3.70 | 1.67 | -0.34 | -0.10 | 0.06 | 5.55 | 5.88 | 7.93 | -0.07 | 0.10 | 0.02 | 2.254 | 1.431 | 82.70 | 28.9 |
| 5.8 | 4.09 | 3.98 | 1.64 | -0.44 | -0.01 | -0.03 | 5.24 | 5.42 | 6.10 | -0.19 | 0.07 | 0.18 | 2.202 | 1.270 | 74.63 | 26.4 |
| 5.9 | 4.66 | 4.66 | 2.84 | -0.82 | -0.14 | -0.35 | 6.01 | 5.78 | 5.71 | -1.04 | 0.22 | 0.11 | 2.361 | 1.235 | 73.84 | 26.4 |
| 6.0 | 3.69 | 4.15 | 2.61 | 0.35 | -0.30 | -0.23 | 6.76 | 6.90 | 6.29 | -1.77 | 0.17 | -0.24 | 2.344 | 1.419 | 86.27 | 28.9 |
| 6.1 | 3.03 | 3.11 | 2.25 | 1.05 | -0.50 | -0.03 | 6.19 | 6.61 | 5.61 | -0.92 | 0.08 | -0.06 | 2.184 | 1.405 | 86.87 | 28.2 |
| 6.2 | 3.07 | 2.97 | 2.70 | 0.68 | -0.56 | -0.22 | 5.76 | 6.02 | 5.18 | -0.56 | -0.25 | 0.03 | 2.154 | 1.312 | 82.45 | 26.3 |
| 6.3 | 3.43 | 3.32 | 3.27 | 0.74 | -0.38 | -0.41 | 5.64 | 5.75 | 5.25 | -0.85 | -0.40 | -0.09 | 2.215 | 1.252 | 79.96 | 25.7 |
| 6.4 | 3.61 | 3.59 | 3.47 | 1.16 | -0.35 | -0.38 | 6.15 | 6.17 | 5.77 | -0.63 | -0.54 | -0.48 | 2.297 | 1.312 | 85.14 | 27.3 |
| 6.5 | 2.98 | 3.14 | 3.19 | 1.11 | 0.01 | 0.00 | 6.57 | 6.63 | 6.19 | -0.28 | -0.76 | -0.57 | 2.266 | 1.426 | 93.91 | 28.8 |
| 6.6 | 2.57 | 2.75 | 3.01 | 1.09 | 0.35 | 0.28 | 5.90 | 6.26 | 6.11 | -0.21 | -0.38 | -0.27 | 2.176 | 1.400 | 93.66 | 28.1 |
| 6.7 | 3.34 | 3.03 | 3.08 | 1.10 | 0.08 | -0.10 | 5.78 | 6.28 | 6.57 | 0.01 | -0.15 | 0.04 | 2.248 | 1.380 | 93.74 | 28.1 |
| 6.8 | 3.52 | 3.03 | 2.41 | 1.02 | 0.02 | -0.27 | 6.87 | 6.76 | 6.98 | 0.11 | -0.40 | -0.46 | 2.289 | 1.500 | 103.41 | 30.1 |
| 6.9 | 2.41 | 2.41 | 1.71 | 0.95 | 0.21 | 0.11 | 7.74 | 7.32 | 6.70 | 0.23 | -0.35 | -0.55 | 2.208 | 1.643 | 114.89 | 32.1 |
| 7.0 | 1.05 | 1.49 | 1.61 | 1.02 | 0.28 | 0.24 | 7.11 | 7.11 | 6.19 | 0.30 | -0.39 | -0.45 | 2.041 | 1.667 | 118.28 | 32.3 |
| 7.1 | 1.04 | 1.16 | 1.83 | 0.77 | 0.51 | 0.38 | 6.16 | 6.45 | 6.29 | 0.67 | -0.14 | -0.42 | 1.973 | 1.597 | 114.96 | 31.1 |
| 7.2 | 1.28 | 1.38 | 1.41 | 0.47 | 0.26 | 0.57 | 5.98 | 6.19 | 6.65 | 0.42 | 0.06 | -0.21 | 1.972 | 1.591 | 116.11 | 30.7 |
| 7.3 | 1.21 | 1.14 | 0.77 | 0.60 | 0.25 | 0.50 | 6.04 | 6.30 | 6.39 | 0.30 | -0.01 | 0.13 | 1.920 | 1.627 | 120.35 | 31.5 |
| 7.4 | 0.97 | 0.96 | 0.67 | 0.73 | 0.19 | 0.20 | 5.82 | 5.84 | 6.02 | 0.49 | 0.11 | 0.22 | 1.847 | 1.595 | 119.64 | 30.9 |
| 7.5 | 1.09 | 1.38 | 0.34 | 0.42 | 0.05 | 0.04 | 5.54 | 5.86 | 5.89 | 0.67 | 0.08 | 0.05 | 1.841 | 1.566 | 119.02 | 30.1 |
| 7.6 | 1.26 | 1.02 | 0.19 | 0.34 | 0.00 | 0.14 | 5.74 | 6.26 | 5.28 | 0.34 | -0.03 | -0.08 | 1.822 | 1.580 | 121.74 | 30.5 |
| 7.7 | 0.92 | 0.70 | 0.54 | 0.67 | 0.09 | 0.25 | 5.93 | 5.99 | 5.03 | 0.44 | -0.12 | 0.03 | 1.791 | 1.578 | 123.11 | 30.5 |
| 7.8 | 0.65 | 0.65 | 0.55 | 0.52 | 0.16 | 0.10 | 5.61 | 5.83 | 5.10 | 0.81 | -0.05 | 0.16 | 1.756 | 1.570 | 124.11 | 30.3 |
| 7.9 | 0.87 | 0.81 | 0.58 | 0.24 | 0.11 | 0.03 | 5.52 | 6.01 | 5.10 | 0.84 | -0.03 | 0.00 | 1.782 | 1.557 | 124.64 | 29.8 |
| 8.0 | 0.69 | -0.04 | 0.20 | 0.01 | 0.14 | 0.08 | 5.89 | 6.51 | 5.17 | 0.78 | -0.07 | 0.01 | 1.753 | 1.670 | 135.43 | 32.2 |
| 8.1 | 0.20 | -0.82 | 0.08 | -0.09 | 0.21 | 0.08 | 5.73 | 5.49 | 4.56 | 0.57 | 0.00 | 0.00 | 1.594 | 1.650 | 135.44 | 32.4 |
| 8.2 | 0.09 | -0.37 | 0.48 | -0.05 | 0.10 | 0.02 | 5.55 | 4.75 | 4.42 | 0.51 | 0.07 | -0.03 | 1.577 | 1.555 | 129.28 | 30.3 |
| 8.3 | -0.13 | 0.07 | 0.59 | -0.11 | 0.10 | 0.14 | 5.43 | 4.81 | 4.56 | 0.47 | -0.03 | -0.13 | 1.598 | 1.543 | 129.83 | 29.9 |
| 8.4 | -0.30 | -0.10 | 0.47 | -0.11 | 0.15 | 0.22 | 5.15 | 4.95 | 4.72 | 0.36 | 0.04 | -0.05 | 1.575 | 1.568 | 133.52 | 30.7 |
| 8.5 | -0.31 | -0.21 | 0.22 | -0.08 | 0.08 | 0.25 | 4.96 | 4.67 | 4.53 | 0.33 | 0.02 | 0.03 | 1.520 | 1.552 | 133.74 | 30.6 |
| 8.6 | -0.36 | 0.01 | 0.48 | -0.03 | 0.15 | 0.26 | 4.80 | 4.51 | 4.28 | 0.27 | -0.02 | 0.11 | 1.512 | 1.498 | 130.54 | 29.3 |
| 8.7 | -0.41 | 0.13 | 0.60 | 0.03 | 0.18 | 0.17 | 4.70 | 4.64 | 4.68 | 0.33 | 0.09 | 0.24 | 1.547 | 1.511 | 133.27 | 29.6 |
| 8.8 | -0.47 | 0.06 | 0.14 | 0.00 | 0.10 | 0.07 | 4.53 | 4.83 | 4.73 | 0.43 | 0.12 | 0.20 | 1.518 | 1.547 | 137.98 | 30.5 |
| 8.9 | -0.48 | -0.27 | 0.00 | -0.20 | 0.07 | 0.02 | 4.39 | 4.92 | 4.37 | 0.44 | 0.10 | 0.22 | 1.469 | 1.552 | 139.99 | 30.8 |
| 9.0 | -0.45 | -0.47 | 0.30 | -0.28 | 0.03 | -0.08 | 4.31 | 4.65 | 4.20 | 0.21 | 0.12 | 0.18 | 1.446 | 1.515 | 138.24 | 30.1 |
| 9.1 | -0.55 | -0.46 | 0.40 | -0.09 | 0.00 | -0.10 | 4.26 | 4.60 | 4.60 | 0.08 | 0.01 | 0.05 | 1.464 | 1.532 | 141.32 | 30.6 |
| 9.2 | -0.64 | -0.73 | -0.04 | 0.03 | 0.12 | -0.02 | 4.05 | 4.59 | 4.77 | 0.20 | 0.02 | 0.02 | 1.419 | 1.575 | 146.87 | 32.0 |
| 9.3 | -0.53 | -0.92 | -0.35 | -0.01 | 0.08 | -0.02 | 3.84 | 4.21 | 4.57 | 0.32 | 0.14 | 0.05 | 1.350 | 1.557 | 146.76 | 32.1 |
| 9.4 | -0.45 | -0.75 | -0.47 | -0.13 | 0.01 | -0.04 | 3.82 | 3.92 | 4.41 | 0.30 | 0.09 | 0.00 | 1.328 | 1.523 | 145.14 | 31.4 |
| 9.5 | -0.36 | -0.59 | -0.61 | -0.10 | 0.06 | 0.03 | 3.80 | 4.00 | 4.22 | 0.22 | 0.08 | -0.03 | 1.326 | 1.510 | 145.42 | 31.0 |
| 9.6 | -0.43 | -0.80 | -0.64 | -0.09 | 0.04 | 0.12 | 3.89 | 4.04 | 4.10 | 0.27 | 0.16 | 0.03 | 1.311 | 1.530 | 148.86 | 31.7 |
| 9.7 | -0.51 | -0.94 | -0.82 | -0.12 | -0.09 | 0.06 | 3.83 | 3.85 | 3.94 | 0.28 | 0.14 | 0.16 | 1.263 | 1.534 | 150.84 | 32.4 |
| 9.8 | -0.56 | -0.99 | -0.86 | -0.20 | -0.08 | -0.06 | 3.87 | 3.60 | 3.66 | 0.34 | 0.01 | 0.12 | 1.223 | 1.517 | 150.63 | 32.4 |
| 9.9 | -0.81 | -0.85 | -0.79 | -0.35 | 0.00 | -0.06 | 3.83 | 3.44 | 3.44 | 0.21 | 0.01 | 0.04 | 1.192 | 1.496 | 150.14 | 32.2 |
| 10.0 | -0.96 | -0.84 | -0.68 | -0.26 | 0.00 | -0.05 | 3.58 | 3.46 | 3.29 | 0.03 | 0.05 | 0.01 | 1.165 | 1.477 | 149.75 | 32.2 |
| 10.1 | -0.99 | -0.92 | -0.61 | -0.11 | -0.02 | 0.01 | 3.34 | 3.36 | 3.26 | 0.04 | 0.04 | 0.01 | 1.138 | 1.460 | 149.45 | 32.1 |
| 10.2 | -0.90 | -0.98 | -0.60 | -0.10 | -0.02 | -0.01 | 3.07 | 3.18 | 3.14 | 0.15 | 0.03 | 0.08 | 1.098 | 1.426 | 147.46 | 31.8 |
| 10.3 | -0.69 | -0.86 | -0.47 | -0.18 | -0.03 | -0.06 | 3.00 | 2.92 | 3.06 | 0.11 | 0.04 | 0.05 | 1.095 | 1.368 | 142.79 | 30.0 |
| 10.4 | -0.64 | -0.64 | -0.37 | -0.12 | -0.02 | -0.06 | 3.05 | 2.90 | 3.09 | 0.06 | 0.00 | 0.01 | 1.122 | 1.345 | 141.74 | 28.9 |
| 10.5 | -0.67 | -0.56 | -0.36 | -0.04 | 0.00 | -0.04 | 3.04 | 3.00 | 3.22 | 0.11 | 0.02 | -0.01 | 1.141 | 1.354 | 144.10 | 28.9 |
| 10.6 | -0.70 | -0.65 | -0.57 | -0.09 | 0.00 | -0.02 | 2.93 | 3.03 | 3.20 | 0.24 | 0.01 | -0.01 | 1.114 | 1.372 | 147.41 | 29.9 |
| 10.7 | -0.60 | -0.66 | -0.58 | -0.23 | 0.02 | 0.01 | 2.84 | 2.96 | 3.00 | 0.22 | 0.05 | 0.00 | 1.092 | 1.343 | 145.69 | 29.3 |
| 10.8 | -0.53 | -0.66 | -0.49 | -0.27 | -0.03 | 0.01 | 2.91 | 2.93 | 2.91 | 0.14 | 0.08 | 0.06 | 1.098 | 1.328 | 145.39 | 28.7 |
| 10.9 | -0.64 | -0.67 | -0.38 | -0.28 | -0.07 | -0.08 | 2.95 | 2.88 | 2.94 | 0.08 | 0.06 | 0.07 | 1.099 | 1.330 | 146.91 | 28.8 |
| 11.0 | -0.70 | -0.63 | -0.42 | -0.27 | -0.07 | -0.10 | 2.80 | 2.86 | 3.00 | 0.00 | 0.04 | -0.01 | 1.087 | 1.329 | 148.17 | 29.1 |
| 11.1 | -0.60 | -0.65 | -0.43 | -0.19 | -0.11 | -0.07 | 2.71 | 2.86 | 3.01 | -0.05 | 0.02 | -0.05 | 1.085 | 1.318 | 148.30 | 28.8 |
| 11.2 | -0.50 | -0.69 | -0.53 | -0.14 | -0.11 | -0.04 | 2.74 | 2.83 | 3.04 | -0.01 | -0.05 | -0.03 | 1.085 | 1.323 | 150.20 | 28.9 |
| 11.3 | -0.52 | -0.66 | -0.59 | -0.14 | -0.06 | -0.08 | 2.88 | 2.78 | 2.98 | 0.01 | -0.08 | -0.05 | 1.084 | 1.328 | 152.13 | 29.1 |
| 11.4 | -0.68 | -0.68 | -0.62 | -0.14 | -0.04 | -0.04 | 2.90 | 2.85 | 2.95 | 0.04 | -0.09 | -0.13 | 1.076 | 1.347 | 155.66 | 29.8 |
| 11.5 | -0.76 | -0.78 | -0.66 | -0.21 | 0.00 | 0.04 | 2.83 | 2.82 | 2.97 | 0.05 | -0.11 | -0.09 | 1.057 | 1.361 | 158.61 | 30.5 |
| 11.6 | -0.85 | -0.82 | -0.83 | -0.24 | 0.04 | 0.01 | 2.77 | 2.78 | 2.95 | -0.02 | -0.09 | -0.07 | 1.029 | 1.376 | 161.77 | 31.6 |
| 11.7 | -0.88 | -0.86 | -0.88 | -0.22 | 0.06 | 0.04 | 2.66 | 2.75 | 2.77 | -0.10 | -0.07 | -0.11 | 0.998 | 1.367 | 162.11 | 32.0 |
| 11.8 | -0.90 | -0.95 | -0.87 | -0.13 | 0.08 | 0.12 | 2.62 | 2.77 | 2.80 | -0.12 | -0.05 | -0.09 | 0.993 | 1.376 | 164.56 | 32.3 |
| 11.9 | -0.96 | -1.14 | -1.09 | -0.08 | 0.09 | 0.14 | 2.57 | 2.69 | 2.73 | -0.07 | 0.01 | -0.01 | 0.951 | 1.403 | 169.20 | 34.1 |
| 12.0 | -1.04 | -1.23 | -1.16 | -0.12 | 0.05 | 0.09 | 2.51 | 2.46 | 2.44 | -0.01 | 0.04 | 0.02 | 0.889 | 1.390 | 169.07 | 35.4 |
| 12.5 | -0.97 | -1.06 | -0.86 | 0.01 | 0.00 | 0.00 | 1.90 | 2.05 | 2.15 | -0.14 | -0.02 | 0.05 | 0.801 | 1.267 | 160.55 | 34.0 |
| 13.0 | -0.96 | -0.94 | -0.92 | 0.00 | -0.01 | -0.04 | 1.69 | 1.69 | 1.77 | -0.07 | 0.02 | -0.05 | 0.714 | 1.204 | 158.60 | 34.9 |
| 13.5 | -0.91 | -0.91 | -0.84 | 0.04 | 0.02 | 0.04 | 1.51 | 1.44 | 1.59 | 0.01 | -0.01 | 0.01 | 0.658 | 1.149 | 157.16 | 35.3 |
| 14.0 | -0.77 | -0.76 | -0.69 | -0.03 | 0.03 | 0.03 | 1.35 | 1.19 | 1.34 | -0.03 | 0.05 | 0.00 | 0.612 | 1.056 | 149.85 | 34.2 |
| 14.5 | -0.62 | -0.65 | -0.61 | 0.01 | 0.01 | -0.03 | 1.13 | 1.07 | 1.24 | -0.02 | 0.01 | -0.01 | 0.584 | 0.983 | 144.41 | 32.9 |
| 15.0 | -0.52 | -0.50 | -0.56 | -0.01 | -0.02 | -0.01 | 0.91 | 0.90 | 1.11 | 0.00 | 0.00 | 0.01 | 0.539 | 0.904 | 137.40 | 32.4 |
| 15.5 | -0.38 | -0.39 | -0.45 | 0.02 | 0.00 | 0.00 | 0.84 | 0.85 | 0.94 | 0.00 | 0.01 | 0.00 | 0.531 | 0.829 | 130.31 | 30.0 |
| 16.0 | -0.32 | -0.31 | -0.36 | -0.01 | -0.01 | -0.01 | 0.78 | 0.80 | 0.85 | 0.02 | 0.01 | 0.01 | 0.521 | 0.777 | 125.98 | 28.5 |
| 16.5 | -0.25 | -0.26 | -0.35 | -0.03 | 0.00 | -0.01 | 0.73 | 0.73 | 0.77 | -0.01 | 0.01 | 0.00 | 0.506 | 0.737 | 123.29 | 28.0 |
| 17.0 | -0.17 | -0.19 | -0.26 | 0.00 | 0.00 | -0.01 | 0.67 | 0.67 | 0.70 | 0.00 | 0.01 | 0.02 | 0.501 | 0.677 | 116.63 | 26.1 |
| 17.5 | -0.12 | -0.11 | -0.16 | -0.01 | 0.00 | -0.01 | 0.63 | 0.64 | 0.59 | -0.01 | 0.00 | 0.01 | 0.500 | 0.616 | 109.32 | 24.0 |
| 18.0 | -0.07 | -0.07 | -0.10 | -0.02 | -0.01 | 0.00 | 0.57 | 0.59 | 0.58 | -0.02 | 0.00 | 0.00 | 0.502 | 0.576 | 105.01 | 22.4 |
| 18.5 | -0.03 | -0.03 | -0.03 | -0.01 | 0.00 | 0.00 | 0.54 | 0.51 | 0.53 | -0.02 | 0.00 | 0.01 | 0.498 | 0.530 | 99.33 | 21.1 |
| 19.0 | 0.00 | 0.01 | 0.00 | 0.00 | 0.00 | 0.00 | 0.50 | 0.50 | 0.48 | 0.00 | 0.00 | 0.00 | 0.497 | 0.494 | 95.20 | 20.0 |
| 19.5 | 0.07 | 0.08 | 0.06 | 0.00 | 0.00 | 0.01 | 0.45 | 0.45 | 0.42 | 0.01 | 0.00 | 0.00 | 0.507 | 0.433 | 85.48 | 17.5 |
| 20.0 | 0.10 | 0.11 | 0.12 | -0.01 | 0.00 | -0.01 | 0.44 | 0.44 | 0.43 | 0.00 | 0.01 | 0.00 | 0.528 | 0.415 | 84.03 | 15.7 |
| 20.5 | 0.14 | 0.12 | 0.13 | -0.02 | 0.00 | 0.00 | 0.44 | 0.42 | 0.42 | -0.01 | 0.00 | 0.00 | 0.536 | 0.400 | 83.09 | 14.9 |
| 21.0 | 0.13 | 0.13 | 0.14 | 0.01 | 0.00 | 0.00 | 0.41 | 0.40 | 0.40 | -0.02 | 0.00 | 0.00 | 0.527 | 0.383 | 81.57 | 15.0 |
| 21.5 | 0.15 | 0.15 | 0.15 | 0.00 | 0.00 | 0.00 | 0.35 | 0.34 | 0.33 | -0.01 | 0.00 | 0.00 | 0.510 | 0.335 | 72.95 | 14.7 |
| 22.0 | 0.18 | 0.18 | 0.18 | 0.00 | 0.00 | 0.01 | 0.33 | 0.31 | 0.34 | -0.01 | 0.01 | 0.00 | 0.524 | 0.309 | 68.86 | 13.3 |
| 22.5 | 0.19 | 0.21 | 0.21 | 0.00 | 0.00 | 0.00 | 0.30 | 0.29 | 0.29 | 0.00 | 0.00 | 0.01 | 0.528 | 0.278 | 63.45 | 12.4 |

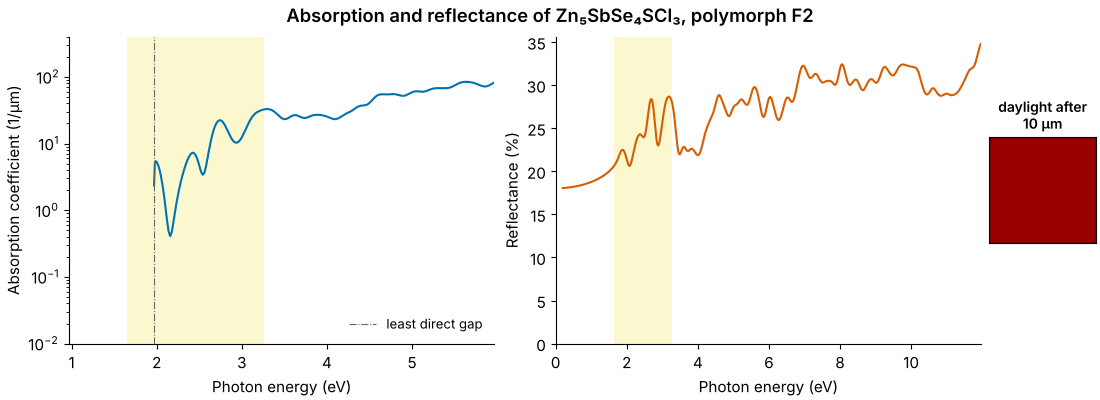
Ordering F2-1 (P1). The absorption coefficient of the mean permittivity (left), and the reflectance face on as a mean over polarisations, smoothed by 0.05 eV (middle), moved up by 0.39 eV to HSE06's gap. Yellow marks the visible range. The square is the colour of daylight after 10 µm of the crystal, with no loss to reflection.

Daylight that has passed 10 µm of the crystal has the CIELAB coordinates L* 26, a* 70, b* 45, which is dark red. With no shift it has L* 0, a* 0, b* 0, which is black. Daylight and the eye are the CIE's standards, D65 and the observer of 1931.

These are the most prominent peaks of the mean ε₂ between bands below 12 eV, after smoothing by 0.1 eV. The shares are those of the transitions within 0.25 eV of each, by the shells on which they start and end.

| Energy (eV) | ε₂ | Largest shares |
| --- | --- | --- |
| 2.76 | 3.38 | Se p → Sb p 34% and Se p → Se p 21% |
| 3.24 | 4.99 | Se p → Sb p 31% and Se p → Se p 19% |
| 5.56 | 6.81 | Se p → Zn s 15%, Se p → Se p 11% and Se p → Sb p 10% |
| 6.90 | 6.93 | Se p → Zn s 11% and Se p → Zn p 9% |

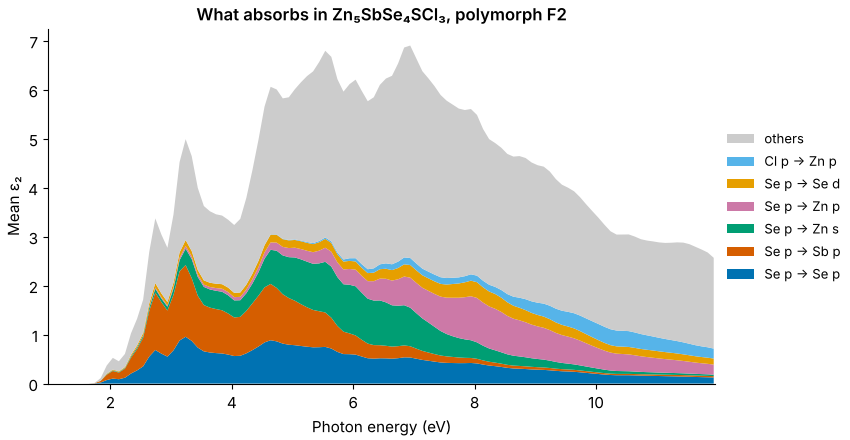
Ordering F2-1 (P1). The mean ε₂, moved up by 0.39 eV to HSE06's gap, smoothed by 0.1 eV and split by the shells on which its transitions start and end. The shares are those at the coarser mesh's points, by the states' weights in the atoms' spheres.

#### Energy loss and films

A fast electron loses energy in proportion to −Im(1/ε), which peaks at a plasmon, where ε₁ passes through zero. A peak at which ε₁ stays far from zero comes from transitions between bands, and the main plasmon can lie above the range shown. Local fields, which are left out, move such peaks, and transitions above 30 eV count here only by their static part. The curve is highest near the end of its range, and isn't reliable there, since local fields can damp such a rise strongly and the calculated bands are running out.

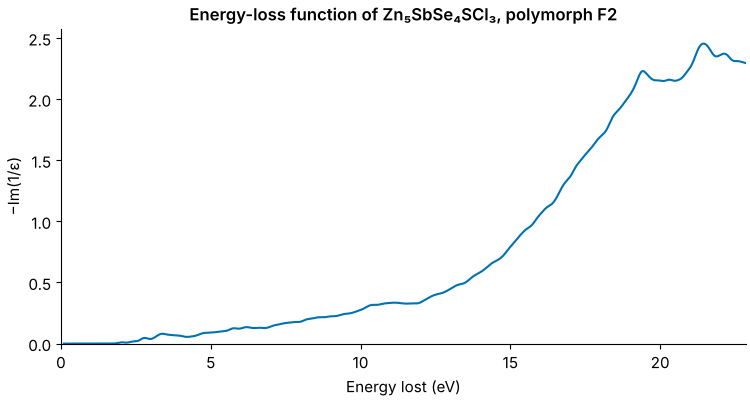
Ordering F2-1 (P1). The loss function of the mean permittivity, as fast electrons would see it at small angles, moved up by 0.39 eV to HSE06's gap, smoothed by 0.1 eV.

A free-standing film of thickness d passes the share |(1 − r²) e^(iδ) / (1 − r² e^(2iδ))|² of the light, with r = (√ε − 1)/(√ε + 1) and δ = 2π √ε d/λ. The table gives it in %, for the mean permittivity.

| Wavelength (nm) | 50 nm | 200 nm | 1000 nm |
| --- | --- | --- | --- |
| 193 | 0.9 | 0.0 | 0.0 |
| 248 | 3.3 | 0.0 | 0.0 |
| 355 | 21.0 | 0.6 | 0.0 |
| 405 | 23.5 | 1.5 | 0.0 |
| 486 | 35.3 | 22.1 | 1.7 |
| 589 | 42.5 | 56.0 | 25.2 |
| 656 | 40.1 | 54.2 | 47.5 |
| 1064 | 64.7 | 98.1 | 70.6 |
| 1550 | 79.1 | 52.9 | 66.0 |
| 2500 | 90.7 | 50.5 | 99.9 |

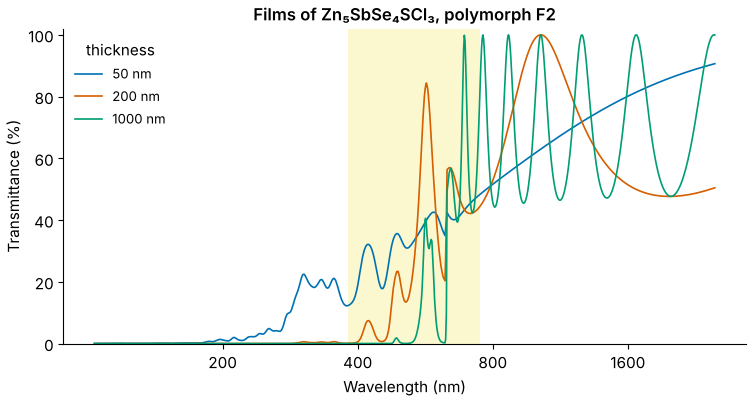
Ordering F2-1 (P1). The transmittance of free-standing films of fine grains, with their interference fringes, moved up by 0.39 eV to HSE06's gap. Yellow marks the visible range.

#### Refractive index

Under the gap the principal indices are the roots of the tensor's eigenvalues, and the birefringence is the greatest less the least. The lattice's part, which lowers the index in the infrared, is left out.

| Wavelength (nm) | Least | Middle | Greatest | Mean | Birefringence |
| --- | --- | --- | --- | --- | --- |
| 1064 | 2.429 | 2.589 | 2.632 | 2.550 | 0.203 |
| 1550 | 2.401 | 2.542 | 2.581 | 2.508 | 0.180 |
| 2500 | 2.387 | 2.520 | 2.557 | 2.488 | 0.170 |
| 5000 | 2.381 | 2.510 | 2.547 | 2.479 | 0.166 |

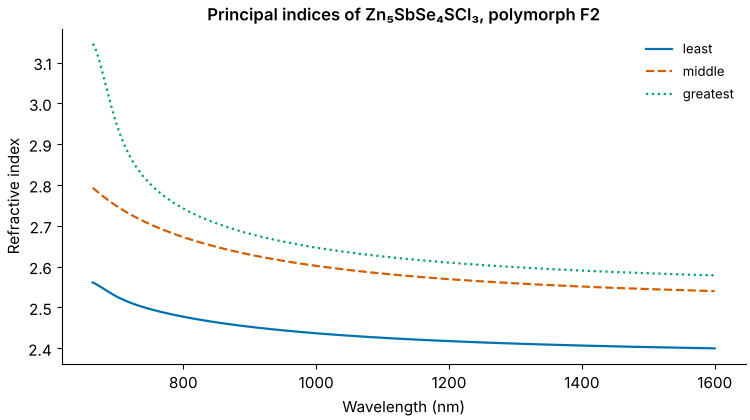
Ordering F2-1 (P1). The three principal refractive indices where the crystal doesn't absorb by direct transitions, moved up by 0.39 eV to HSE06's gap. The lattice's part is left out.

Up to 1.48 eV the mean permittivity fits Sellmeier's form n² = 4.2795 + 1.8574 λ²/(λ² − 0.18999), with λ in µm, and misses by 9.6e-04 as a root mean square. From it come the group index, n − λ dn/dλ, and the dispersion of the group velocity, λ³/(2πc²) d²n/dλ². The lattice's part, which turns the dispersion negative in the infrared, is left out.

| Wavelength (nm) | Index | Group index | Dispersion (fs²/mm) |
| --- | --- | --- | --- |
| 1064 | 2.552 | 2.728 | 1242 |
| 1550 | 2.509 | 2.578 | 628 |
| 2500 | 2.489 | 2.513 | 333 |

#### Excitons

The gap is indirect, so this is the exciton between the two band edges, and not the one that light makes directly. The band structure's run gave the edges' curvatures along x, y and z, as inverse masses in units of the free electron's: 0.483, 0.420, -0.010 for holes and 2.215, 2.241, -0.026 for electrons. Their means are 0.298 and 1.477, so the reduced mass is μ = 1/(0.298 + 1.477) = 0.564. With the electronic permittivity ε = 6.14, the hydrogen model binds an exciton by 13.606 eV × μ/ε² = 204 meV, at a radius of 0.529 Å × ε/μ = 5.8 Å. That radius is under 8 Å, the least at which the model is trusted here, so the number only says that the exciton is tightly bound.

#### As a solar absorber

A film of thickness d with a mirror behind it absorbs the share 1 − exp(−2αd) of each energy in the standard spectrum AM1.5G (ASTM G173, 1000 W/m²), which gives its short-circuit current J. Its dark current is taken as the emission of a perfect absorber with its gap of 1.9685 eV, without spin–orbit coupling, at 300 K: J₀ = 2πq (kT)³ (x² + 2x + 2) exp(−x)/(h³c²) = 1.39e-27 mA/cm², with q the electron's charge and x the gap over kT. So a weak edge lowers the current, and isn't allowed to raise the open-circuit voltage, V = kT ln(J/J₀ + 1)/q. The efficiency is the greatest power on the diode's curve, J × V × the fill factor, over the sunlight's. All the sunlight above the gap would give 15.3 mA/cm² and 23.5%, which is Shockley and Queisser's limit. Defects, reflection and transport are left out.

| Thickness (nm) | J (mA/cm²) | Share of the light above the gap (%) | V (V) | Fill factor | Efficiency (%) |
| --- | --- | --- | --- | --- | --- |
| 50 | 6.91 | 45 | 1.649 | 0.920 | 10.5 |
| 100 | 9.42 | 62 | 1.657 | 0.921 | 14.4 |
| 200 | 11.67 | 76 | 1.662 | 0.921 | 17.9 |
| 500 | 13.71 | 90 | 1.666 | 0.921 | 21.0 |
| 1000 | 14.58 | 95 | 1.668 | 0.921 | 22.4 |
| 2000 | 15.09 | 99 | 1.669 | 0.921 | 23.2 |
| 5000 | 15.30 | 100 | 1.669 | 0.921 | 23.5 |

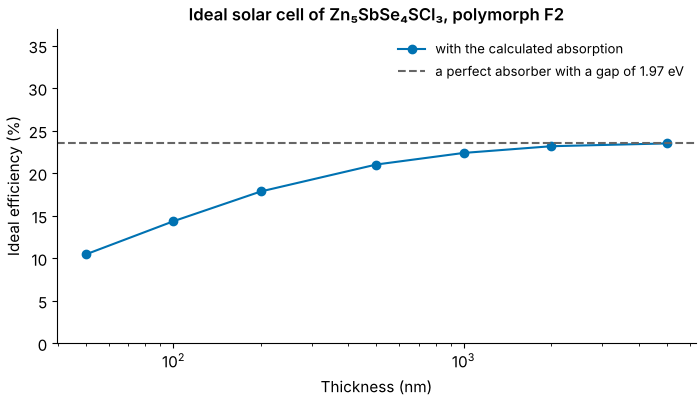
Ordering F2-1 (P1). An ideal solar cell's efficiency against the film's thickness, with two passes of the light and a perfect absorber's dark current.

#### Error bars

Each value was found again from the coarser mesh's spectrum, and with the gap raised by its own error bar. Its error bar is the root of the sum of the two changes' squares. That covers the sampling of the Brillouin zone alone, and not along a₃, where both meshes have the same count. The last column has each value with r²SCAN+rVV10's own gap, and so shows how much it hangs on the functional. Neither covers excitons, local fields or the lattice's motion.

|  | Finer mesh | Coarser mesh | Gap raised by its error bar | ± | With no shift |
| --- | --- | --- | --- | --- | --- |
| Mean electronic permittivity after the shift | 6.136 | 6.170 | 6.131 | 0.035 | 6.558 |
| Least principal permittivity | 5.658 | 5.666 | 5.654 | 0.009 | 5.994 |
| Greatest principal permittivity | 6.468 | 6.561 | 6.463 | 0.093 | 6.944 |
| Mean index at 1064 nm | 2.5501 | 2.5513 | 2.5489 | 0.0017 | 2.6776 |
| Birefringence at 1064 nm without local fields | 0.2025 | 0.2108 | 0.2020 | 0.0083 | 0.2728 |
| Energy at which absorption first reaches 1 per µm (eV) | 1.968 | 2.188 | 1.973 | 0.220 | 1.579 |
| Absorption 0.5 eV above the least direct gap (1/µm) | 6.22 | 0.70 | 6.24 | 5.52 | 5.23 |
| Absorption 1 eV above the least direct gap (1/µm) | 10.88 | 30.51 | 10.89 | 19.63 | 9.29 |
| Ideal solar efficiency of a 500 nm film (%) | 21.03 | 15.72 | 20.96 | 5.31 | 27.24 |
| Ideal solar efficiency of a 2 µm film (%) | 23.18 | 18.13 | 23.10 | 5.05 | 30.21 |
| Solar limit of a perfect absorber with the same gap (%) | 23.51 | 23.51 | 23.42 | 0.09 | 30.92 |
| Reflectance at 589 nm (%) | 20.32 | 22.86 | 20.23 | 2.54 | 23.72 |

The error bar of HSE06's gaps is the 0.0044 eV between its two meshes, and covers the mesh alone.

### Ordering F2-207 (P1)

#### Set-up

The cell has 56 atoms, and these vectors in Å, which fix the axes x, y and z and all fractional coordinates: a₁ = (5.5508, -0.0001, 0.0000); a₂ = (0.0674, 11.1661, -0.0018); a₃ = (1.2789, 1.2611, 21.5168). The ground state is that of r²SCAN+rVV10 in VASP, at 600 eV on a 3×2×1 mesh, with 504 valence electrons.

```
       N       E                     dE             d eps       ncg     rms          rms(c)
DAV:   1    -0.648469971755E+03   -0.64847E+03   -0.12143E+01  4288   0.372E+01    0.384E+00
DAV:   2    -0.648146864427E+03    0.32311E+00   -0.22793E+00  3328   0.348E+01    0.199E+00
DAV:   3    -0.648212424156E+03   -0.65560E-01   -0.15960E+00  4176   0.150E+01    0.136E+00
DAV:   4    -0.648258276610E+03   -0.45852E-01   -0.60597E-01  4176   0.939E+00    0.995E-01
DAV:   5    -0.648271392651E+03   -0.13116E-01   -0.20316E-01  3568   0.627E+00    0.458E-01
DAV:   6    -0.648276860486E+03   -0.54678E-02   -0.11966E-01  4096   0.444E+00    0.169E-01
DAV:   7    -0.648285945257E+03   -0.90848E-02   -0.98056E-02  4640   0.157E+00    0.172E-01
DAV:   8    -0.648286144647E+03   -0.19939E-03   -0.73116E-03  4576   0.755E-01    0.152E-01
DAV:   9    -0.648285829337E+03    0.31531E-03   -0.76580E-04  2976   0.567E-01    0.111E-01
DAV:  10    -0.648285032565E+03    0.79677E-03   -0.21744E-03  3840   0.898E-01    0.854E-02
DAV:  11    -0.648285079854E+03   -0.47289E-04   -0.12095E-03  3992   0.357E-01    0.755E-02
DAV:  12    -0.648285131278E+03   -0.51424E-04   -0.69651E-04  3088   0.144E-01    0.575E-02
DAV:  13    -0.648285145095E+03   -0.13817E-04   -0.96886E-05  2448   0.112E-01
   1 F= -.64828515E+03 E0= -.64828515E+03  d E =-.107961E-10
```

Its density was then held while many empty bands were found on other meshes. ε₂ is the sum of the squared dipoles of all the vertical transitions at each energy, broadened by Gaussians of 0.1 eV, since tetrahedra need too much memory in so large a cell. This treats electrons and holes as independent, so it has no excitons, no local fields and no transitions that need a phonon. These are the optical run's main settings.

```
ENCUT = 600
NBANDS = 619
ISMEAR = 0
SIGMA = 0.1
METAGGA = R2SCAN
LUSE_VDW = True
BPARAM = 11.95
CPARAM = 0.0093
ICHARG = 11
LOPTICS = True
OMEGAMAX = 120
NEDOS = 12001
CSHIFT = 1e-06
```

#### Convergence

Both meshes are moved off Γ by half a step, along each axis that has more than one point. A point that lies right on a light band's edge gives that edge too much weight. Here the edge isn't at Γ, so the mesh whose least direct gap is nearer the true one may overshoot, and the other fall short.

On the 4×1×1 mesh VASP's real part begins with the static tensor:

```
  frequency dependent      REAL DIELECTRIC FUNCTION (independent particle, no local field effects) density-density
     E(ev)        X           Y           Z
    0.000000    6.623465    6.891606    5.914255
```

On the 5×2×1 mesh VASP's real part begins with the static tensor:

```
  frequency dependent      REAL DIELECTRIC FUNCTION (independent particle, no local field effects) density-density
     E(ev)        X           Y           Z
    0.000000    6.646295    6.801547    5.904879
```

| Mesh | Distinct points | Bands | Complete to (eV) | Least direct gap (eV) | ε₁(0) along x | Along y | Along z | Mean |
| --- | --- | --- | --- | --- | --- | --- | --- | --- |
| 4×1×1 | 2 | 624 | 22.69 | 1.924 | 6.622 | 6.890 | 5.913 | 6.475 |
| 5×2×1 | 5 | 624 | 22.42 | 1.590 | 6.644 | 6.802 | 5.904 | 6.450 |

A run is complete up to its top band's lowest level, measured from the valence top. VASP rounds the number of bands up to suit its processors, so two meshes can have unlike numbers. The finer mesh is the one used from here on. As a check, the static limit was also summed directly from the dipoles at the mesh's points, as ε = 1 + (8π e²/V) Σ w r²/ΔE, where r² is the squared dipole as a mean over x, y and z, with e² = 14.400 eV Å, V = 1333.64 Å³ and w each point's weight with its spins. That gives 6.449, against 6.451 from VASP. Up to 20 eV, where both runs are complete, this sum is 6.422 on the coarser mesh and 6.397 on the finer. The table shows how this sum and the oscillator strengths build up with the transitions' energy.

| Up to (eV) | ε₁(0) so far | Electrons' worth of strength |
| --- | --- | --- |
| 2 | 1.137 | 0.38 |
| 3 | 1.905 | 5.39 |
| 4 | 2.516 | 12.56 |
| 5 | 3.364 | 29.24 |
| 6 | 4.080 | 50.13 |
| 7 | 4.723 | 76.33 |
| 8 | 5.189 | 101.51 |
| 9 | 5.531 | 125.34 |
| 10 | 5.766 | 145.73 |
| 12 | 6.086 | 182.72 |
| 14 | 6.240 | 207.41 |
| 16 | 6.318 | 224.17 |
| 18 | 6.365 | 237.41 |
| 20 | 6.397 | 248.29 |
| 22 | 6.419 | 257.69 |
| 24 | 6.432 | 264.27 |
| 26 | 6.439 | 268.61 |
| 28 | 6.442 | 271.01 |
| 30 | 6.444 | 272.13 |
| all | 6.449 | 281.23 |

A complete set of bands would give about the cell's 504 electrons, so 223 are missing, all in transitions above 22.42 eV. One electron's strength at the energy ΔE adds (4π e² ħ²/mV)/ΔE² = 1.03 eV²/ΔE² to the static permittivity. So the permittivity here is too low, by at most 223 × 1.03/22.42² = 0.46, and by less as far as those transitions lie higher.

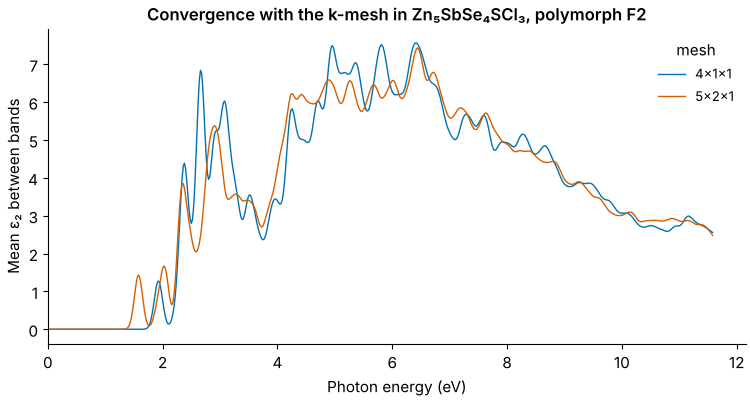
Ordering F2-207 (P1). The mean ε₂ of transitions between bands on each k-mesh, as calculated, with no shift and no further smoothing.

#### The gap

The band edges were sought on the finer mesh and in a further run at the held density, at Γ and at the band edges' own points. These are VASP's levels in eV round the gap, where the edges and the least direct gap lie.

```
 k-point     1 :      -0.3000    0.2500    0.0000
  band No.  band energies     occupation
    251       2.2368      2.00000
    252       2.7028      2.00000
    253       4.2927      0.00000
    254       4.6464      0.00000
 k-point     3 :       0.2500    0.5000    0.0000
  band No.  band energies     occupation
    251       2.1269      2.00000
    252       2.5555      2.00000
    253       4.2878      0.00000
    254       4.4956      0.00000
```

So r²SCAN+rVV10 has the valence top at (-0.3, 0.25, 0) and the conduction bottom at (0.25, 0.5, 0), and its gap is 4.2878 − 2.7028 = 1.585 eV. The least direct gap is 1.590 eV, at (-0.3, 0.25, 0).

A semilocal functional tends to make gaps too narrow, so the levels were calculated again in the hybrid HSE06. A gap needs fewer k-points than a spectrum does. It was run at 500 eV on a 3×2×1 mesh, with the band edges' own points added at no weight where the mesh lacks them. r²SCAN was run first with the same settings and no rVV10, to give the starting orbitals and a gap to compare with.

```
 k-point     4 :       0.3333    0.5000    0.0000
  band No.  band energies     occupation
    251       2.1325      2.00000
    252       2.6998      2.00000
    253       4.3434      0.00000
    254       4.5546      0.00000
 k-point     6 :       0.2500    0.5000    0.0000
  band No.  band energies     occupation
    251       2.1415      2.00000
    252       2.5726      2.00000
    253       4.3208      0.00000
    254       4.5354      0.00000
```

Its gap is 4.3208 − 2.6998 = 1.621 eV, and its least direct gap among these few points 1.644 eV. The hybrid then took these settings and cycles.

```
ENCUT = 500
NBANDS = 288
GGA = PE
LHFCALC = True
HFSCREEN = 0.20787
PRECFOCK = Fast
```

```
       N       E                     dE             d eps       ncg     rms          rms(c)
DAV:   1    -0.216208587456E+03   -0.21621E+03   -0.71965E+00  6912   0.452E+01    0.268E+00
DAV:   2    -0.216477064124E+03   -0.26848E+00   -0.27267E+00  6832   0.650E+00    0.252E+00
DAV:   3    -0.216465558726E+03    0.11505E-01   -0.15608E-01  5712   0.374E+00    0.203E+00
DAV:   4    -0.216461874535E+03    0.36842E-02   -0.50795E-02  6160   0.185E+00    0.150E+00
DAV:   5    -0.216461413618E+03    0.46092E-03   -0.79877E-03  4080   0.677E-01    0.114E+00
DAV:   6    -0.216461010928E+03    0.40269E-03   -0.19132E-03  2416   0.447E-01    0.861E-01
DAV:   7    -0.216460781536E+03    0.22939E-03   -0.11080E-03  2304   0.421E-01
   1 F= -.21646078E+03 E0= -.21646078E+03  d E =-.193205E-12
```

These are its levels at every point that was run.

```
 k-point     1 :       0.0000    0.0000    0.0000
  band No.  band energies     occupation
    251       2.0393      2.00000
    252       2.1063      2.00000
    253       4.4939      0.00000
    254       5.0768      0.00000
 k-point     2 :       0.3333    0.0000    0.0000
  band No.  band energies     occupation
    251       2.3290      2.00000
    252       2.4131      2.00000
    253       4.8769      0.00000
    254       5.1678      0.00000
 k-point     3 :       0.0000    0.5000    0.0000
  band No.  band energies     occupation
    251       2.0053      2.00000
    252       2.0368      2.00000
    253       5.0839      0.00000
    254       5.0991      0.00000
 k-point     4 :       0.3333    0.5000    0.0000
  band No.  band energies     occupation
    251       1.8293      2.00000
    252       2.4985      2.00000
    253       4.4889      0.00000
    254       4.7544      0.00000
 k-point     5 :       0.5000    0.0000    0.0000
  band No.  band energies     occupation
    251       2.1519      2.00000
    252       2.4990      2.00000
    253       4.5205      0.00000
    254       5.1437      0.00000
 k-point     6 :       0.2500    0.5000    0.0000
  band No.  band energies     occupation
    251       1.8014      2.00000
    252       2.3570      2.00000
    253       4.4676      0.00000
    254       4.7319      0.00000
```

The valence top lies at (0.5, 0, 0) and the conduction bottom at (0.25, 0.5, 0), so the gap is 4.4676 − 2.4990 = 1.969 eV. Among these points the least direct gap is 1.990 eV, at (0.333, 0.5, 0). At the same settings the hybrid thus changes the gap by +0.348 eV. Those settings, with no rVV10, a lower cutoff and fewer points, take the gap from r²SCAN+rVV10's 1.585 to 1.621 eV, which no error bar here covers. Against the gap of the spectrum's own bands, HSE06's lies 1.9686 − 1.5850 = 0.3836 eV higher. Moving all their empty levels up by that puts their least direct gap at 1.590 + 0.384 = 1.97 eV.

For an error bar both were run again on a 2×1×1 mesh. First r²SCAN, then HSE06:

```
 k-point     2 :       0.5000    0.0000    0.0000
  band No.  band energies     occupation
    251       2.3259      2.00000
    252       2.6499      2.00000
    253       4.3132      0.00000
    254       4.8956      0.00000
 k-point     3 :       0.2500    0.5000    0.0000
  band No.  band energies     occupation
    251       2.1527      2.00000
    252       2.5009      2.00000
    253       4.2760      0.00000
    254       4.4924      0.00000
```

```
 k-point     2 :       0.5000    0.0000    0.0000
  band No.  band energies     occupation
    251       2.0805      2.00000
    252       2.4336      2.00000
    253       4.4759      0.00000
    254       5.1033      0.00000
 k-point     3 :       0.2500    0.5000    0.0000
  band No.  band energies     occupation
    251       1.8109      2.00000
    252       2.3197      2.00000
    253       4.3999      0.00000
    254       4.6719      0.00000
```

Here the gaps are 4.2760 − 2.6499 = 1.626 eV and 4.3999 − 2.4336 = 1.966 eV, so the hybrid's change is +0.340 eV. HSE06's gaps on the two meshes differ by |1.9686 − 1.9663| = 0.0023 eV.

Heavy atoms' orbitals make up part of the band edges, so r²SCAN was also run with spinors and spin–orbit coupling, self-consistently on a 2×1×1 mesh with the band edges' own points added. These are the edges without the coupling, and then with it, where each level holds one electron.

```
 k-point     2 :       0.5000    0.0000    0.0000
  band No.  band energies     occupation
    251       2.3257      2.00000
    252       2.6497      2.00000
    253       4.3130      0.00000
    254       4.8955      0.00000
 k-point     3 :       0.2500    0.5000    0.0000
  band No.  band energies     occupation
    251       2.1526      2.00000
    252       2.5008      2.00000
    253       4.2758      0.00000
    254       4.4923      0.00000
```

```
 k-point     2 :       0.5000    0.0000    0.0000
  band No.  band energies     occupation
    501       2.3366      1.00000
    502       2.3366      1.00000
    503       2.6650      1.00000
    504       2.6650      1.00000
    505       4.2638      0.00000
    506       4.2638      0.00000
    507       4.8686      0.00000
    508       4.8686      0.00000
 k-point     3 :       0.2500    0.5000    0.0000
  band No.  band energies     occupation
    501       2.1465      1.00000
    502       2.1932      1.00000
    503       2.4840      1.00000
    504       2.5424      1.00000
    505       4.1755      0.00000
    506       4.3384      0.00000
    507       4.3888      0.00000
    508       4.5886      0.00000
```

The gap goes from 4.2758 − 2.6497 = 1.626 eV to 4.1755 − 2.6650 = 1.511 eV, a change of -0.116 eV. Added to HSE06's gap, that gives 1.85 eV. The spectrum below leaves the coupling out.

#### Which transitions are allowed

A transition's oscillator strength along an axis is f = ΔE |r|² / (ħ²/2m), with r the dipole between its two states, read from VASP's file WAVEDER. It is added up over degenerate levels, for one spin. ħ²/2m is 3.810 eV Å². Here and below, physical constants are CODATA's. V1 is the highest filled band and C1 the lowest empty one. Here a transition counts as allowed if f reaches 0.05 along some axis, as forbidden if it stays under 0.001, and as weak in between. These are the lowest at the points of the further run, among those from at most the 11 highest filled bands to at most the 7 lowest empty ones, with r²SCAN+rVV10's own energies.

At (-0.3, 0.25, 0):

| ΔE (eV) | From | To | r² along x, y, z (Å²) | f along x | f along y | f along z | Kind |
| --- | --- | --- | --- | --- | --- | --- | --- |
| 1.590 | V1 (Se p 67% and Sb s 17%) | C1 (Sb p 48%, Se p 21% and Se s 11%) | 0.5288, 3.5289, 0.4123 | 0.2207 | 1.4726 | 0.1721 | allowed |
| 1.944 | V1 (Se p 67% and Sb s 17%) | C2 (Sb p 47% and Se p 35%) | 0.0029, 0.0069, 0.0005 | 0.0015 | 0.0035 | 0.0002 | weak |
| 2.056 | V2 (Se p 70% and Sb p 13%) | C1 (Sb p 48%, Se p 21% and Se s 11%) | 0.0061, 0.0001, 0.0002 | 0.0033 | 0.0001 | 0.0001 | weak |
| 2.224 | V3 (Se p 76%) | C1 (Sb p 48%, Se p 21% and Se s 11%) | 0.0059, 0.0114, 0.0015 | 0.0035 | 0.0066 | 0.0009 | weak |
| 2.352 | V4 (Se p 68%) | C1 (Sb p 48%, Se p 21% and Se s 11%) | 0.0031, 0.0518, 0.0803 | 0.0019 | 0.0320 | 0.0496 | weak |
| 2.402 | V1 (Se p 67% and Sb s 17%) | C3 (Sb p 46% and Se p 22%) | 0.0055, 0.0105, 0.0019 | 0.0034 | 0.0066 | 0.0012 | weak |
| 2.410 | V2 (Se p 70% and Sb p 13%) | C2 (Sb p 47% and Se p 35%) | 0.0008, 0.0006, 0.0004 | 0.0005 | 0.0004 | 0.0003 | forbidden |
| 2.430 | V5 (Se p 67% and Zn d 12%) | C1 (Sb p 48%, Se p 21% and Se s 11%) | 0.1234, 0.1726, 0.0949 | 0.0787 | 0.1101 | 0.0605 | allowed |
| 2.454 | V1 (Se p 67% and Sb s 17%) | C4 (Sb p 48% and Se p 18%) | 0.0107, 0.0046, 0.0056 | 0.0069 | 0.0030 | 0.0036 | weak |
| 2.505 | V6 (Se p 70% and Zn d 12%) | C1 (Sb p 48%, Se p 21% and Se s 11%) | 0.0922, 0.0332, 0.1228 | 0.0606 | 0.0218 | 0.0808 | allowed |
| 2.512 | V7 (Se p 69% and Zn d 12%) | C1 (Sb p 48%, Se p 21% and Se s 11%) | 0.0746, 0.0847, 0.1889 | 0.0492 | 0.0558 | 0.1245 | allowed |
| 2.577 | V3 (Se p 76%) | C2 (Sb p 47% and Se p 35%) | 0.0045, 0.0114, 0.0000 | 0.0030 | 0.0077 | 0.0000 | weak |

At (0.5, 0, 0):

| ΔE (eV) | From | To | r² along x, y, z (Å²) | f along x | f along y | f along z | Kind |
| --- | --- | --- | --- | --- | --- | --- | --- |
| 1.697 | V1 (Se p 65% and Sb s 18%) | C1 (Sb p 45%, Se p 22% and Se s 12%) | 0.7536, 0.7321, 0.1641 | 0.3357 | 0.3261 | 0.0731 | allowed |
| 2.003 | V2 (Se p 70%, Sb s 13% and Sb p 12%) | C1 (Sb p 45%, Se p 22% and Se s 12%) | 0.0001, 0.0006, 0.0004 | 0.0000 | 0.0003 | 0.0002 | forbidden |
| 2.052 | V3 (Se p 64%, Sb s 13% and Sb p 13%) | C1 (Sb p 45%, Se p 22% and Se s 12%) | 0.0095, 0.0003, 0.0006 | 0.0051 | 0.0002 | 0.0003 | weak |
| 2.272 | V1 (Se p 65% and Sb s 18%) | C2 (Se p 37%, Sb p 34% and Se s 11%) | 0.0040, 0.0002, 0.0011 | 0.0024 | 0.0001 | 0.0007 | weak |
| 2.396 | V4 (Se p 92%) | C1 (Sb p 45%, Se p 22% and Se s 12%) | 0.0025, 0.0024, 0.0036 | 0.0016 | 0.0015 | 0.0023 | weak |
| 2.435 | V1 (Se p 65% and Sb s 18%) | C3 (Sb p 66% and Se p 24%) | 1.5269, 1.4761, 0.0007 | 0.9760 | 0.9435 | 0.0005 | allowed |
| 2.503 | V5 (Se p 68% and Sb p 11%) | C1 (Sb p 45%, Se p 22% and Se s 12%) | 0.0056, 0.0224, 0.4569 | 0.0037 | 0.0147 | 0.3001 | allowed |
| 2.506 | V1 (Se p 65% and Sb s 18%) | C4 (Sb p 48% and Se p 34%) | 0.0636, 0.0664, 0.0004 | 0.0418 | 0.0437 | 0.0003 | weak |
| 2.528 | V1 (Se p 65% and Sb s 18%) | C5 (Sb p 50% and Se p 33%) | 0.3403, 0.2255, 0.0018 | 0.2258 | 0.1497 | 0.0012 | allowed |
| 2.578 | V2 (Se p 70%, Sb s 13% and Sb p 12%) | C2 (Se p 37%, Sb p 34% and Se s 11%) | 0.0095, 0.0011, 0.0000 | 0.0064 | 0.0007 | 0.0000 | weak |
| 2.598 | V6 (Se p 72% and Sb p 10%) | C1 (Sb p 45%, Se p 22% and Se s 12%) | 0.0872, 0.0286, 0.0481 | 0.0595 | 0.0195 | 0.0328 | allowed |
| 2.603 | V7 (Se p 77%) | C1 (Sb p 45%, Se p 22% and Se s 12%) | 0.0188, 0.0407, 0.2961 | 0.0129 | 0.0278 | 0.2023 | allowed |

At (0.25, 0.5, 0):

| ΔE (eV) | From | To | r² along x, y, z (Å²) | f along x | f along y | f along z | Kind |
| --- | --- | --- | --- | --- | --- | --- | --- |
| 1.732 | V1 (Se p 67% and Sb s 15%) | C1 (Sb p 48% and Se p 23%) | 1.0461, 1.0143, 0.3115 | 0.4756 | 0.4612 | 0.1416 | allowed |
| 1.940 | V1 (Se p 67% and Sb s 15%) | C2 (Sb p 49% and Se p 33%) | 0.0088, 0.0086, 0.0012 | 0.0045 | 0.0044 | 0.0006 | weak |
| 2.161 | V2 (Se p 79%) | C1 (Sb p 48% and Se p 23%) | 0.0075, 0.0026, 0.0074 | 0.0043 | 0.0015 | 0.0042 | weak |
| 2.252 | V3 (Se p 67% and Zn d 16%) | C1 (Sb p 48% and Se p 23%) | 0.2105, 0.2037, 0.0000 | 0.1244 | 0.1204 | 0.0000 | allowed |
| 2.349 | V4 (Se p 75%) | C1 (Sb p 48% and Se p 23%) | 0.0187, 0.0687, 0.1232 | 0.0115 | 0.0424 | 0.0760 | allowed |
| 2.369 | V2 (Se p 79%) | C2 (Sb p 49% and Se p 33%) | 0.0004, 0.0046, 0.0024 | 0.0003 | 0.0028 | 0.0015 | weak |
| 2.390 | V1 (Se p 67% and Sb s 15%) | C3 (Sb p 42%, Se p 19%, Se s 12% and Zn s 10%) | 0.0004, 0.0061, 0.0047 | 0.0002 | 0.0038 | 0.0029 | weak |
| 2.439 | V5 (Se p 69%) | C1 (Sb p 48% and Se p 23%) | 0.0962, 0.0607, 0.1795 | 0.0616 | 0.0389 | 0.1149 | allowed |
| 2.460 | V3 (Se p 67% and Zn d 16%) | C2 (Sb p 49% and Se p 33%) | 0.0019, 0.0014, 0.0064 | 0.0012 | 0.0009 | 0.0041 | weak |
| 2.483 | V6 (Se p 69% and Zn d 12%) | C1 (Sb p 48% and Se p 23%) | 0.0013, 0.0101, 0.0552 | 0.0008 | 0.0066 | 0.0360 | weak |
| 2.554 | V7 (Se p 78%) | C1 (Sb p 48% and Se p 23%) | 0.0026, 0.0052, 0.0127 | 0.0017 | 0.0035 | 0.0085 | weak |
| 2.556 | V4 (Se p 75%) | C2 (Sb p 49% and Se p 33%) | 0.0015, 0.0019, 0.0066 | 0.0010 | 0.0013 | 0.0044 | weak |

At Γ:

| ΔE (eV) | From | To | r² along x, y, z (Å²) | f along x | f along y | f along z | Kind |
| --- | --- | --- | --- | --- | --- | --- | --- |
| 1.974 | V1 (Se p 70%, Sb s 12% and Sb p 12%) | C1 (Sb p 44%, Se p 21% and Se s 13%) | 0.0708, 0.0145, 0.0243 | 0.0367 | 0.0075 | 0.0126 | weak |
| 2.027 | V2 (Se p 66%, Sb p 12% and Sb s 11%) | C1 (Sb p 44%, Se p 21% and Se s 13%) | 0.1841, 0.3343, 0.0325 | 0.0979 | 0.1778 | 0.0173 | allowed |
| 2.117 | V3 (Se p 65% and Zn d 18%) | C1 (Sb p 44%, Se p 21% and Se s 13%) | 0.9012, 0.2869, 0.0075 | 0.5009 | 0.1594 | 0.0042 | allowed |
| 2.153 | V4 (Se p 66% and Zn d 14%) | C1 (Sb p 44%, Se p 21% and Se s 13%) | 0.9889, 1.5774, 0.2334 | 0.5588 | 0.8913 | 0.1319 | allowed |
| 2.282 | V5 (Se p 68% and Zn d 14%) | C1 (Sb p 44%, Se p 21% and Se s 13%) | 0.1696, 0.1531, 0.8726 | 0.1016 | 0.0917 | 0.5226 | allowed |
| 2.493 | V1 (Se p 70%, Sb s 12% and Sb p 12%) | C2 (Zn s 42%, Se s 20% and Sb p 11%) | 0.0253, 0.0002, 0.0719 | 0.0166 | 0.0001 | 0.0470 | weak |
| 2.545 | V2 (Se p 66%, Sb p 12% and Sb s 11%) | C2 (Zn s 42%, Se s 20% and Sb p 11%) | 0.0000, 0.1278, 0.0670 | 0.0000 | 0.0854 | 0.0448 | allowed |
| 2.611 | V6 (Se p 79%) | C1 (Sb p 44%, Se p 21% and Se s 13%) | 0.0003, 0.0006, 0.0001 | 0.0002 | 0.0004 | 0.0001 | forbidden |
| 2.636 | V3 (Se p 65% and Zn d 18%) | C2 (Zn s 42%, Se s 20% and Sb p 11%) | 2.1490, 1.4246, 0.0158 | 1.4867 | 0.9855 | 0.0109 | allowed |
| 2.655 | V7 (Se p 68% and Zn d 12%) | C1 (Sb p 44%, Se p 21% and Se s 13%) | 0.0244, 0.0007, 0.0097 | 0.0170 | 0.0005 | 0.0067 | weak |
| 2.671 | V4 (Se p 66% and Zn d 14%) | C2 (Zn s 42%, Se s 20% and Sb p 11%) | 0.3223, 0.9026, 0.4227 | 0.2260 | 0.6328 | 0.2964 | allowed |
| 2.676 | V8 (Se p 70%) | C1 (Sb p 44%, Se p 21% and Se s 13%) | 0.0064, 0.0368, 0.0219 | 0.0045 | 0.0258 | 0.0154 | weak |

The lowest transition, at (-0.3, 0.25, 0), goes from Se p 67% and Sb s 17% to Sb p 48%, Se p 21% and Se s 11%. It is allowed, with f = 1.473 along y.

#### The spectrum

These are rows of VASP's imaginary part, every 0.1 eV and then every 0.5, on the 5×2×1 mesh, from just under the gap, before any shift.

```
  frequency dependent IMAGINARY DIELECTRIC FUNCTION (independent particle, no local field effects) density-density
     E(ev)      X         Y         Z
    1.300000    0.000115    0.000770    0.000090
    1.400000    0.013877    0.092607    0.010820
    1.500000    0.226751    1.513198    0.176802
    1.600000    0.503127    3.357418    0.392286
    1.700000    0.157365    1.013748    0.119768
    1.800000    0.224442    0.118003    0.059938
    1.900000    1.676674    0.390078    0.309424
    2.000000    4.181773    0.436867    0.463065
    2.100000    2.473252    0.277021    0.232865
    2.200000    0.533695    1.714797    0.232605
    2.300000    2.385364    6.663710    1.033868
    2.400000    3.918519    5.423369    1.245310
    2.500000    3.515634    2.637760    1.217055
    2.600000    3.514670    1.651089    1.258762
    2.700000    3.308212    3.928178    1.506406
    2.800000    4.911615    7.833482    1.530419
    2.900000    7.243068    7.203935    1.884736
    3.000000    5.992816    5.556053    2.831733
    3.100000    3.998070    3.786250    2.979045
    3.200000    4.185327    2.963522    3.408807
    3.300000    3.884925    3.200962    3.508324
    3.400000    3.275042    3.391918    3.403843
    3.500000    3.818271    3.088820    3.327725
    3.600000    3.862418    2.896950    2.897067
    3.700000    3.088607    2.794280    2.286003
    3.800000    3.001527    2.887554    2.917229
    3.900000    3.419300    3.542790    3.646525
    4.000000    4.893643    4.516601    3.480306
    4.100000    5.434595    5.111699    4.248290
    4.200000    5.382023    6.014922    6.339448
    4.300000    5.598612    6.573203    6.467545
    4.400000    6.362343    6.467901    6.030273
    4.500000    6.015696    6.260450    5.802390
    4.600000    5.583280    6.279465    5.784774
    4.700000    5.981496    6.356904    5.694313
    4.800000    6.378350    6.551328    6.192184
    4.900000    6.509513    6.403154    6.784483
    5.000000    5.867187    5.534202    7.583958
    5.100000    5.313921    4.933314    7.671614
    5.200000    5.459064    5.326166    8.217847
    5.300000    5.741756    5.870956    7.830059
    5.400000    5.499627    5.712956    6.712045
    5.500000    5.478278    5.575956    6.347286
    5.600000    6.073133    6.262326    6.398320
    5.700000    6.225294    6.632817    6.397340
    5.800000    6.204850    6.508122    5.653649
    5.900000    6.571959    6.895475    5.376781
    6.000000    6.636268    6.980437    6.059958
    6.100000    6.339187    6.273884    6.237804
    6.200000    5.884628    6.153293    6.362680
    6.300000    6.051874    6.562109    7.218067
    6.400000    7.055849    7.281462    7.520059
    6.500000    7.444602    7.034944    7.144310
    6.600000    6.669100    6.523029    6.684480
    6.700000    6.410789    6.930654    7.002344
    6.800000    6.010679    6.367032    7.020994
    6.900000    5.655150    5.988340    6.169795
    7.000000    5.586679    5.725774    5.366932
    7.100000    5.600975    5.704266    5.812893
    7.200000    5.653143    5.797424    6.101726
    7.300000    5.914351    5.827239    5.307609
    7.400000    5.532109    5.677861    4.919150
    7.500000    5.424169    5.522255    5.097405
    7.600000    5.796784    6.098600    5.081257
    7.700000    5.830233    6.136435    4.716740
    7.800000    5.694253    5.319116    4.632585
    7.900000    5.492307    4.743230    4.707234
    8.000000    5.300633    4.542522    4.796000
    8.100000    5.021018    4.576852    4.642947
    8.200000    4.846374    4.763545    4.531177
    8.300000    4.568117    4.842101    4.667907
    8.400000    4.446811    5.022410    4.636841
    8.500000    4.367478    4.893117    4.428663
    8.600000    4.250337    4.666635    4.417217
    8.700000    4.056259    4.550888    4.622362
    8.800000    4.042554    4.558599    4.734858
    8.900000    4.013591    4.308319    4.561893
    9.000000    3.830675    3.926769    4.120788
    9.100000    3.804134    3.738659    3.952029
    9.200000    3.896996    3.782516    3.929613
    9.300000    3.915881    3.876260    3.819345
    9.400000    3.853218    3.645626    3.578987
    9.500000    3.745608    3.363267    3.421081
    9.600000    3.675646    3.452182    3.257779
    9.700000    3.335126    3.383295    3.117368
    9.800000    2.953395    3.256006    3.062789
    9.900000    2.944670    3.012367    3.080724
   10.000000    3.038933    2.879966    3.119140
   10.100000    3.049316    3.002384    3.218998
   10.200000    2.916226    3.087949    3.154059
   10.300000    2.814417    2.912017    2.842275
   10.400000    2.861825    2.845403    2.874194
   10.500000    2.850691    2.818151    2.934484
   10.600000    2.791845    2.808370    3.000952
   10.700000    2.718634    2.818446    3.046944
   10.800000    2.777266    2.853662    3.065896
   10.900000    2.922880    2.841498    2.992025
   11.000000    2.892280    2.832771    2.863599
   11.100000    2.865919    2.839657    2.869554
   11.200000    2.846224    2.802599    2.909876
   11.300000    2.737638    2.755223    2.846164
   11.400000    2.672086    2.767931    2.828022
   11.500000    2.557730    2.674270    2.701504
   12.000000    2.031888    2.088527    2.058452
   12.500000    1.777722    1.721848    1.855911
   13.000000    1.522491    1.502711    1.563732
   13.500000    1.418104    1.230446    1.341079
   14.000000    1.136331    1.092316    1.253414
   14.500000    0.931675    0.895851    1.052424
   15.000000    0.852590    0.876942    0.974296
   15.500000    0.817816    0.795172    0.848441
   16.000000    0.739690    0.754803    0.799057
   16.500000    0.698530    0.676120    0.686837
   17.000000    0.651910    0.624023    0.612442
   17.500000    0.588513    0.599670    0.565901
   18.000000    0.543470    0.534971    0.535288
   18.500000    0.503210    0.480590    0.466397
   19.000000    0.456307    0.456139    0.429731
   19.500000    0.460678    0.445519    0.422578
   20.000000    0.424047    0.423100    0.414189
   20.500000    0.424499    0.410383    0.408140
   21.000000    0.357275    0.349533    0.357072
   21.500000    0.336784    0.322830    0.341905
   22.000000    0.299644    0.289965    0.288780
```

Every transition under 30 eV was moved up by the 0.384 eV that brings the gap to HSE06's, with its dipole kept, and ε₁ was found again. That takes the mean static permittivity from 6.45 to 6.05, with principal values from 5.57 to 6.39.

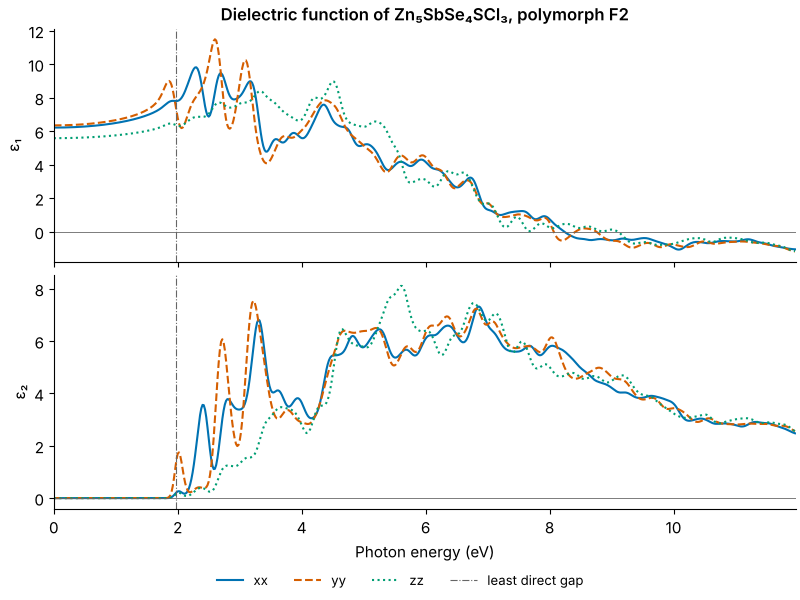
Ordering F2-207 (P1). The real (top) and imaginary (bottom) diagonal parts of the dielectric tensor from independent transitions in r²SCAN+rVV10, moved up by 0.38 eV to HSE06's gap, smoothed by 0.05 eV.

The table gives the tensor that results, in the axes above, each value as a mean over 0.02 eV. The complex index is n + ik = √ε, the absorption coefficient is α = 4πk/λ, and the reflectance face on is |(√ε − 1)/(√ε + 1)|². In the table n, k and α are those of the mean of the tensor's diagonal, and R is the mean over its three principal polarisations.

| Energy (eV) | ε₁ xx | ε₁ yy | ε₁ zz | ε₁ xy | ε₁ xz | ε₁ yz | ε₂ xx | ε₂ yy | ε₂ zz | ε₂ xy | ε₂ xz | ε₂ yz | n | k | α (1/µm) | R (%) |
| --- | --- | --- | --- | --- | --- | --- | --- | --- | --- | --- | --- | --- | --- | --- | --- | --- |
| 0.0 | 6.21 | 6.35 | 5.58 | -0.09 | -0.05 | -0.05 | 0.00 | 0.00 | 0.00 | 0.00 | 0.00 | 0.00 | 2.459 | 0.000 | 0.00 | 17.8 |
| 0.5 | 6.28 | 6.42 | 5.62 | -0.09 | -0.05 | -0.06 | 0.00 | 0.00 | 0.00 | 0.00 | 0.00 | 0.00 | 2.471 | 0.000 | 0.00 | 17.9 |
| 1.0 | 6.49 | 6.66 | 5.75 | -0.08 | -0.06 | -0.07 | 0.00 | 0.00 | 0.00 | 0.00 | 0.00 | 0.00 | 2.510 | 0.000 | 0.00 | 18.5 |
| 1.1 | 6.55 | 6.74 | 5.79 | -0.08 | -0.07 | -0.07 | 0.00 | 0.00 | 0.00 | 0.00 | 0.00 | 0.00 | 2.522 | 0.000 | 0.00 | 18.6 |
| 1.2 | 6.63 | 6.83 | 5.83 | -0.08 | -0.07 | -0.08 | 0.00 | 0.00 | 0.00 | 0.00 | 0.00 | 0.00 | 2.536 | 0.000 | 0.00 | 18.8 |
| 1.3 | 6.72 | 6.94 | 5.89 | -0.07 | -0.08 | -0.09 | 0.00 | 0.00 | 0.00 | 0.00 | 0.00 | 0.00 | 2.552 | 0.000 | 0.00 | 19.1 |
| 1.4 | 6.82 | 7.08 | 5.94 | -0.05 | -0.09 | -0.10 | 0.00 | 0.00 | 0.00 | 0.00 | 0.00 | 0.00 | 2.572 | 0.000 | 0.00 | 19.3 |
| 1.5 | 6.94 | 7.25 | 6.01 | -0.03 | -0.10 | -0.11 | 0.00 | 0.00 | 0.00 | 0.00 | 0.00 | 0.00 | 2.595 | 0.000 | 0.00 | 19.6 |
| 1.6 | 7.09 | 7.49 | 6.09 | 0.00 | -0.12 | -0.13 | 0.00 | 0.00 | 0.00 | 0.00 | 0.00 | 0.00 | 2.625 | 0.000 | 0.00 | 20.0 |
| 1.7 | 7.28 | 7.87 | 6.20 | 0.08 | -0.15 | -0.17 | 0.00 | 0.00 | 0.00 | 0.00 | 0.00 | 0.00 | 2.668 | 0.000 | 0.00 | 20.6 |
| 1.8 | 7.58 | 8.72 | 6.37 | 0.32 | -0.23 | -0.27 | 0.00 | 0.00 | 0.00 | 0.00 | 0.00 | 0.00 | 2.749 | 0.000 | 0.00 | 21.6 |
| 1.9 | 7.87 | 9.25 | 6.51 | 0.44 | -0.28 | -0.33 | 0.00 | 0.00 | 0.00 | 0.00 | 0.00 | 0.00 | 2.806 | 0.000 | 0.00 | 22.3 |
| 2.0 | 7.73 | 6.39 | 6.27 | -0.68 | -0.04 | 0.04 | 0.44 | 2.96 | 0.35 | 1.07 | -0.27 | -0.37 | 2.618 | 0.239 | 4.84 | 21.1 |
| 2.1 | 8.16 | 6.17 | 6.38 | -0.85 | -0.07 | 0.05 | 0.10 | 0.54 | 0.07 | 0.20 | -0.05 | -0.07 | 2.628 | 0.045 | 0.95 | 20.0 |
| 2.2 | 9.23 | 7.47 | 6.73 | -0.50 | -0.31 | -0.15 | 0.36 | 0.14 | 0.09 | 0.19 | -0.13 | -0.09 | 2.795 | 0.035 | 0.79 | 22.2 |
| 2.3 | 10.11 | 8.09 | 6.88 | -0.86 | -0.32 | -0.09 | 1.91 | 0.43 | 0.34 | 0.43 | -0.50 | -0.28 | 2.896 | 0.154 | 3.59 | 23.6 |
| 2.4 | 8.54 | 8.58 | 6.83 | -1.12 | 0.09 | 0.03 | 4.15 | 0.39 | 0.43 | -0.19 | -0.72 | -0.18 | 2.841 | 0.292 | 7.10 | 23.7 |
| 2.5 | 6.26 | 9.90 | 6.97 | -0.85 | 0.45 | -0.14 | 2.19 | 0.35 | 0.21 | -0.24 | -0.34 | -0.07 | 2.781 | 0.165 | 4.17 | 22.3 |
| 2.6 | 8.43 | 12.16 | 7.62 | -1.45 | 0.19 | -0.45 | 0.64 | 2.69 | 0.34 | -0.46 | -0.11 | -0.39 | 3.073 | 0.199 | 5.25 | 25.6 |
| 2.7 | 9.88 | 9.38 | 7.74 | -1.02 | 0.09 | -0.02 | 2.79 | 6.88 | 1.11 | -2.25 | -0.30 | -0.98 | 3.057 | 0.588 | 16.09 | 27.5 |
| 2.8 | 8.32 | 5.85 | 7.40 | 1.51 | 0.22 | 0.52 | 4.01 | 4.72 | 1.26 | -1.55 | -0.52 | -0.85 | 2.749 | 0.606 | 17.19 | 25.1 |
| 2.9 | 7.81 | 6.41 | 7.40 | 0.63 | 0.79 | 1.05 | 3.42 | 2.34 | 1.20 | 0.28 | -0.52 | -0.64 | 2.718 | 0.427 | 12.55 | 22.5 |
| 3.0 | 8.02 | 8.94 | 7.69 | 0.08 | 0.96 | 1.27 | 3.39 | 1.72 | 1.29 | -0.29 | 0.16 | 0.11 | 2.890 | 0.369 | 11.20 | 24.2 |
| 3.1 | 8.67 | 10.90 | 7.69 | 0.43 | 0.67 | 0.99 | 3.52 | 4.84 | 1.59 | -0.42 | 0.45 | 0.67 | 3.063 | 0.541 | 17.00 | 26.8 |
| 3.2 | 9.25 | 7.89 | 7.85 | 0.60 | 0.38 | 0.45 | 5.23 | 8.10 | 1.50 | 0.18 | 0.76 | 1.14 | 3.001 | 0.823 | 26.70 | 28.5 |
| 3.3 | 7.00 | 4.96 | 8.46 | -0.07 | -0.30 | -0.47 | 7.37 | 6.76 | 1.96 | -0.10 | 0.52 | 0.84 | 2.782 | 0.964 | 32.24 | 28.4 |
| 3.4 | 4.46 | 3.98 | 8.24 | 1.13 | 0.07 | -0.24 | 5.57 | 5.17 | 2.92 | -0.20 | -0.15 | -0.01 | 2.525 | 0.902 | 31.10 | 25.3 |
| 3.5 | 5.19 | 4.24 | 7.85 | 0.75 | 0.48 | 0.12 | 3.85 | 3.57 | 3.05 | 1.31 | 0.35 | 0.40 | 2.499 | 0.698 | 24.77 | 21.4 |
| 3.6 | 5.64 | 5.16 | 7.59 | -0.28 | 0.13 | -0.37 | 4.22 | 2.90 | 3.44 | 1.37 | 0.66 | 0.31 | 2.569 | 0.685 | 25.00 | 22.5 |
| 3.7 | 5.17 | 5.80 | 7.15 | -0.96 | -0.23 | -0.03 | 3.86 | 3.27 | 3.49 | 1.19 | 0.60 | -0.08 | 2.553 | 0.693 | 26.00 | 22.8 |
| 3.8 | 5.77 | 5.60 | 6.95 | -1.56 | -0.32 | 0.08 | 3.36 | 3.41 | 3.40 | 0.47 | 0.32 | 0.44 | 2.558 | 0.662 | 25.51 | 22.3 |
| 3.9 | 5.95 | 5.64 | 6.66 | -1.25 | -0.26 | -0.45 | 3.86 | 3.02 | 3.29 | -0.35 | 0.31 | 0.34 | 2.555 | 0.664 | 26.24 | 21.8 |
| 4.0 | 5.48 | 6.07 | 6.58 | -0.84 | -0.48 | -0.46 | 3.73 | 2.91 | 2.80 | -0.37 | 0.29 | -0.12 | 2.535 | 0.620 | 25.15 | 21.3 |
| 4.1 | 5.83 | 6.45 | 7.37 | -0.63 | -0.58 | -0.04 | 3.03 | 2.78 | 2.31 | -0.38 | -0.11 | -0.33 | 2.611 | 0.519 | 21.55 | 21.5 |
| 4.2 | 6.59 | 7.16 | 8.14 | -0.60 | -0.26 | 0.21 | 3.05 | 3.00 | 3.15 | 0.08 | -0.41 | 0.03 | 2.758 | 0.556 | 23.68 | 23.5 |
| 4.3 | 7.50 | 7.71 | 7.83 | -1.57 | 0.23 | 0.09 | 3.53 | 3.61 | 3.59 | 0.14 | -0.27 | 0.19 | 2.842 | 0.629 | 27.42 | 25.0 |
| 4.4 | 7.61 | 7.90 | 8.27 | -1.93 | 0.16 | -0.05 | 5.08 | 4.59 | 3.49 | -1.27 | 0.21 | 0.41 | 2.914 | 0.752 | 33.55 | 26.3 |
| 4.5 | 6.55 | 7.64 | 9.21 | -0.86 | -0.06 | -0.56 | 5.49 | 5.33 | 4.59 | -1.97 | 0.16 | 0.27 | 2.927 | 0.878 | 40.02 | 27.6 |
| 4.6 | 6.31 | 7.17 | 8.30 | -0.06 | -0.04 | -0.33 | 5.48 | 6.25 | 6.56 | -1.82 | 0.26 | -0.40 | 2.893 | 1.054 | 49.14 | 28.8 |
| 4.7 | 6.28 | 6.20 | 6.71 | 0.23 | -0.30 | 0.29 | 5.56 | 6.41 | 6.31 | -1.24 | 0.28 | -0.06 | 2.759 | 1.104 | 52.59 | 28.2 |
| 4.8 | 5.84 | 5.75 | 6.43 | 0.03 | -0.36 | -0.08 | 6.35 | 6.32 | 5.93 | -1.25 | 0.09 | 0.42 | 2.705 | 1.146 | 55.74 | 28.1 |
| 4.9 | 5.02 | 5.49 | 6.36 | 0.31 | -0.38 | -0.42 | 5.94 | 6.32 | 5.81 | -1.39 | 0.07 | 0.23 | 2.633 | 1.144 | 56.84 | 27.5 |
| 5.0 | 5.21 | 5.13 | 6.20 | 0.67 | -0.51 | -0.50 | 5.69 | 6.39 | 5.79 | -1.42 | -0.10 | 0.01 | 2.611 | 1.141 | 57.81 | 27.4 |
| 5.1 | 5.22 | 4.85 | 6.44 | 1.17 | -0.40 | -0.49 | 6.06 | 6.39 | 5.74 | -1.01 | -0.39 | -0.18 | 2.616 | 1.158 | 59.88 | 27.9 |
| 5.2 | 4.82 | 4.44 | 6.63 | 1.17 | -0.14 | -0.46 | 6.40 | 6.55 | 6.32 | -0.43 | -0.48 | -0.46 | 2.610 | 1.230 | 64.85 | 28.6 |
| 5.3 | 4.05 | 3.68 | 6.43 | 0.90 | 0.11 | 0.04 | 6.50 | 6.31 | 6.91 | -0.13 | -0.41 | -0.63 | 2.532 | 1.299 | 69.76 | 28.8 |
| 5.4 | 3.55 | 3.46 | 5.82 | 0.78 | 0.27 | 0.24 | 5.72 | 5.36 | 7.71 | 0.01 | -0.21 | -0.20 | 2.436 | 1.286 | 70.40 | 27.6 |
| 5.5 | 3.98 | 4.23 | 5.07 | 0.55 | 0.18 | 0.03 | 5.29 | 4.95 | 7.67 | 0.23 | 0.15 | -0.06 | 2.435 | 1.225 | 68.31 | 26.5 |
| 5.6 | 4.25 | 4.65 | 4.38 | 0.22 | -0.23 | -0.01 | 5.53 | 5.48 | 8.30 | 0.29 | -0.01 | -0.25 | 2.473 | 1.301 | 73.87 | 27.9 |
| 5.7 | 3.98 | 4.29 | 2.88 | -0.14 | 0.13 | 0.30 | 5.74 | 5.90 | 7.60 | 0.28 | -0.30 | -0.15 | 2.359 | 1.359 | 78.53 | 28.3 |
| 5.8 | 3.89 | 4.05 | 2.96 | -0.67 | 0.26 | 0.16 | 5.40 | 5.58 | 6.58 | -0.08 | 0.12 | 0.22 | 2.294 | 1.276 | 75.00 | 26.6 |
| 5.9 | 4.37 | 4.56 | 3.14 | -0.73 | 0.00 | -0.15 | 5.57 | 5.62 | 6.37 | -0.94 | 0.22 | 0.20 | 2.358 | 1.241 | 74.20 | 26.4 |
| 6.0 | 4.20 | 4.54 | 3.17 | 0.00 | -0.06 | -0.21 | 6.17 | 6.38 | 6.40 | -1.65 | 0.22 | -0.04 | 2.390 | 1.321 | 80.36 | 27.7 |
| 6.1 | 3.75 | 3.90 | 2.69 | 1.03 | -0.31 | -0.10 | 6.22 | 6.65 | 6.31 | -1.37 | 0.30 | -0.04 | 2.314 | 1.382 | 85.43 | 28.6 |
| 6.2 | 3.75 | 3.75 | 2.71 | 1.24 | -0.52 | -0.18 | 6.26 | 6.52 | 5.54 | -0.66 | 0.04 | 0.02 | 2.280 | 1.340 | 84.18 | 27.8 |
| 6.3 | 3.44 | 3.52 | 3.50 | 1.14 | -0.56 | -0.35 | 6.58 | 6.93 | 5.42 | -0.13 | -0.19 | -0.08 | 2.312 | 1.364 | 87.12 | 28.2 |
| 6.4 | 2.96 | 2.72 | 3.65 | 0.55 | -0.46 | -0.28 | 6.62 | 6.94 | 6.17 | 0.04 | -0.54 | -0.41 | 2.278 | 1.443 | 93.59 | 29.0 |
| 6.5 | 2.56 | 2.55 | 3.33 | 0.33 | -0.06 | 0.05 | 6.24 | 6.17 | 6.20 | -0.51 | -0.70 | -0.39 | 2.194 | 1.414 | 93.15 | 28.0 |
| 6.6 | 2.80 | 3.02 | 3.61 | 0.96 | 0.24 | 0.09 | 5.87 | 6.20 | 6.47 | -0.95 | -0.44 | -0.20 | 2.245 | 1.376 | 92.07 | 28.0 |
| 6.7 | 3.31 | 3.13 | 3.27 | 1.69 | 0.19 | -0.03 | 6.17 | 6.67 | 7.32 | -0.33 | -0.29 | -0.13 | 2.312 | 1.453 | 98.67 | 29.9 |
| 6.8 | 3.02 | 2.50 | 2.25 | 1.44 | 0.20 | -0.09 | 7.24 | 7.40 | 7.52 | 0.52 | -0.16 | -0.27 | 2.283 | 1.618 | 111.53 | 32.2 |
| 6.9 | 1.68 | 1.51 | 1.62 | 0.82 | 0.08 | 0.04 | 7.34 | 6.87 | 7.02 | 0.57 | -0.17 | -0.32 | 2.104 | 1.681 | 117.54 | 32.6 |
| 7.0 | 1.28 | 1.82 | 1.72 | 0.92 | 0.11 | -0.02 | 6.53 | 6.55 | 6.65 | 0.52 | -0.21 | -0.33 | 2.047 | 1.607 | 114.00 | 31.2 |
| 7.1 | 1.19 | 1.30 | 1.50 | 0.45 | 0.19 | 0.28 | 6.38 | 6.86 | 7.12 | 0.89 | -0.26 | -0.58 | 2.031 | 1.671 | 120.27 | 32.1 |
| 7.2 | 0.94 | 0.85 | 0.55 | 0.06 | 0.31 | 0.59 | 5.95 | 6.30 | 6.93 | 0.31 | -0.10 | -0.17 | 1.900 | 1.683 | 122.79 | 32.4 |
| 7.3 | 1.10 | 0.88 | 0.12 | 0.39 | 0.19 | 0.36 | 5.65 | 5.96 | 6.00 | -0.01 | 0.01 | 0.13 | 1.818 | 1.614 | 119.45 | 31.2 |
| 7.4 | 1.18 | 0.96 | 0.73 | 0.79 | 0.13 | 0.16 | 5.60 | 5.73 | 5.40 | 0.14 | 0.02 | 0.12 | 1.819 | 1.533 | 114.99 | 29.6 |
| 7.5 | 1.22 | 1.06 | 0.98 | 0.71 | 0.06 | 0.07 | 5.59 | 5.74 | 5.91 | 0.59 | 0.01 | 0.04 | 1.862 | 1.543 | 117.31 | 29.8 |
| 7.6 | 1.26 | 0.97 | 0.21 | 0.42 | -0.01 | 0.07 | 5.70 | 5.79 | 6.02 | 0.60 | -0.04 | -0.06 | 1.831 | 1.594 | 122.76 | 30.7 |
| 7.7 | 0.89 | 0.80 | -0.04 | 0.33 | 0.04 | 0.16 | 5.91 | 5.83 | 5.19 | 0.57 | -0.18 | -0.05 | 1.763 | 1.600 | 124.87 | 31.0 |
| 7.8 | 0.69 | 0.61 | 0.42 | 0.24 | 0.14 | 0.11 | 5.44 | 5.62 | 4.88 | 0.48 | -0.14 | 0.03 | 1.720 | 1.544 | 122.04 | 29.7 |
| 7.9 | 0.99 | 0.87 | 0.54 | 0.36 | 0.14 | 0.05 | 5.50 | 5.54 | 5.14 | 0.43 | -0.14 | -0.08 | 1.768 | 1.525 | 122.12 | 29.3 |
| 8.0 | 0.77 | 0.65 | 0.18 | 0.33 | 0.25 | 0.17 | 5.85 | 6.22 | 5.05 | 0.68 | -0.16 | -0.07 | 1.770 | 1.612 | 130.67 | 31.1 |
| 8.1 | 0.36 | -0.36 | 0.24 | 0.02 | 0.33 | 0.12 | 5.78 | 5.99 | 4.67 | 0.67 | -0.01 | -0.06 | 1.667 | 1.643 | 134.89 | 31.9 |
| 8.2 | 0.12 | -0.58 | 0.45 | -0.07 | 0.22 | 0.20 | 5.69 | 5.22 | 4.63 | 0.45 | 0.11 | -0.09 | 1.608 | 1.610 | 133.83 | 31.5 |
| 8.3 | -0.17 | -0.36 | 0.49 | 0.07 | 0.13 | 0.27 | 5.47 | 4.69 | 4.75 | 0.35 | 0.09 | -0.07 | 1.574 | 1.579 | 132.82 | 31.0 |
| 8.4 | -0.35 | -0.04 | 0.30 | 0.09 | 0.15 | 0.36 | 5.25 | 4.55 | 4.81 | 0.46 | 0.04 | 0.10 | 1.556 | 1.565 | 133.26 | 30.8 |
| 8.5 | -0.42 | 0.19 | 0.18 | 0.00 | 0.16 | 0.22 | 4.95 | 4.60 | 4.57 | 0.47 | 0.12 | 0.23 | 1.531 | 1.537 | 132.38 | 30.1 |
| 8.6 | -0.47 | 0.19 | 0.35 | -0.07 | 0.04 | 0.12 | 4.82 | 4.78 | 4.55 | 0.43 | 0.13 | 0.20 | 1.539 | 1.532 | 133.53 | 30.0 |
| 8.7 | -0.51 | 0.14 | 0.25 | -0.07 | 0.06 | 0.12 | 4.54 | 4.88 | 4.68 | 0.37 | 0.00 | 0.22 | 1.526 | 1.539 | 135.73 | 30.3 |
| 8.8 | -0.43 | -0.14 | 0.04 | -0.11 | 0.16 | -0.01 | 4.43 | 5.02 | 4.63 | 0.43 | 0.07 | 0.24 | 1.503 | 1.561 | 139.19 | 30.9 |
| 8.9 | -0.46 | -0.43 | 0.02 | -0.24 | 0.09 | -0.06 | 4.36 | 4.88 | 4.39 | 0.33 | 0.13 | 0.13 | 1.460 | 1.556 | 140.39 | 31.0 |
| 9.0 | -0.53 | -0.56 | 0.16 | -0.21 | 0.05 | -0.01 | 4.22 | 4.62 | 4.46 | 0.15 | 0.11 | 0.07 | 1.438 | 1.542 | 140.63 | 30.9 |
| 9.1 | -0.47 | -0.53 | 0.02 | -0.03 | 0.00 | 0.00 | 4.02 | 4.54 | 4.66 | 0.10 | 0.10 | 0.09 | 1.430 | 1.541 | 142.11 | 31.0 |
| 9.2 | -0.38 | -0.74 | -0.31 | 0.03 | 0.04 | -0.03 | 4.05 | 4.53 | 4.71 | 0.23 | 0.04 | 0.09 | 1.411 | 1.571 | 146.47 | 31.8 |
| 9.3 | -0.51 | -0.97 | -0.69 | -0.04 | 0.08 | -0.04 | 3.98 | 4.24 | 4.47 | 0.29 | 0.08 | 0.05 | 1.335 | 1.584 | 149.30 | 32.9 |
| 9.4 | -0.45 | -0.93 | -0.71 | -0.10 | 0.06 | -0.03 | 3.82 | 3.88 | 4.08 | 0.23 | 0.15 | 0.01 | 1.283 | 1.531 | 145.83 | 32.1 |
| 9.5 | -0.38 | -0.72 | -0.63 | -0.03 | -0.04 | 0.05 | 3.82 | 3.74 | 3.93 | 0.21 | 0.14 | -0.02 | 1.284 | 1.492 | 143.63 | 31.0 |
| 9.6 | -0.40 | -0.64 | -0.62 | -0.03 | -0.04 | 0.11 | 3.91 | 3.82 | 3.93 | 0.30 | 0.05 | 0.09 | 1.298 | 1.496 | 145.61 | 31.0 |
| 9.7 | -0.56 | -0.82 | -0.80 | -0.12 | 0.01 | 0.02 | 3.89 | 3.85 | 3.77 | 0.34 | 0.06 | 0.15 | 1.261 | 1.521 | 149.57 | 32.1 |
| 9.8 | -0.66 | -0.97 | -0.79 | -0.25 | 0.01 | -0.03 | 3.84 | 3.57 | 3.56 | 0.29 | 0.09 | 0.15 | 1.212 | 1.508 | 149.81 | 32.3 |
| 9.9 | -0.78 | -0.77 | -0.77 | -0.25 | -0.04 | -0.13 | 3.74 | 3.36 | 3.41 | 0.12 | 0.12 | 0.13 | 1.186 | 1.477 | 148.16 | 31.8 |
| 10.0 | -0.96 | -0.74 | -0.73 | -0.13 | -0.10 | -0.15 | 3.66 | 3.46 | 3.23 | 0.09 | 0.08 | 0.01 | 1.169 | 1.476 | 149.61 | 32.0 |
| 10.1 | -1.12 | -0.86 | -0.61 | -0.11 | -0.10 | -0.06 | 3.25 | 3.38 | 3.10 | 0.16 | 0.00 | -0.06 | 1.116 | 1.453 | 148.71 | 32.2 |
| 10.2 | -0.86 | -0.93 | -0.48 | -0.15 | -0.07 | 0.01 | 2.94 | 3.23 | 3.06 | 0.16 | -0.02 | -0.01 | 1.098 | 1.401 | 144.84 | 31.0 |
| 10.3 | -0.64 | -0.89 | -0.40 | -0.17 | -0.03 | -0.02 | 2.96 | 2.97 | 3.09 | 0.09 | -0.05 | 0.04 | 1.104 | 1.363 | 142.28 | 29.8 |
| 10.4 | -0.60 | -0.66 | -0.38 | -0.05 | 0.04 | -0.04 | 3.04 | 2.88 | 3.13 | 0.07 | -0.04 | 0.02 | 1.123 | 1.343 | 141.62 | 28.9 |
| 10.5 | -0.67 | -0.55 | -0.44 | -0.01 | 0.04 | -0.05 | 3.03 | 3.02 | 3.22 | 0.21 | 0.02 | 0.01 | 1.137 | 1.359 | 144.62 | 29.1 |
| 10.6 | -0.70 | -0.70 | -0.66 | -0.15 | 0.04 | -0.01 | 2.89 | 3.07 | 3.10 | 0.32 | 0.06 | -0.02 | 1.098 | 1.375 | 147.68 | 30.1 |
| 10.7 | -0.57 | -0.73 | -0.53 | -0.29 | -0.01 | 0.01 | 2.82 | 2.89 | 2.82 | 0.22 | 0.09 | 0.04 | 1.072 | 1.327 | 143.93 | 29.1 |
| 10.8 | -0.56 | -0.66 | -0.36 | -0.31 | -0.04 | -0.06 | 2.86 | 2.84 | 2.89 | 0.11 | 0.07 | 0.06 | 1.093 | 1.311 | 143.48 | 28.3 |
| 10.9 | -0.57 | -0.62 | -0.35 | -0.26 | -0.07 | -0.10 | 2.85 | 2.82 | 2.95 | 0.03 | 0.05 | 0.01 | 1.097 | 1.310 | 144.76 | 28.3 |
| 11.0 | -0.59 | -0.60 | -0.38 | -0.21 | -0.09 | -0.08 | 2.79 | 2.81 | 3.02 | 0.03 | 0.03 | -0.04 | 1.094 | 1.313 | 146.36 | 28.4 |
| 11.1 | -0.53 | -0.58 | -0.44 | -0.21 | -0.10 | -0.03 | 2.71 | 2.82 | 3.04 | 0.02 | -0.01 | -0.05 | 1.093 | 1.308 | 147.14 | 28.3 |
| 11.2 | -0.42 | -0.60 | -0.55 | -0.18 | -0.09 | -0.03 | 2.80 | 2.85 | 3.06 | 0.01 | -0.07 | -0.01 | 1.102 | 1.319 | 149.72 | 28.5 |
| 11.3 | -0.54 | -0.66 | -0.68 | -0.18 | -0.01 | -0.09 | 2.93 | 2.84 | 2.97 | 0.04 | -0.08 | -0.04 | 1.085 | 1.342 | 153.71 | 29.4 |
| 11.4 | -0.66 | -0.68 | -0.66 | -0.23 | -0.02 | -0.04 | 2.88 | 2.83 | 2.86 | 0.02 | -0.03 | -0.13 | 1.064 | 1.342 | 155.02 | 29.8 |
| 11.5 | -0.71 | -0.75 | -0.64 | -0.23 | -0.04 | 0.04 | 2.87 | 2.84 | 2.89 | -0.06 | -0.07 | -0.09 | 1.061 | 1.351 | 157.50 | 30.2 |
| 11.6 | -0.85 | -0.84 | -0.76 | -0.16 | 0.01 | 0.01 | 2.82 | 2.78 | 2.90 | -0.07 | -0.10 | -0.06 | 1.033 | 1.372 | 161.31 | 31.4 |
| 11.7 | -0.90 | -0.85 | -0.83 | -0.15 | 0.07 | 0.03 | 2.72 | 2.75 | 2.83 | -0.07 | -0.07 | -0.10 | 1.010 | 1.371 | 162.56 | 31.8 |
| 11.8 | -0.98 | -0.98 | -0.94 | -0.15 | 0.07 | 0.10 | 2.65 | 2.77 | 2.82 | -0.07 | -0.02 | -0.09 | 0.987 | 1.393 | 166.57 | 33.0 |
| 11.9 | -1.04 | -1.15 | -1.13 | -0.14 | 0.05 | 0.12 | 2.53 | 2.65 | 2.67 | -0.09 | 0.00 | -0.02 | 0.931 | 1.405 | 169.40 | 34.7 |
| 12.0 | -1.05 | -1.20 | -1.15 | -0.10 | 0.06 | 0.10 | 2.38 | 2.42 | 2.40 | -0.10 | 0.00 | 0.02 | 0.873 | 1.377 | 167.48 | 35.4 |
| 12.5 | -0.95 | -1.10 | -0.82 | -0.06 | 0.01 | -0.04 | 1.90 | 2.05 | 2.09 | -0.12 | -0.02 | 0.04 | 0.798 | 1.263 | 159.99 | 34.0 |
| 13.0 | -0.91 | -0.98 | -0.93 | 0.02 | -0.02 | -0.04 | 1.66 | 1.68 | 1.77 | -0.06 | 0.01 | -0.04 | 0.709 | 1.201 | 158.31 | 35.0 |
| 13.5 | -0.86 | -0.96 | -0.78 | 0.02 | 0.04 | 0.02 | 1.45 | 1.38 | 1.54 | -0.01 | -0.03 | 0.01 | 0.644 | 1.132 | 154.86 | 35.4 |
| 14.0 | -0.80 | -0.74 | -0.69 | -0.02 | 0.02 | 0.04 | 1.32 | 1.22 | 1.32 | -0.01 | 0.03 | 0.02 | 0.610 | 1.055 | 149.76 | 34.2 |
| 14.5 | -0.64 | -0.63 | -0.62 | -0.01 | 0.01 | -0.02 | 1.09 | 1.05 | 1.19 | -0.01 | 0.04 | 0.00 | 0.568 | 0.975 | 143.32 | 33.4 |
| 15.0 | -0.51 | -0.48 | -0.51 | 0.00 | -0.02 | 0.00 | 0.91 | 0.87 | 1.05 | -0.01 | 0.00 | 0.00 | 0.532 | 0.885 | 134.47 | 32.1 |
| 15.5 | -0.35 | -0.38 | -0.44 | 0.01 | 0.01 | 0.00 | 0.87 | 0.87 | 0.97 | -0.01 | 0.00 | 0.00 | 0.545 | 0.829 | 130.21 | 29.1 |
| 16.0 | -0.34 | -0.33 | -0.34 | -0.01 | 0.00 | 0.00 | 0.78 | 0.76 | 0.84 | 0.01 | 0.02 | 0.02 | 0.512 | 0.774 | 125.59 | 29.1 |
| 16.5 | -0.23 | -0.24 | -0.33 | -0.01 | -0.01 | -0.01 | 0.70 | 0.71 | 0.76 | -0.01 | 0.02 | 0.00 | 0.501 | 0.722 | 120.72 | 27.7 |
| 17.0 | -0.16 | -0.16 | -0.26 | 0.00 | -0.01 | 0.00 | 0.68 | 0.66 | 0.68 | 0.00 | 0.01 | 0.02 | 0.503 | 0.666 | 114.83 | 25.5 |
| 17.5 | -0.11 | -0.09 | -0.16 | -0.01 | 0.00 | -0.01 | 0.63 | 0.63 | 0.59 | -0.01 | -0.01 | 0.00 | 0.503 | 0.612 | 108.61 | 23.7 |
| 18.0 | -0.06 | -0.09 | -0.09 | 0.00 | 0.00 | 0.00 | 0.58 | 0.58 | 0.56 | -0.01 | 0.00 | -0.01 | 0.501 | 0.575 | 104.82 | 22.5 |
| 18.5 | -0.02 | -0.04 | -0.05 | 0.00 | 0.00 | 0.00 | 0.53 | 0.52 | 0.54 | -0.02 | 0.00 | 0.00 | 0.499 | 0.533 | 100.00 | 21.2 |
| 19.0 | 0.01 | 0.03 | 0.00 | 0.00 | 0.00 | 0.00 | 0.50 | 0.49 | 0.46 | -0.01 | 0.00 | 0.00 | 0.500 | 0.483 | 92.99 | 19.5 |
| 19.5 | 0.08 | 0.08 | 0.07 | -0.01 | 0.00 | 0.01 | 0.45 | 0.45 | 0.42 | 0.01 | 0.00 | 0.00 | 0.511 | 0.432 | 85.35 | 17.2 |
| 20.0 | 0.09 | 0.12 | 0.13 | 0.00 | 0.00 | -0.02 | 0.45 | 0.46 | 0.43 | 0.00 | 0.00 | 0.00 | 0.537 | 0.416 | 84.28 | 15.3 |
| 20.5 | 0.14 | 0.12 | 0.14 | -0.01 | 0.00 | 0.00 | 0.44 | 0.42 | 0.42 | -0.01 | 0.00 | -0.01 | 0.540 | 0.396 | 82.28 | 14.6 |
| 21.0 | 0.12 | 0.12 | 0.14 | 0.00 | 0.00 | 0.01 | 0.42 | 0.40 | 0.40 | -0.02 | 0.00 | 0.00 | 0.525 | 0.384 | 81.77 | 15.1 |
| 21.5 | 0.15 | 0.15 | 0.15 | 0.01 | 0.00 | 0.00 | 0.34 | 0.34 | 0.34 | -0.01 | 0.00 | 0.00 | 0.512 | 0.334 | 72.72 | 14.6 |
| 22.0 | 0.18 | 0.18 | 0.18 | 0.00 | 0.00 | 0.00 | 0.33 | 0.32 | 0.34 | 0.00 | 0.00 | 0.00 | 0.528 | 0.312 | 69.49 | 13.2 |
| 22.5 | 0.19 | 0.21 | 0.21 | 0.00 | 0.00 | 0.00 | 0.29 | 0.29 | 0.28 | 0.00 | 0.00 | 0.01 | 0.526 | 0.273 | 62.29 | 12.5 |

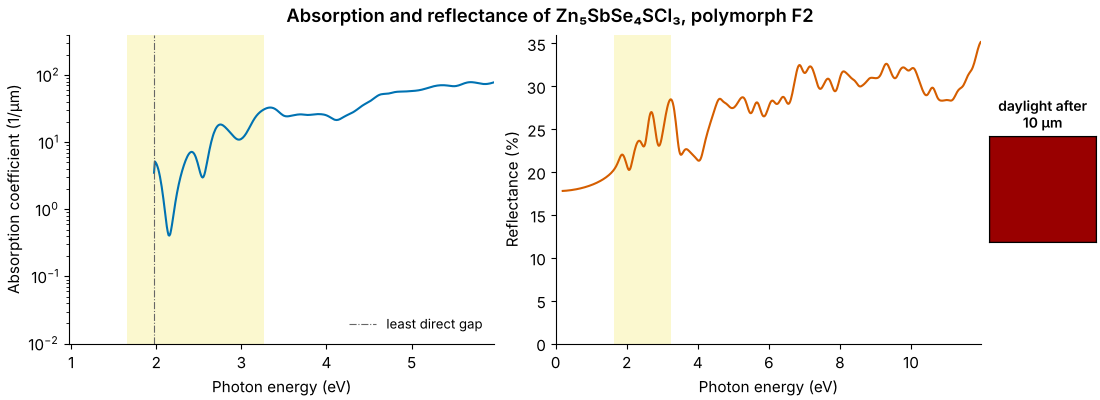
Ordering F2-207 (P1). The absorption coefficient of the mean permittivity (left), and the reflectance face on as a mean over polarisations, smoothed by 0.05 eV (middle), moved up by 0.38 eV to HSE06's gap. Yellow marks the visible range. The square is the colour of daylight after 10 µm of the crystal, with no loss to reflection.

Daylight that has passed 10 µm of the crystal has the CIELAB coordinates L* 26, a* 70, b* 45, which is dark red. With no shift it has L* 0, a* 0, b* 0, which is black. Daylight and the eye are the CIE's standards, D65 and the observer of 1931.

These are the most prominent peaks of the mean ε₂ between bands below 12 eV, after smoothing by 0.1 eV. The shares are those of the transitions within 0.25 eV of each, by the shells on which they start and end.

| Energy (eV) | ε₂ | Largest shares |
| --- | --- | --- |
| 3.30 | 4.83 | Se p → Sb p 24%, Se p → Se p 17% and Se p → Zn s 10% |
| 6.84 | 7.06 | Se p → Zn s 12% and Se p → Zn p 8% |

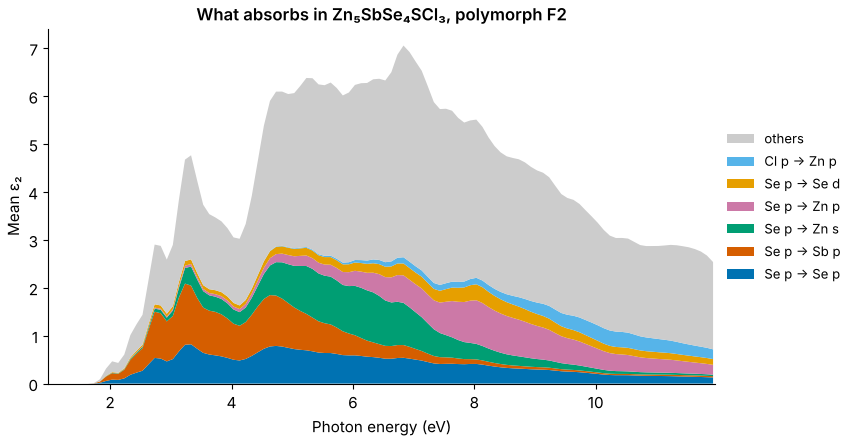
Ordering F2-207 (P1). The mean ε₂, moved up by 0.38 eV to HSE06's gap, smoothed by 0.1 eV and split by the shells on which its transitions start and end. The shares are those at the coarser mesh's points, by the states' weights in the atoms' spheres.

#### Energy loss and films

A fast electron loses energy in proportion to −Im(1/ε), which peaks at a plasmon, where ε₁ passes through zero. A peak at which ε₁ stays far from zero comes from transitions between bands, and the main plasmon can lie above the range shown. Local fields, which are left out, move such peaks, and transitions above 30 eV count here only by their static part. The curve is highest near the end of its range, and isn't reliable there, since local fields can damp such a rise strongly and the calculated bands are running out.

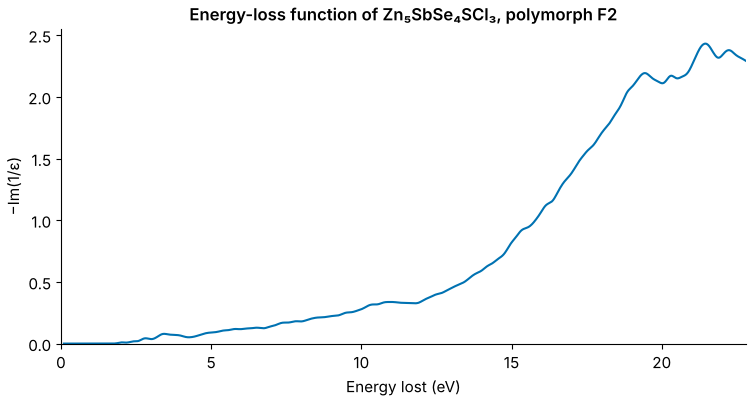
Ordering F2-207 (P1). The loss function of the mean permittivity, as fast electrons would see it at small angles, moved up by 0.38 eV to HSE06's gap, smoothed by 0.1 eV.

A free-standing film of thickness d passes the share |(1 − r²) e^(iδ) / (1 − r² e^(2iδ))|² of the light, with r = (√ε − 1)/(√ε + 1) and δ = 2π √ε d/λ. The table gives it in %, for the mean permittivity.

| Wavelength (nm) | 50 nm | 200 nm | 1000 nm |
| --- | --- | --- | --- |
| 193 | 0.6 | 0.0 | 0.0 |
| 248 | 3.6 | 0.0 | 0.0 |
| 355 | 19.4 | 0.4 | 0.0 |
| 405 | 28.8 | 3.6 | 0.0 |
| 486 | 36.5 | 25.4 | 2.9 |
| 589 | 43.3 | 57.3 | 31.9 |
| 656 | 41.1 | 52.0 | 41.0 |
| 1064 | 65.5 | 97.4 | 64.8 |
| 1550 | 79.7 | 53.0 | 70.4 |
| 2500 | 90.9 | 51.1 | 99.4 |

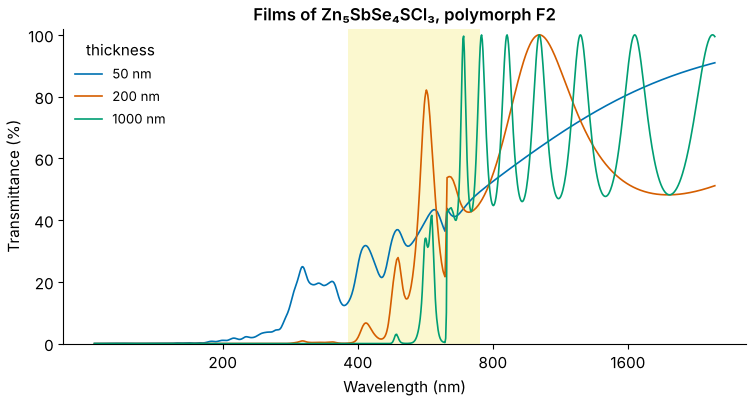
Ordering F2-207 (P1). The transmittance of free-standing films of fine grains, with their interference fringes, moved up by 0.38 eV to HSE06's gap. Yellow marks the visible range.

#### Refractive index

Under the gap the principal indices are the roots of the tensor's eigenvalues, and the birefringence is the greatest less the least. The lattice's part, which lowers the index in the infrared, is left out.

| Wavelength (nm) | Least | Middle | Greatest | Mean | Birefringence |
| --- | --- | --- | --- | --- | --- |
| 1064 | 2.409 | 2.566 | 2.613 | 2.529 | 0.203 |
| 1550 | 2.383 | 2.520 | 2.565 | 2.489 | 0.182 |
| 2500 | 2.369 | 2.498 | 2.542 | 2.470 | 0.173 |
| 5000 | 2.363 | 2.488 | 2.532 | 2.461 | 0.169 |

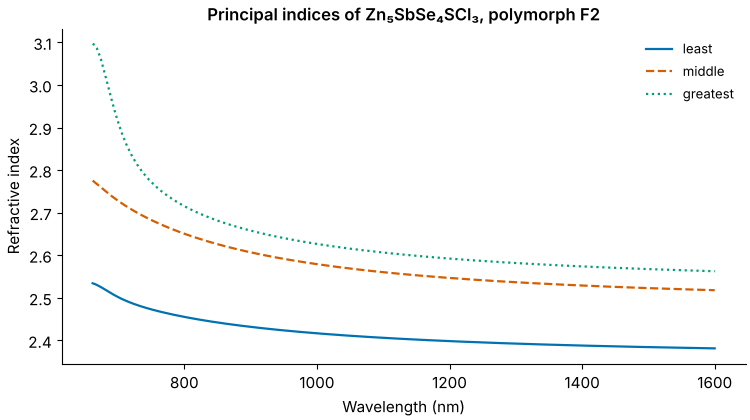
Ordering F2-207 (P1). The three principal refractive indices where the crystal doesn't absorb by direct transitions, moved up by 0.38 eV to HSE06's gap. The lattice's part is left out.

Up to 1.48 eV the mean permittivity fits Sellmeier's form n² = 4.2627 + 1.7858 λ²/(λ² − 0.18898), with λ in µm, and misses by 9.6e-04 as a root mean square. From it come the group index, n − λ dn/dλ, and the dispersion of the group velocity, λ³/(2πc²) d²n/dλ². The lattice's part, which turns the dispersion negative in the infrared, is left out.

| Wavelength (nm) | Index | Group index | Dispersion (fs²/mm) |
| --- | --- | --- | --- |
| 1064 | 2.531 | 2.701 | 1194 |
| 1550 | 2.490 | 2.557 | 605 |
| 2500 | 2.471 | 2.494 | 321 |

#### Excitons

The gap is indirect, so this is the exciton between the two band edges, and not the one that light makes directly. The band structure's run gave the edges' curvatures along x, y and z, as inverse masses in units of the free electron's: 0.472, 0.399, -0.021 for holes and 2.205, 2.220, -0.021 for electrons. Their means are 0.283 and 1.468, so the reduced mass is μ = 1/(0.283 + 1.468) = 0.571. With the electronic permittivity ε = 6.05, the hydrogen model binds an exciton by 13.606 eV × μ/ε² = 212 meV, at a radius of 0.529 Å × ε/μ = 5.6 Å. That radius is under 8 Å, the least at which the model is trusted here, so the number only says that the exciton is tightly bound.

#### As a solar absorber

A film of thickness d with a mirror behind it absorbs the share 1 − exp(−2αd) of each energy in the standard spectrum AM1.5G (ASTM G173, 1000 W/m²), which gives its short-circuit current J. Its dark current is taken as the emission of a perfect absorber with its gap of 1.9686 eV, without spin–orbit coupling, at 300 K: J₀ = 2πq (kT)³ (x² + 2x + 2) exp(−x)/(h³c²) = 1.38e-27 mA/cm², with q the electron's charge and x the gap over kT. So a weak edge lowers the current, and isn't allowed to raise the open-circuit voltage, V = kT ln(J/J₀ + 1)/q. The efficiency is the greatest power on the diode's curve, J × V × the fill factor, over the sunlight's. All the sunlight above the gap would give 15.3 mA/cm² and 23.5%, which is Shockley and Queisser's limit. Defects, reflection and transport are left out.

| Thickness (nm) | J (mA/cm²) | Share of the light above the gap (%) | V (V) | Fill factor | Efficiency (%) |
| --- | --- | --- | --- | --- | --- |
| 50 | 6.63 | 43 | 1.648 | 0.920 | 10.0 |
| 100 | 9.16 | 60 | 1.656 | 0.920 | 14.0 |
| 200 | 11.44 | 75 | 1.662 | 0.921 | 17.5 |
| 500 | 13.52 | 88 | 1.666 | 0.921 | 20.7 |
| 1000 | 14.41 | 94 | 1.668 | 0.921 | 22.1 |
| 2000 | 14.93 | 98 | 1.669 | 0.921 | 22.9 |
| 5000 | 15.16 | 99 | 1.669 | 0.921 | 23.3 |

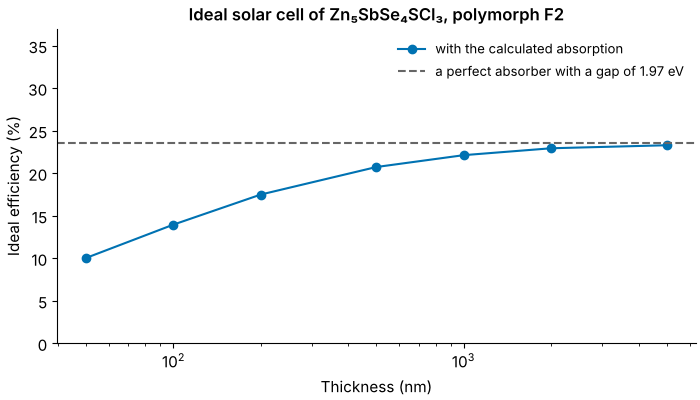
Ordering F2-207 (P1). An ideal solar cell's efficiency against the film's thickness, with two passes of the light and a perfect absorber's dark current.

#### Error bars

Each value was found again from the coarser mesh's spectrum, and with the gap raised by its own error bar. Its error bar is the root of the sum of the two changes' squares. That covers the sampling of the Brillouin zone alone, and not along a₃, where both meshes have the same count. The last column has each value with r²SCAN+rVV10's own gap, and so shows how much it hangs on the functional. Neither covers excitons, local fields or the lattice's motion.

|  | Finer mesh | Coarser mesh | Gap raised by its error bar | ± | With no shift |
| --- | --- | --- | --- | --- | --- |
| Mean electronic permittivity after the shift | 6.047 | 6.077 | 6.045 | 0.029 | 6.450 |
| Least principal permittivity | 5.573 | 5.584 | 5.572 | 0.011 | 5.893 |
| Greatest principal permittivity | 6.394 | 6.480 | 6.392 | 0.086 | 6.849 |
| Mean index at 1064 nm | 2.5294 | 2.5296 | 2.5288 | 0.0006 | 2.6508 |
| Birefringence at 1064 nm without local fields | 0.2033 | 0.2113 | 0.2031 | 0.0080 | 0.2663 |
| Energy at which absorption first reaches 1 per µm (eV) | 1.974 | 2.181 | 1.976 | 0.208 | 1.590 |
| Absorption 0.5 eV above the least direct gap (1/µm) | 5.53 | 0.68 | 5.53 | 4.85 | 4.63 |
| Absorption 1 eV above the least direct gap (1/µm) | 10.93 | 22.40 | 10.94 | 11.47 | 9.42 |
| Ideal solar efficiency of a 500 nm film (%) | 20.74 | 15.97 | 20.72 | 4.77 | 26.84 |
| Ideal solar efficiency of a 2 µm film (%) | 22.94 | 18.43 | 22.91 | 4.51 | 29.90 |
| Solar limit of a perfect absorber with the same gap (%) | 23.51 | 23.51 | 23.46 | 0.05 | 30.81 |
| Reflectance at 589 nm (%) | 20.11 | 22.45 | 20.06 | 2.34 | 22.76 |

The error bar of HSE06's gaps is the 0.0023 eV between its two meshes, and covers the mesh alone.

### Means over the orderings

The weights are scaled to add to one: 0.650 and 0.350. The spread is the weighted standard deviation, and the error bar is the weighted mean of the orderings' own.

|  | F2-1 (P1) | F2-207 (P1) | Weighted mean | Spread |
| --- | --- | --- | --- | --- |
| Gap in r²SCAN+rVV10 (eV) | 1.58 | 1.58 | 1.58 | 0.00 |
| Least direct gap in r²SCAN+rVV10 (eV) | 1.58 | 1.59 | 1.58 | 0.01 |
| Gap in HSE06 (eV) | 1.97 | 1.97 | 1.97 ± 0.01 | 0.00 |
| Least direct gap after the shift (eV) | 1.97 | 1.97 | 1.97 ± 0.01 | 0.00 |
| Change of the gap by spin–orbit coupling (eV) | -0.12 | -0.12 | -0.12 | 0.00 |
| Gap in HSE06 with r²SCAN's spin–orbit change (eV) | 1.85 | 1.85 | 1.85 ± 0.01 | 0.00 |
| Mean electronic permittivity after the shift | 6.14 | 6.05 | 6.10 ± 0.03 | 0.04 |
| Most that the missing bands could add to it, by the sum rule | 0.46 | 0.46 | 0.46 | 0.00 |
| Least principal permittivity | 5.66 | 5.57 | 5.63 ± 0.01 | 0.04 |
| Greatest principal permittivity | 6.47 | 6.39 | 6.44 ± 0.09 | 0.04 |
| Mean permittivity with no shift | 6.56 | 6.45 | 6.52 | 0.05 |
| Mean index at 1064 nm | 2.550 | 2.529 | 2.543 ± 0.001 | 0.010 |
| Birefringence at 1064 nm without local fields | 0.203 | 0.203 | 0.203 ± 0.008 | 0.000 |
| Energy at which absorption first reaches 1 per µm (eV) | 1.97 | 1.97 | 1.97 ± 0.22 | 0.00 |
| Absorption 0.5 eV above the least direct gap (1/µm) | 6.2 | 5.5 | 6.0 ± 5.3 | 0.3 |
| Absorption 1 eV above the least direct gap (1/µm) | 10.9 | 10.9 | 10.9 ± 16.8 | 0.0 |
| Exciton's radius in the hydrogen model (Å) | 5.8 | 5.6 | 5.7 | 0.1 |
| Ideal solar efficiency of a 500 nm film (%) | 21.0 | 20.7 | 20.9 ± 5.1 | 0.1 |
| Ideal solar efficiency of a 2 µm film (%) | 23.2 | 22.9 | 23.1 ± 4.9 | 0.1 |
| Solar limit of a perfect absorber with the same gap (%) | 23.5 | 23.5 | 23.5 ± 0.1 | 0.0 |
| Reflectance at 589 nm (%) | 20.3 | 20.1 | 20.2 ± 2.5 | 0.1 |

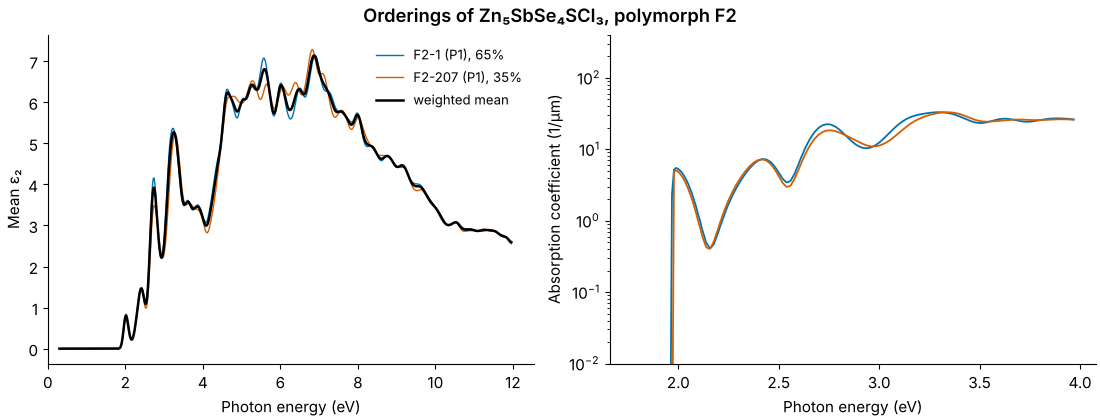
The mean ε₂ of each ordering, with the weight that it stands for at 300 K, and their weighted mean, smoothed by 0.05 eV (left), and each one's absorption near its edge (right). Any shift is each ordering's own.

### Limits

The shift rests on HSE06. Another hybrid can give another gap, which the error bars don't cover.

The exciton's radius is too small for the hydrogen model, so its binding is only a rough size.

Local fields differ between the axes, so they can change the birefringence by far more than its error bar here. A self-consistent response to a field includes them, and this spectrum doesn't.

Gaussians at a few k-points give the absorption just above the edge as separate bumps, and what they spill under the least direct gap is cut from ε₂ but kept in ε₁. So the onset and any thin film's efficiency are rough.





Further known sources of error: the mesh of k-points or wave vectors; the limited number of empty bands.

## Carrier masses of Zn5SbSe4SCl3 (F2)

The bands are VASP's, in r²SCAN, with a Hubbard U where the polymorph has one.

The values are those of one ordering, F2-1, which stands for 65% of the polymorph at 300 K. The other orderings are left out, and so is the scattering by disorder.

### The bands

The cell, in Å, is the one relaxed in r²SCAN+rVV10, with 56 atoms. Tensors below are in its Cartesian frame, directions in square brackets are the nearest short multiples of its vectors, within 8°, and k-points are fractions of its reciprocal vectors.

```
    5.5474    -0.0121    -0.0091
    0.0838    11.1584    -0.0116
    1.3057     1.3142    21.4392
```

The density was found in r²SCAN without spin–orbit coupling, in VASP, with plane waves to 500 eV on a 5×3×2 mesh. rVV10, which serves the forces, is left out.

VASP printed these iterations, with the energy, its change and the residuals:

```
       N       E                     dE             d eps       ncg     rms          rms(c)
DAV:   1    -0.664905224795E+03   -0.66491E+03   -0.14104E+01 16232   0.304E+01    0.463E+00
DAV:   2    -0.664488912233E+03    0.41631E+00   -0.32662E+00 13048   0.305E+01    0.218E+00
DAV:   3    -0.664557028111E+03   -0.68116E-01   -0.10606E+00 14048   0.169E+01    0.130E+00
DAV:   4    -0.664571015434E+03   -0.13987E-01   -0.37791E-01 14800   0.100E+01    0.771E-01
DAV:   5    -0.664602744577E+03   -0.31729E-01   -0.38068E-01 16464   0.402E+00    0.370E-01
DAV:   6    -0.664607488936E+03   -0.47444E-02   -0.70940E-02 16112   0.255E+00    0.220E-01
DAV:   7    -0.664608051892E+03   -0.56296E-03   -0.14082E-02 13744   0.152E+00    0.129E-01
DAV:   8    -0.664608675905E+03   -0.62401E-03   -0.10649E-02 12960   0.100E+00    0.502E-02
DAV:   9    -0.664608927175E+03   -0.25127E-03   -0.37509E-03 14248   0.436E-01    0.428E-02
DAV:  10    -0.664608929333E+03   -0.21575E-05   -0.59828E-04  9144   0.270E-01    0.329E-02
DAV:  11    -0.664608889538E+03    0.39795E-04   -0.14436E-04  7376   0.240E-01    0.174E-02
DAV:  12    -0.664608887554E+03    0.19845E-05   -0.10932E-04  7024   0.135E-01
   1 F= -.66460889E+03 E0= -.66460889E+03  d E =-.266332E-16
```

Transport needs the bands' slopes within a few kT of each edge, which a uniform mesh smooths over where a valley is narrow. So the levels were found on an 8×4×2 mesh, and its spacing was then halved at some of the places where a band bends sharply near an edge, the sharpest first. That gave 76 distinct k-points, 36 of them on the uniform mesh. 12 valence and 6 conduction bands come within 1.2 eV of the edges, and BoltzTraP2 fitted each by a Fourier series that reaches 82 Å in real space. The density, the levels and the fit took 19248 s on 16 CPUs (AMD EPYC).

These are the levels in eV that VASP returned at those k-points, beginning with the nearest to either edge. V1 is the highest valence level and C1 the lowest conduction level.

| k | V3 | V2 | V1 | C1 | C2 | C3 |
| --- | --- | --- | --- | --- | --- | --- |
| (0.375, 0.5, 0) | 2.1416 | 2.2692 | 2.7742 | 4.4778 | 4.6142 | 4.9929 |
| (0.375, 0.5, 0.5) | 2.1415 | 2.2696 | 2.7736 | 4.4779 | 4.6142 | 4.9932 |
| (0.375, −0.25, 0) | 2.2304 | 2.4981 | 2.7654 | 4.3086 | 4.7863 | 5.1587 |
| (0.375, −0.25, 0.5) | 2.2304 | 2.4983 | 2.7650 | 4.3085 | 4.7864 | 5.1604 |
| (0.25, −0.25, 0) | 2.1321 | 2.1848 | 2.7569 | 4.4728 | 4.6928 | 5.1239 |
| (0.25, −0.25, 0.5) | 2.1314 | 2.1864 | 2.7564 | 4.4729 | 4.6930 | 5.1227 |
| (0.375, 0.25, 0) | 2.1512 | 2.4280 | 2.7559 | 4.6548 | 4.8772 | 4.9253 |
| (0.375, 0.25, 0.5) | 2.1519 | 2.4281 | 2.7559 | 4.6547 | 4.8745 | 4.9253 |
| (0.375, −0.125, 0.5) | 2.2554 | 2.5923 | 2.7407 | 4.4033 | 4.9167 | 5.1555 |
| (0.375, −0.125, 0.25) | 2.2554 | 2.5923 | 2.7400 | 4.4035 | 4.9169 | 5.1539 |
| (0.312, −0.125, 0.25) | 2.2514 | 2.4695 | 2.7319 | 4.5283 | 4.8480 | 5.1380 |
| (0.312, −0.125, 0.5) | 2.2514 | 2.4696 | 2.7319 | 4.5286 | 4.8477 | 5.1385 |
| (0.125, −0.25, 0.5) | 2.0529 | 2.2796 | 2.7249 | 4.7729 | 4.7920 | 4.9207 |
| (0.125, −0.25, 0) | 2.0490 | 2.2783 | 2.7248 | 4.7730 | 4.8064 | 4.9210 |
| (0.375, 0.125, 0.5) | 2.1408 | 2.5688 | 2.7221 | 4.7559 | 4.9168 | 4.9831 |
| (0.375, 0.125, −0.25) | 2.1411 | 2.5688 | 2.7221 | 4.7561 | 4.9174 | 4.9828 |
| (0.5, 0, 0.5) | 2.3844 | 2.4046 | 2.7178 | 4.4212 | 4.9874 | 5.1314 |
| (0.5, 0, 0) | 2.3845 | 2.4047 | 2.7173 | 4.4205 | 4.9848 | 5.1314 |
| (0.438, 0, −0.25) | 2.1160 | 2.6019 | 2.7083 | 4.4716 | 4.9983 | 5.0894 |
| (0.438, 0, 0.5) | 2.1159 | 2.6019 | 2.7079 | 4.4722 | 4.9995 | 5.0893 |
| (0.062, −0.25, 0) | 2.0727 | 2.2685 | 2.6866 | 4.6720 | 4.8674 | 5.1522 |
| (0.062, −0.25, 0.25) | 2.0781 | 2.2677 | 2.6866 | 4.6644 | 4.8678 | 5.1516 |
| (0.062, −0.25, 0.5) | 2.0780 | 2.2694 | 2.6866 | 4.6584 | 4.8669 | 5.1518 |
| (0.062, −0.25, −0.25) | 2.0726 | 2.2702 | 2.6866 | 4.6658 | 4.8666 | 5.1525 |
| (0.5, 0.25, 0.5) | 2.3696 | 2.4766 | 2.6843 | 4.6168 | 5.0251 | 5.0357 |
| (0.5, 0.25, 0) | 2.3694 | 2.4767 | 2.6841 | 4.6169 | 5.0240 | 5.0355 |
| (0.25, 0.5, 0.5) | 2.1795 | 2.2357 | 2.6130 | 4.3688 | 4.5509 | 5.0132 |
| (0.25, 0.5, 0) | 2.1794 | 2.2362 | 2.6124 | 4.3694 | 4.5509 | 5.0056 |
| (0.375, 0, −0.25) | 2.2120 | 2.6635 | 2.6815 | 4.6123 | 5.0168 | 5.0266 |
| (0.375, 0, 0.5) | 2.2119 | 2.6634 | 2.6812 | 4.6126 | 5.0165 | 5.0267 |
| (0.375, 0, 0) | 2.2120 | 2.6634 | 2.6810 | 4.6126 | 5.0165 | 5.0255 |
| (0.375, 0, 0.25) | 2.2119 | 2.6632 | 2.6807 | 4.6129 | 5.0163 | 5.0256 |
| (0, 0, 0.5) | 2.2950 | 2.3509 | 2.3537 | 4.3783 | 5.0059 | 5.1166 |
| (0, 0, 0) | 2.2953 | 2.3512 | 2.3538 | 4.3925 | 4.9434 | 5.1177 |
| (0.438, 0.125, 0.5) | 2.1138 | 2.6410 | 2.6568 | 4.6500 | 4.9277 | 4.9579 |
| (0.438, 0.125, −0.25) | 2.1138 | 2.6411 | 2.6565 | 4.6499 | 4.9269 | 4.9578 |
| (0, 0.25, 0) | 2.1109 | 2.2503 | 2.6298 | 4.5921 | 4.9843 | 5.0477 |
| (0, 0.25, 0.25) | 2.1110 | 2.2533 | 2.6298 | 4.5884 | 4.9826 | 5.0477 |
| (0, 0.25, 0.5) | 2.1140 | 2.2528 | 2.6297 | 4.5830 | 4.9833 | 5.0475 |
| (0, 0.25, −0.25) | 2.1143 | 2.2498 | 2.6297 | 4.5866 | 4.9851 | 5.0475 |
| (0.312, 0, 0.5) | 2.2858 | 2.5650 | 2.6295 | 4.7994 | 4.9823 | 5.0034 |
| (0.312, 0, 0.25) | 2.2858 | 2.5650 | 2.6294 | 4.7992 | 4.9824 | 5.0035 |
| (0, 0.125, 0.5) | 2.2107 | 2.2868 | 2.5591 | 4.4354 | 5.0430 | 5.0605 |
| (0, 0.125, −0.25) | 2.2105 | 2.2861 | 2.5591 | 4.4409 | 5.0328 | 5.0486 |
| (0, 0.125, 0.25) | 2.2116 | 2.2877 | 2.5592 | 4.4426 | 5.0235 | 5.0446 |
| (0.062, −0.125, 0) | 2.1446 | 2.2921 | 2.6035 | 4.5154 | 4.9436 | 5.0754 |
| (0.062, −0.125, −0.25) | 2.1502 | 2.2917 | 2.6035 | 4.5077 | 4.9431 | 5.0980 |
| (0.062, −0.125, 0.25) | 2.1496 | 2.2917 | 2.6034 | 4.5076 | 4.9430 | 5.0982 |
| (0.062, −0.125, 0.5) | 2.1544 | 2.2914 | 2.6034 | 4.5002 | 4.9424 | 5.1217 |
| (0, 0.125, 0) | 2.2115 | 2.2870 | 2.5592 | 4.4484 | 5.0012 | 5.0465 |
| (0.5, 0.5, 0) | 2.3541 | 2.5813 | 2.5997 | 4.9163 | 4.9369 | 5.1034 |
| (0.5, 0.5, 0.5) | 2.3541 | 2.5811 | 2.5996 | 4.9164 | 4.9370 | 5.1034 |
| (0.25, 0, 0) | 2.3203 | 2.3459 | 2.5682 | 4.9109 | 4.9533 | 4.9693 |
| (0.25, 0, 0.5) | 2.3203 | 2.3449 | 2.5681 | 4.9110 | 4.9531 | 4.9693 |
| (0.062, 0.25, 0) | 2.1533 | 2.2632 | 2.5545 | 4.5617 | 4.9155 | 5.1083 |
| (0.062, 0.25, 0.25) | 2.1541 | 2.2642 | 2.5545 | 4.5598 | 4.9153 | 5.1065 |
| (0.062, 0.25, 0.5) | 2.1515 | 2.2648 | 2.5544 | 4.5577 | 4.9155 | 5.1076 |
| (0.062, 0.25, −0.25) | 2.1506 | 2.2638 | 2.5544 | 4.5594 | 4.9157 | 5.1096 |
| (0, 0.375, 0) | 2.0866 | 2.2043 | 2.5372 | 4.7766 | 4.9538 | 4.9892 |
| (0, 0.375, 0.25) | 2.0821 | 2.2067 | 2.5371 | 4.7750 | 4.9525 | 4.9890 |
| (0, 0.375, 0.5) | 2.0783 | 2.2089 | 2.5369 | 4.7731 | 4.9532 | 4.9890 |
| (0, 0.375, −0.25) | 2.0830 | 2.2067 | 2.5369 | 4.7748 | 4.9545 | 4.9892 |
| (0.125, 0.25, 0) | 2.1636 | 2.2706 | 2.4616 | 4.5602 | 4.7841 | 5.1847 |
| (0.125, 0.25, 0.5) | 2.1640 | 2.2705 | 2.4617 | 4.5603 | 4.7842 | 5.1851 |
| (0.25, 0.25, 0.5) | 2.1553 | 2.2489 | 2.4793 | 4.6068 | 4.6191 | 4.9923 |
| (0.25, 0.25, 0) | 2.1548 | 2.2485 | 2.4790 | 4.6067 | 4.6184 | 4.9919 |
| (0.125, 0, 0.5) | 2.2543 | 2.3291 | 2.4406 | 4.5835 | 4.9821 | 5.0654 |
| (0.125, 0.5, 0.5) | 2.1508 | 2.1860 | 2.4652 | 4.6154 | 4.6942 | 5.1254 |
| (0.125, 0.5, 0) | 2.1506 | 2.1842 | 2.4650 | 4.6147 | 4.6941 | 5.1267 |
| (0.125, 0, 0) | 2.2514 | 2.3289 | 2.4407 | 4.5927 | 4.9831 | 5.0656 |
| (0.062, 0.375, 0) | 2.1336 | 2.2308 | 2.4405 | 4.6702 | 4.8489 | 5.0818 |
| (0.062, 0.375, 0.25) | 2.1347 | 2.2303 | 2.4405 | 4.6695 | 4.8486 | 5.0806 |
| (0.062, 0.375, 0.5) | 2.1326 | 2.2324 | 2.4403 | 4.6703 | 4.8490 | 5.0817 |
| (0.062, 0.375, −0.25) | 2.1315 | 2.2329 | 2.4403 | 4.6710 | 4.8492 | 5.0829 |
| (0, 0.5, 0) | 2.1358 | 2.3211 | 2.3326 | 4.9520 | 4.9566 | 4.9622 |
| (0, 0.5, 0.5) | 2.1408 | 2.3192 | 2.3319 | 4.9518 | 4.9563 | 4.9619 |

BoltzTraP2 returned 2.7903 eV for the valence band's top and 4.2606 eV for the conduction band's bottom. Their difference is a gap of 1.470 eV, against 1.640 eV in the run that relaxed the cell, which had rVV10 and other settings. A semilocal gap is too narrow, and a hybrid functional widens it by mixing in exact exchange. In separate runs in our DFT code, the dielectric-dependent hybrid of r²SCAN made this state's gap 0.850 eV wider than r²SCAN did, so for transport the two sides were moved that much further apart. That matters only for carriers that heat excites across it, and leaves the masses as they are.

A series can swing between its points, so 32 further k-points beside the edges were calculated and kept out of the fit:

| k | V1 calculated | V1 fitted | C1 calculated | C1 fitted |
| --- | --- | --- | --- | --- |
| (−0.009, −0.011, −0.486) | 2.3698 | 2.3579 | 4.3799 | 4.3794 |
| (−0.007, 0.028, 0.421) | 2.4107 | 2.3823 | 4.3831 | 4.3817 |
| (0.024, −0.071, 0.452) | 2.4968 | 2.4678 | 4.4081 | 4.4033 |
| (0.044, 0.057, 0.295) | 2.4371 | 2.4320 | 4.4197 | 4.4133 |
| (0.241, 0.489, 0.014) | 2.5897 | 2.5880 | 4.3840 | 4.3833 |
| (0.244, −0.472, −0.079) | 2.6249 | 2.6269 | 4.3652 | 4.3755 |
| (0.274, 0.429, −0.048) | 2.6196 | 2.6140 | 4.4120 | 4.3835 |
| (0.294, −0.443, −0.205) | 2.7055 | 2.7268 | 4.3121 | 4.3035 |
| (0.241, 0.489, −0.486) | 2.5905 | 2.5887 | 4.3833 | 4.3830 |
| (0.244, −0.472, 0.421) | 2.6252 | 2.6273 | 4.3655 | 4.3739 |
| (0.274, 0.429, 0.452) | 2.6202 | 2.6138 | 4.4119 | 4.3791 |
| (0.294, −0.443, 0.295) | 2.7060 | 2.7282 | 4.3132 | 4.2987 |
| (0.241, −0.261, 0.014) | 2.7546 | 2.7543 | 4.4819 | 4.4885 |
| (0.244, −0.222, −0.079) | 2.7554 | 2.7462 | 4.5396 | 4.5431 |
| (0.274, −0.321, −0.048) | 2.7433 | 2.7601 | 4.3406 | 4.3313 |
| (0.294, −0.193, −0.205) | 2.7558 | 2.7514 | 4.4490 | 4.4499 |
| (0.366, 0.489, 0.014) | 2.7709 | 2.7770 | 4.4664 | 4.4543 |
| (0.369, −0.472, −0.079) | 2.7715 | 2.7766 | 4.4218 | 4.4321 |
| (0.399, 0.429, −0.048) | 2.7699 | 2.7519 | 4.6395 | 4.6214 |
| (0.419, −0.443, −0.205) | 2.7599 | 2.7130 | 4.5581 | 4.6246 |
| (0.366, 0.489, −0.486) | 2.7703 | 2.7764 | 4.4665 | 4.4543 |
| (0.369, −0.472, 0.421) | 2.7714 | 2.7763 | 4.4219 | 4.4309 |
| (0.399, 0.429, 0.452) | 2.7698 | 2.7506 | 4.6394 | 4.6137 |
| (0.419, −0.443, 0.295) | 2.7601 | 2.7133 | 4.5576 | 4.6224 |
| (0.366, −0.261, 0.014) | 2.7668 | 2.7719 | 4.3019 | 4.2965 |
| (0.369, −0.222, −0.079) | 2.7627 | 2.7603 | 4.3186 | 4.3148 |
| (0.399, −0.321, −0.048) | 2.7672 | 2.7499 | 4.3566 | 4.3977 |
| (0.419, −0.193, −0.205) | 2.7503 | 2.7399 | 4.3550 | 4.3684 |
| (0.366, −0.261, −0.486) | 2.7662 | 2.7694 | 4.3020 | 4.2973 |
| (0.369, −0.222, 0.421) | 2.7623 | 2.7699 | 4.3179 | 4.3092 |
| (0.399, −0.321, 0.452) | 2.7668 | 2.7484 | 4.3562 | 4.3980 |
| (0.419, −0.193, 0.295) | 2.7487 | 2.7408 | 4.3552 | 4.3720 |

Over all the bands, weighted by how near each level is to its edge, the root mean square miss is 17.6 meV. The series overshoots the calculated edges by 48 meV at most.

### Valleys and band edges

A valley is a minimum of a band's distance from the gap. Minima with a barrier of under 15 meV between them count as one valley, which is placed at a point of symmetry if it holds one, and its depth is that of its lowest point. These lie within 0.3 eV of their edge. Copies are those that symmetry makes, less any that are joined in that way, and more copies or bands hold more carriers at the same energy.

| Carriers | k | Depth (eV) | Copies | Bands |
| --- | --- | --- | --- | --- |
| holes | (−0.319, 0.278, −0.25) | 0.000 | 2 | 1 |
| holes | (0.5, 0.5, 0) | 0.209 | 1 | 1 |
| electrons | (0.319, −0.333, 0.25) | 0.000 | 2 | 1 |
| electrons | (0, 0, 0.5) | 0.117 | 1 | 1 |
| electrons | (0.306, 0.5, −0.125) | 0.264 | 2 | 1 |

The highest valence band is 0.44 eV wide among the calculated points, and the lowest conduction band 0.64 eV.

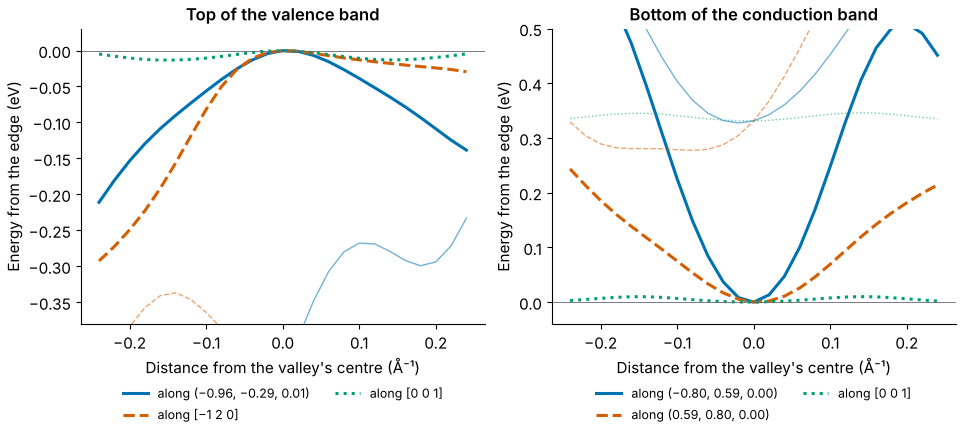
The interpolated bands of Zn5SbSe4SCl3 (F2) near each edge, in r²SCAN, along the three principal axes of that side's conductivity. Thick lines are the band at the edge, and thin ones any of the next three that come into view. The two panels have their own scales.

The band at the holes' edge, in eV from that edge, through k = (−0.319, 0.278, −0.25):

| Distance (Å⁻¹) | Along (−0.96, −0.29, 0.01) | Along [−1 2 0] | Along [0 0 1] |
| --- | --- | --- | --- |
| −0.24 | −0.2110 | −0.2926 | −0.0049 |
| −0.22 | −0.1806 | −0.2725 | −0.0078 |
| −0.20 | −0.1534 | −0.2493 | −0.0104 |
| −0.18 | −0.1295 | −0.2226 | −0.0124 |
| −0.16 | −0.1086 | −0.1917 | −0.0133 |
| −0.14 | −0.0902 | −0.1565 | −0.0133 |
| −0.12 | −0.0730 | −0.1187 | −0.0123 |
| −0.10 | −0.0563 | −0.0818 | −0.0105 |
| −0.08 | −0.0402 | −0.0501 | −0.0082 |
| −0.06 | −0.0255 | −0.0263 | −0.0054 |
| −0.04 | −0.0132 | −0.0110 | −0.0028 |
| −0.02 | −0.0043 | −0.0029 | −0.0008 |
| 0.00 | −0.0002 | −0.0002 | −0.0002 |
| 0.02 | −0.0012 | −0.0010 | −0.0010 |
| 0.04 | −0.0067 | −0.0038 | −0.0030 |
| 0.06 | −0.0155 | −0.0071 | −0.0056 |
| 0.08 | −0.0266 | −0.0103 | −0.0084 |
| 0.10 | −0.0388 | −0.0130 | −0.0108 |
| 0.12 | −0.0516 | −0.0156 | −0.0124 |
| 0.14 | −0.0646 | −0.0179 | −0.0131 |
| 0.16 | −0.0783 | −0.0202 | −0.0127 |
| 0.18 | −0.0931 | −0.0223 | −0.0116 |
| 0.20 | −0.1088 | −0.0242 | −0.0097 |
| 0.22 | −0.1246 | −0.0264 | −0.0073 |
| 0.24 | −0.1385 | −0.0294 | −0.0046 |

Its rise is its mean move away from the gap at ±0.04 Å⁻¹, and a parabola has m/mₑ = 3.81 eV Å² × k² over that rise. These masses are the fitted series' at this one point, and the next section's average over all the warm carriers. A rise that is smaller than the fit's miss of 17.6 meV gives only a rough one.

| Along | Rise (meV) | Mass (mₑ) |
| --- | --- | --- |
| (−0.96, −0.29, 0.01) | 9.75 | 0.63 |
| [−1 2 0] | 7.20 | 0.85 |
| [0 0 1] | 2.70 | 2.3 |

The band at the electrons' edge, in eV from that edge, through k = (0.319, −0.333, 0.25):

| Distance (Å⁻¹) | Along (−0.80, 0.59, 0.00) | Along (0.59, 0.80, 0.00) | Along [0 0 1] |
| --- | --- | --- | --- |
| −0.24 | 0.5952 | 0.2436 | 0.0030 |
| −0.22 | 0.6036 | 0.2137 | 0.0050 |
| −0.20 | 0.5840 | 0.1859 | 0.0071 |
| −0.18 | 0.5387 | 0.1609 | 0.0089 |
| −0.16 | 0.4732 | 0.1386 | 0.0100 |
| −0.14 | 0.3942 | 0.1176 | 0.0100 |
| −0.12 | 0.3092 | 0.0967 | 0.0089 |
| −0.10 | 0.2252 | 0.0751 | 0.0069 |
| −0.08 | 0.1487 | 0.0536 | 0.0047 |
| −0.06 | 0.0849 | 0.0337 | 0.0027 |
| −0.04 | 0.0373 | 0.0171 | 0.0012 |
| −0.02 | 0.0085 | 0.0055 | 0.0004 |
| 0.00 | 0.0003 | 0.0003 | 0.0003 |
| 0.02 | 0.0134 | 0.0022 | 0.0008 |
| 0.04 | 0.0473 | 0.0110 | 0.0019 |
| 0.06 | 0.1003 | 0.0260 | 0.0036 |
| 0.08 | 0.1692 | 0.0461 | 0.0057 |
| 0.10 | 0.2485 | 0.0696 | 0.0078 |
| 0.12 | 0.3305 | 0.0947 | 0.0095 |
| 0.14 | 0.4058 | 0.1194 | 0.0102 |
| 0.16 | 0.4650 | 0.1424 | 0.0098 |
| 0.18 | 0.5008 | 0.1632 | 0.0083 |
| 0.20 | 0.5094 | 0.1819 | 0.0062 |
| 0.22 | 0.4915 | 0.1989 | 0.0040 |
| 0.24 | 0.4514 | 0.2143 | 0.0021 |

Its rises and masses are found in the same way. A rise that is smaller than the fit's miss gives only a rough mass.

| Along | Rise (meV) | Mass (mₑ) |
| --- | --- | --- |
| (−0.80, 0.59, 0.00) | 42.00 | 0.15 |
| (0.59, 0.80, 0.00) | 13.75 | 0.44 |
| [0 0 1] | 1.25 | 4.9 |

### Effective masses

The mass that counts for conduction averages over every valley and band that the carriers occupy. With one time τ between collisions, σ = ne²τ/m, so the calculated σ/τ and n give the tensor 1/m without any knowledge of τ.

For holes at 300 K, BoltzTraP2 returned these densities and conductivities, with σ/τ in 10¹⁶ S/(m s):

| Fermi level into the band (eV) | Holes per cm³ | xx | xy | xz | yy | yz | zz |
| --- | --- | --- | --- | --- | --- | --- | --- |
| −0.230 | 1.44×10¹⁶ | 0.0737 | 0.0107 | −0.0004 | 0.0420 | −0.0005 | 0.0017 |
| −0.210 | 3.13×10¹⁶ | 0.1597 | 0.0231 | −0.0008 | 0.0910 | −0.0010 | 0.0037 |
| −0.190 | 6.78×10¹⁶ | 0.3462 | 0.0501 | −0.0018 | 0.1972 | −0.0021 | 0.0080 |
| −0.170 | 1.47×10¹⁷ | 0.7501 | 0.1086 | −0.0039 | 0.4273 | −0.0046 | 0.0173 |
| −0.150 | 3.18×10¹⁷ | 1.6249 | 0.2351 | −0.0085 | 0.9257 | −0.0099 | 0.0374 |
| −0.130 | 6.89×10¹⁷ | 3.5168 | 0.5086 | −0.0185 | 2.0043 | −0.0215 | 0.0810 |
| −0.110 | 1.49×10¹⁸ | 7.5985 | 1.0975 | −0.0401 | 4.3336 | −0.0462 | 0.1747 |
| −0.090 | 3.21×10¹⁸ | 16.3562 | 2.3564 | −0.0869 | 9.3428 | −0.0987 | 0.3752 |
| −0.070 | 6.86×10¹⁸ | 34.9303 | 5.0046 | −0.1878 | 20.0191 | −0.2076 | 0.7971 |
| −0.050 | 1.45×10¹⁹ | 73.3907 | 10.3940 | −0.4042 | 42.3591 | −0.4225 | 1.6582 |
| −0.030 | 2.97×10¹⁹ | 149.3490 | 20.6652 | −0.8589 | 87.4652 | −0.8075 | 3.3167 |
| −0.010 | 5.81×10¹⁹ | 287.0700 | 38.0225 | −1.7673 | 172.9890 | −1.3881 | 6.2285 |

Between those rows, the 1.0×10¹⁷ holes per cm³ of a net doping of 10¹⁷ have this σ/τ, in the same unit:

```
    0.5107     0.0739    -0.0027
    0.0739     0.2909    -0.0031
   -0.0027    -0.0031     0.0118
```

Dividing by ne²/mₑ = 0.2818, also in that unit, gives 1/m in 1/mₑ:

```
    1.812     0.262    -0.010
    0.262     1.032    -0.011
   -0.010    -0.011     0.042
```

Its principal masses are 0.53 along (0.96, 0.29, −0.01), 1.1 along [−1 2 0] and 24 along [0 0 1]. The conductivity mass of grains side by side is their harmonic mean, 1.04 mₑ. The Fermi level lies 0.180 eV from the edge, inside the gap, where one parabolic band of free electrons would hold 2.38×10¹⁶ per cm³. The density-of-states mass is therefore (1.00×10¹⁷/2.38×10¹⁶)^(2/3) = 2.60 mₑ.

With four different tenths of the k-points left out of the fit, though never the two at the edges, the conductivity mass is 1.050, 1.079, 1.028 and 1.097. Its largest change, 0.058 mₑ, is taken as the error from the sampling.

For electrons at 300 K, BoltzTraP2 returned these densities and conductivities, with σ/τ in 10¹⁶ S/(m s):

| Fermi level into the band (eV) | Electrons per cm³ | xx | xy | xz | yy | yz | zz |
| --- | --- | --- | --- | --- | --- | --- | --- |
| −0.200 | 1.04×10¹⁶ | 0.1415 | −0.0671 | −0.0001 | 0.1003 | −0.0002 | 0.0008 |
| −0.180 | 2.26×10¹⁶ | 0.3068 | −0.1454 | −0.0001 | 0.2175 | −0.0004 | 0.0017 |
| −0.160 | 4.90×10¹⁶ | 0.6646 | −0.3151 | −0.0003 | 0.4712 | −0.0008 | 0.0037 |
| −0.140 | 1.06×10¹⁷ | 1.4392 | −0.6823 | −0.0006 | 1.0203 | −0.0017 | 0.0080 |
| −0.120 | 2.30×10¹⁷ | 3.1128 | −1.4761 | −0.0014 | 2.2068 | −0.0036 | 0.0173 |
| −0.100 | 4.96×10¹⁷ | 6.7154 | −3.1856 | −0.0030 | 4.7612 | −0.0078 | 0.0372 |
| −0.080 | 1.06×10¹⁸ | 14.4096 | −6.8406 | −0.0066 | 10.2176 | −0.0166 | 0.0792 |
| −0.060 | 2.26×10¹⁸ | 30.5728 | −14.5371 | −0.0147 | 21.6847 | −0.0343 | 0.1651 |
| −0.040 | 4.70×10¹⁸ | 63.4226 | −30.2573 | −0.0330 | 45.0109 | −0.0678 | 0.3305 |
| −0.020 | 9.42×10¹⁸ | 126.2160 | −60.6071 | −0.0750 | 89.6854 | −0.1227 | 0.6161 |
| 0.000 | 1.77×10¹⁹ | 234.8810 | −114.1190 | −0.1660 | 167.3180 | −0.1934 | 1.0306 |
| +0.020 | 3.07×10¹⁹ | 399.5680 | −197.8600 | −0.3405 | 286.0290 | −0.2546 | 1.5192 |
| +0.040 | 4.87×10¹⁹ | 616.9150 | −313.9170 | −0.6229 | 445.5850 | −0.2752 | 2.0194 |
| +0.060 | 7.15×10¹⁹ | 873.7340 | −460.2980 | −1.0157 | 640.6650 | −0.2417 | 2.5606 |
| +0.080 | 9.90×10¹⁹ | 1157.5600 | −634.5920 | −1.5096 | 868.5670 | −0.1605 | 3.2694 |

Between those rows, the 1.0×10¹⁷ electrons per cm³ of a net doping of 10¹⁷ have this σ/τ, in the same unit:

```
    1.3559    -0.6428    -0.0006
   -0.6428     0.9612    -0.0016
   -0.0006    -0.0016     0.0076
```

Dividing by ne²/mₑ = 0.2818, also in that unit, gives 1/m in 1/mₑ:

```
    4.812    -2.281    -0.002
   -2.281     3.411    -0.006
   -0.002    -0.006     0.027
```

Its principal masses are 0.15 along (0.80, −0.59, 0.00), 0.58 along (0.59, 0.80, 0.00) and over 30 along [0 0 1]. The conductivity mass of grains side by side is their harmonic mean, 0.364 mₑ. The Fermi level lies 0.142 eV from the edge, inside the gap, where one parabolic band of free electrons would hold 1.04×10¹⁷ per cm³. The density-of-states mass is therefore (1.00×10¹⁷/1.04×10¹⁷)^(2/3) = 0.976 mₑ.

With four different tenths of the k-points left out of the fit, though never the two at the edges, the conductivity mass is 0.3736, 0.3626, 0.3772 and 0.3732. Its largest change, 0.014 mₑ, is taken as the error from the sampling. BoltzTraP2's four fits and sums, for both carriers, took 7 s on 4 CPUs (AMD EPYC).

Hotter carriers reach further from the edge, where a band is no longer a parabola and other valleys begin:

| Carriers | T (K) | Lightest | Middle | Heaviest | Conductivity mass | Density-of-states mass |
| --- | --- | --- | --- | --- | --- | --- |
| holes | 300 | 0.528 | 1.05 | 24.0 | 1.04 | 2.60 |
| holes | 600 | 0.683 | 0.959 | over 30 | 1.18 | 2.31 |
| holes | 900 | 0.796 | 0.980 | over 30 | 1.30 | 2.07 |
| electrons | 300 | 0.154 | 0.580 | over 30 | 0.364 | 0.976 |
| electrons | 600 | 0.173 | 0.752 | over 30 | 0.421 | 0.933 |
| electrons | 900 | 0.199 | 0.905 | over 30 | 0.488 | 0.945 |

### The undoped crystal

A band holds carriers as N = 2(m kT/2πħ²)^(3/2) levels at its edge would, with m the density-of-states mass above. Heat then excites nᵢ = √(N_c N_v) exp(−E_g/2kT) of each kind. The gap is 1.470 + 0.850 = 2.320 eV, with the correction from the dielectric-dependent hybrid of r²SCAN, and is kept at its value for atoms at rest. Hybrids differ in how much exact exchange they mix in, and so in the gap. In the calculation of this polymorph's optics, HSE06 widens it by 1.969 − 1.581 = 0.388 eV. That would multiply nᵢ at 300 K by exp((0.850 − 0.388) eV/2kT), which is about 7600, and shows how uncertain nᵢ is.

| T (K) | N_c (per cm³) | N_v (per cm³) | E_g/2kT | nᵢ (per cm³) | Fermi level above the valence top (eV) |
| --- | --- | --- | --- | --- | --- |
| 300 | 2.42×10¹⁹ | 1.05×10²⁰ | 44.88 | 1.64 | 1.179 |
| 600 | 6.39×10¹⁹ | 2.49×10²⁰ | 22.44 | 2.27×10¹⁰ | 1.195 |
| 900 | 1.20×10²⁰ | 3.88×10²⁰ | 14.96 | 6.87×10¹³ | 1.206 |

### The Hall effect

With one kind of carrier alone, a Hall measurement gives n/r in place of the carriers' density n. With one time between collisions, the factor r is 1 for a single parabolic band, and departs from it where bands are warped or where light and heavy carriers conduct together. The sums were taken on a mesh of 99×45×25. For each carrier, S is the sum of v²(−∂f/∂E) along an axis, in 1/mₑ, and A is that of the slopes times the band's curvature in the plane of two axes, in 1/mₑ². For a field along axis 3, r₃ = A₁₂/(S₁S₂), and likewise for the others. None is given where the carriers would have to move along an axis with a mass over 3, since they would hop. A time that changes with energy would raise r. The fit and these sums took 5 s on 16 CPUs (AMD EPYC).

For holes, axes 1, 2 and 3 lie along (−0.96, −0.29, 0.01), [−1 2 0] and [0 0 1].

| T (K) | Per cm³ | S₁ | S₂ | S₃ | A₂₃ | A₁₃ | A₁₂ | r₃ |
| --- | --- | --- | --- | --- | --- | --- | --- | --- |
| 300 | 10¹⁷ | 1.893 | 0.9523 | 0.04160 | 0.04324 | 0.03900 | 0.2477 | 0.14 |
| 300 | 10¹⁹ | 1.882 | 0.9582 | 0.04083 | 0.04217 | 0.03701 | 0.2383 | 0.13 |
| 300 | 10²⁰ | 1.770 | 1.010 | 0.03633 | 0.03402 | 0.02298 | 0.1598 | 0.09 |
| 600 | 10¹⁷ | 1.462 | 1.046 | 0.03334 | 0.04082 | 0.02160 | 0.1820 | 0.12 |
| 600 | 10¹⁹ | 1.454 | 1.047 | 0.03320 | 0.04078 | 0.02131 | 0.1810 | 0.12 |
| 600 | 10²⁰ | 1.389 | 1.060 | 0.03212 | 0.04100 | 0.01939 | 0.1757 | 0.12 |
| 900 | 10¹⁷ | 1.245 | 1.032 | 0.02951 | 0.04419 | 0.01941 | 0.2447 | 0.19 |
| 900 | 10¹⁹ | 1.241 | 1.032 | 0.02943 | 0.04426 | 0.01935 | 0.2455 | 0.19 |
| 900 | 10²⁰ | 1.200 | 1.032 | 0.02875 | 0.04506 | 0.01899 | 0.2555 | 0.21 |

For electrons, axes 1, 2 and 3 lie along (−0.80, 0.59, 0.00), (0.59, 0.80, 0.00) and [0 0 1].

| T (K) | Per cm³ | S₁ | S₂ | S₃ | A₂₃ | A₁₃ | A₁₂ | r₃ |
| --- | --- | --- | --- | --- | --- | --- | --- | --- |
| 300 | 10¹⁷ | 6.496 | 1.724 | 0.02680 | 0.05477 | 0.1660 | 10.49 | 0.94 |
| 300 | 10¹⁹ | 6.448 | 1.679 | 0.02300 | 0.04608 | 0.1385 | 10.06 | 0.93 |
| 300 | 10²⁰ | 5.954 | 1.302 | 0.01170 | 0.01743 | 0.05104 | 6.461 | 0.84 |
| 600 | 10¹⁷ | 5.776 | 1.339 | 0.01506 | 0.02540 | 0.07035 | 6.657 | 0.87 |
| 600 | 10¹⁹ | 5.734 | 1.316 | 0.01442 | 0.02379 | 0.06508 | 6.435 | 0.86 |
| 600 | 10²⁰ | 5.360 | 1.152 | 0.01148 | 0.01573 | 0.03727 | 4.756 | 0.78 |
| 900 | 10¹⁷ | 5.011 | 1.127 | 0.01204 | 0.01708 | 0.03352 | 4.432 | 0.80 |
| 900 | 10¹⁹ | 4.978 | 1.116 | 0.01185 | 0.01658 | 0.03157 | 4.320 | 0.79 |
| 900 | 10²⁰ | 4.691 | 1.034 | 0.01076 | 0.01353 | 0.01804 | 3.461 | 0.73 |

### Limits

A mass's error bar is its largest change when a tenth of the k-points is left out of the fit. That covers the sampling alone, and not the functional or the model. Along [0 0 1] the holes' mass is over 3, so their motion that way would be by hopping, and band transport's values along it aren't to be believed. Along [0 0 1] the electrons' mass is over 3, so their motion that way would be by hopping, and band transport's values along it aren't to be believed. Spin–orbit coupling is left out of F2-1, though heavy elements make up much of a band edge in the run that relaxed the cell, so that side's mass is uncertain. No Boltzmann mobility is given. It would need the static permittivity and the elastic constants of this cell from DFT. Whether the crystal can be doped is a question for its defects.

## Thermoelectric transport in Zn5SbSe4SCl3 (F2)

The bands are VASP's, in r²SCAN, with a Hubbard U where the polymorph has one.

The values are those of one ordering, F2-1, which stands for 65% of the polymorph at 300 K. The other orderings are left out, and so is the scattering by disorder. The bands, and any rates of scattering, are those of the calculation of the carriers.

### From the bands alone

The Seebeck coefficient S is the mean entropy that a carrier takes with it, over its charge. It depends on how the time between collisions changes with energy, and not on its size, so with few carriers, all of one kind, the bands nearly settle it. Rigid bands are filled to each doping. Two simple models show how much it hangs on the scattering: one time for all carriers, and a rate in proportion to the density of states, as sound waves give. σ/τ is the conductivity for each second of that one time. A mean S is tr(σS)/tr σ, in which each direction counts by its conductivity, so off-diagonal terms can put it outside the three entries shown. The second model's rate can turn the sign of S, which is that model's doing and no prediction. Where heat excites about as many carriers as the doping gives, electrons and holes cancel in S, which then hangs on the gap and on the ratio of their times.

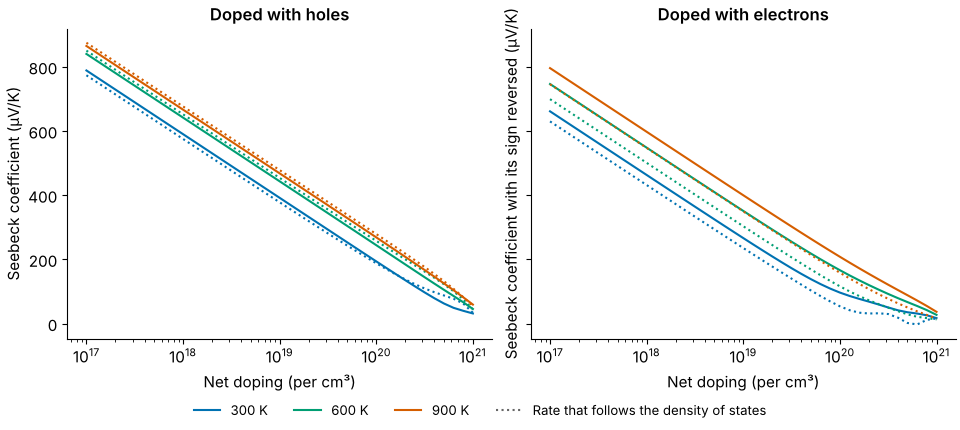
The Seebeck coefficient of Zn5SbSe4SCl3 (F2) from its bands alone, for grains side by side. Solid lines give every carrier the same time between collisions, and dotted ones a rate of scattering in proportion to the density of states.

With holes, BoltzTraP2's sums give the following, with S in μV/K:

| T (K) | Net doping per cm³ | Fermi level into the band (eV) | S xx | S yy | S zz | Mean S | Mean S in the second model | σ/τ (S/(m s)) |
| --- | --- | --- | --- | --- | --- | --- | --- | --- |
| 300 | 10¹⁷ | −0.180 | +776 | +818 | +765 | +789 | +774 | 2.71×10¹⁵ |
| 300 | 3×10¹⁷ | −0.152 | +681 | +723 | +671 | +694 | +679 | 8.13×10¹⁵ |
| 300 | 10¹⁸ | −0.120 | +577 | +619 | +567 | +590 | +575 | 2.71×10¹⁶ |
| 300 | 3×10¹⁸ | −0.092 | +483 | +525 | +473 | +496 | +481 | 8.13×10¹⁶ |
| 300 | 10¹⁹ | −0.060 | +379 | +421 | +370 | +392 | +378 | 2.71×10¹⁷ |
| 300 | 3×10¹⁹ | −0.030 | +284 | +326 | +280 | +297 | +285 | 8.08×10¹⁷ |
| 300 | 10²⁰ | +0.008 | +178 | +222 | +189 | +194 | +188 | 2.64×10¹⁸ |
| 300 | 3×10²⁰ | +0.057 | +85 | +124 | +109 | +101 | +112 | 7.35×10¹⁸ |
| 300 | 10²¹ | +0.195 | +32 | +31 | +30 | +32 | +34 | 2.01×10¹⁹ |
| 600 | 10¹⁷ | −0.404 | +825 | +861 | +834 | +840 | +850 | 2.39×10¹⁵ |
| 600 | 3×10¹⁷ | −0.347 | +731 | +766 | +739 | +745 | +756 | 7.16×10¹⁵ |
| 600 | 10¹⁸ | −0.285 | +627 | +663 | +635 | +642 | +652 | 2.39×10¹⁶ |
| 600 | 3×10¹⁸ | −0.228 | +532 | +568 | +540 | +547 | +557 | 7.15×10¹⁶ |
| 600 | 10¹⁹ | −0.165 | +428 | +464 | +437 | +443 | +454 | 2.38×10¹⁷ |
| 600 | 3×10¹⁹ | −0.107 | +334 | +369 | +342 | +348 | +360 | 7.11×10¹⁷ |
| 600 | 10²⁰ | −0.038 | +230 | +264 | +239 | +244 | +258 | 2.33×10¹⁸ |
| 600 | 3×10²⁰ | +0.038 | +136 | +164 | +144 | +149 | +167 | 6.64×10¹⁸ |
| 600 | 10²¹ | +0.196 | +47 | +44 | +41 | +45 | +45 | 1.90×10¹⁹ |
| 900 | 10¹⁷ | −0.641 | +855 | +877 | +861 | +865 | +875 | 2.17×10¹⁵ |
| 900 | 3×10¹⁷ | −0.556 | +760 | +782 | +766 | +770 | +780 | 6.50×10¹⁵ |
| 900 | 10¹⁸ | −0.462 | +657 | +679 | +663 | +667 | +677 | 2.17×10¹⁶ |
| 900 | 3×10¹⁸ | −0.377 | +562 | +584 | +568 | +572 | +582 | 6.50×10¹⁶ |
| 900 | 10¹⁹ | −0.283 | +458 | +480 | +464 | +468 | +478 | 2.16×10¹⁷ |
| 900 | 3×10¹⁹ | −0.196 | +363 | +385 | +369 | +373 | +383 | 6.46×10¹⁷ |
| 900 | 10²⁰ | −0.096 | +260 | +279 | +265 | +269 | +279 | 2.12×10¹⁸ |
| 900 | 3×10²⁰ | +0.010 | +165 | +179 | +169 | +172 | +181 | 6.11×10¹⁸ |
| 900 | 10²¹ | +0.191 | +64 | +55 | +65 | +59 | +54 | 1.71×10¹⁹ |

With four different tenths of the k-points left out of the fit, the mean S at 300 K and 10¹⁹ holes per cm³ is +389.1, +390.9, +386.2 and +393.8.

With electrons, BoltzTraP2's sums give the following, with S in μV/K:

| T (K) | Net doping per cm³ | Fermi level into the band (eV) | S xx | S yy | S zz | Mean S | Mean S in the second model | σ/τ (S/(m s)) |
| --- | --- | --- | --- | --- | --- | --- | --- | --- |
| 300 | 10¹⁷ | −0.142 | −653 | −660 | −591 | −661 | −630 | 7.75×10¹⁵ |
| 300 | 3×10¹⁷ | −0.113 | −559 | −566 | −496 | −567 | −535 | 2.32×10¹⁶ |
| 300 | 10¹⁸ | −0.082 | −455 | −462 | −393 | −463 | −432 | 7.74×10¹⁶ |
| 300 | 3×10¹⁸ | −0.053 | −360 | −368 | −299 | −369 | −338 | 2.32×10¹⁷ |
| 300 | 10¹⁹ | −0.018 | −258 | −265 | −200 | −266 | −235 | 7.66×10¹⁷ |
| 300 | 3×10¹⁹ | +0.019 | −166 | −176 | −122 | −177 | −144 | 2.24×10¹⁸ |
| 300 | 10²⁰ | +0.080 | −81 | −102 | −97 | −97 | −54 | 6.83×10¹⁸ |
| 300 | 3×10²⁰ | +0.173 | −41 | −61 | −40 | −52 | −31 | 1.72×10¹⁹ |
| 300 | 10²¹ | +0.350 | −24 | −28 | −53 | −17 | −16 | 3.86×10¹⁹ |
| 600 | 10¹⁷ | −0.334 | −730 | −753 | −714 | −746 | −699 | 6.70×10¹⁵ |
| 600 | 3×10¹⁷ | −0.277 | −635 | −659 | −619 | −652 | −605 | 2.01×10¹⁶ |
| 600 | 10¹⁸ | −0.215 | −531 | −555 | −516 | −548 | −501 | 6.69×10¹⁶ |
| 600 | 3×10¹⁸ | −0.157 | −437 | −461 | −422 | −454 | −406 | 2.00×10¹⁷ |
| 600 | 10¹⁹ | −0.093 | −334 | −358 | −322 | −351 | −303 | 6.64×10¹⁷ |
| 600 | 3×10¹⁹ | −0.030 | −242 | −268 | −238 | −259 | −211 | 1.95×10¹⁸ |
| 600 | 10²⁰ | +0.052 | −149 | −177 | −163 | −166 | −116 | 6.13×10¹⁸ |
| 600 | 3×10²⁰ | +0.158 | −85 | −108 | −110 | −95 | −52 | 1.59×10¹⁹ |
| 600 | 10²¹ | +0.347 | −37 | −45 | −68 | −27 | −13 | 3.59×10¹⁹ |
| 900 | 10¹⁷ | −0.550 | −782 | −808 | −797 | −796 | −746 | 5.78×10¹⁵ |
| 900 | 3×10¹⁷ | −0.464 | −688 | −714 | −703 | −701 | −651 | 1.73×10¹⁶ |
| 900 | 10¹⁸ | −0.371 | −584 | −610 | −599 | −598 | −547 | 5.77×10¹⁶ |
| 900 | 3×10¹⁸ | −0.285 | −489 | −516 | −505 | −503 | −453 | 1.73×10¹⁷ |
| 900 | 10¹⁹ | −0.190 | −386 | −413 | −403 | −400 | −350 | 5.74×10¹⁷ |
| 900 | 3×10¹⁹ | −0.101 | −294 | −320 | −314 | −307 | −256 | 1.70×10¹⁸ |
| 900 | 10²⁰ | +0.008 | −197 | −223 | −225 | −208 | −158 | 5.39×10¹⁸ |
| 900 | 3×10²⁰ | +0.132 | −121 | −141 | −160 | −125 | −80 | 1.43×10¹⁹ |
| 900 | 10²¹ | +0.339 | −47 | −55 | −99 | −37 | −16 | 3.25×10¹⁹ |

With four different tenths of the k-points left out of the fit, the mean S at 300 K and 10¹⁹ electrons per cm³ is −271.2, −266.7, −275.5 and −270.0.

### Limits

The error bar on a Seebeck coefficient from the bands alone is its largest change when a tenth of the k-points is left out of the fit. That covers the sampling alone, and not the functional or the model. Along [0 0 1] the holes' mass is over 3, so their motion that way would be by hopping, and band transport's values along it aren't to be believed. Along [0 0 1] the electrons' mass is over 3, so their motion that way would be by hopping, and band transport's values along it aren't to be believed. Spin–orbit coupling is left out of F2-1, though heavy elements make up much of a band edge in the run that relaxed the cell, so that side's mass is uncertain. No power factor is given. It would need the static permittivity and the elastic constants of this cell from DFT. The bands are taken as rigid, and as they are at 0 K. Whether the crystal can be doped so far, or survives these temperatures, isn't decided here.
